# Simulated properties of RbCu2BO3, polymorph S3 (part 1 of 2)

The nominal charges in RbCu2BO3 are Rb +1, Cu +1, B +3 and O -2. A structure search gave the polymorphs and their orderings their names. “The learned potential” is the interatomic potential of that search. PET-MAD and PET-OMat are open learned potentials, and are named wherever they're used. Our DFT code, like VASP, is a plane-wave DFT code. These logs supplement a report on the compound, whose other calculations supply the inputs that aren't derived here.

S3, an ordered state, as relaxed in r²SCAN+rVV10 with no U, in fractional coordinates:
C2221; a 7.971, b 11.324, c 9.943, α 90.0, β 90.0, γ 90.0
Rb 8c 0.498 0.304 0.503
Cu 4a 0.329 0.000 0.500
Cu 4a 0.333 0.000 0.000
Cu 8c 0.703 0.122 0.249
B 8c 0.711 0.870 0.256
O 8c 0.246 0.231 0.688
O 8c 0.306 0.973 0.320
O 8c 0.309 0.127 0.891
Rb has 4 O at 2.73–2.85 Å; Cu has 2 O at 1.81–1.83 Å; B has 3 O at 1.36–1.40 Å.
By those neighbours, the Rb polyhedra share edges with one another and form chains; the Cu polyhedra share corners with one another and form isolated groups; no two B share an anion. All the bonds between cations and anions together form a three-dimensional network.

A calculation below may use another cell or other axes, or relax the structure again.

## Elastic constants of RbCu2BO3, polymorph S3

The elastic tensor says how hard the crystal is to deform in each way, and so whether it is mechanically stable, how stiff a polycrystal or a film of it would be, and how fast sound travels in it. It is found here by straining the cell a little, relaxing the atoms and reading the stress.

### The set-up

The calculations are in VASP, with the projector augmented-wave method, plane waves up to 600 eV and r²SCAN+rVV10. The cell has 28 atoms, and its k-mesh is 3×3×2, centred on Γ. There is no spin polarisation or spin–orbit coupling. Every distorted cell keeps that mesh and the same Fourier grids, of which the finer is 100×100×144, so that the errors of the grids cancel between cells. VASP calculates one fixed geometry at a time, which is called a point, and a quasi-Newton optimiser outside it moves the atoms between points, with a first guess at the curvatures that it corrects as it goes. The first point of a run starts from rough orbitals in PBE.

These settings move the minimum a little, so the cell was relaxed again, from where an earlier relaxation had ended, and then the atoms alone. The points' volumes were 448.76, 441.08, 448.74, 448.74, 448.74, 448.74, 448.74, 448.74, 448.74, 448.74, 448.74, 448.74 and 448.74 Å³. A soft crystal's stress depends strongly on where its atoms sit, so the limit on forces is 3 meV/Å, or 6 after eight points. VASP's input for the last of these points was:

```
ENCUT = 600
PREC = Normal
LASPH = True
GGA_COMPAT = False
LMAXMIX = 6
LREAL = False
ISIF = 2
ALGO = Normal
EDIFF = 1.4e-06
NELM = 100
NELMIN = 14
NBANDS = 130
ISMEAR = 0
SIGMA = 0.03
NGXF = 100
NGYF = 100
NGZF = 144
NGX = 48
NGY = 48
NGZ = 64
AMIX = 0.4
AMIX_MAG = 0.6
BMIX_MAG = 0.3
AMIN = 0.1
METAGGA = R2SCAN
LUSE_VDW = True
IVDW_NL = 2
BPARAM = 11.95
CPARAM = 0.0093
```

At the first point the electrons settled in these cycles, whose columns are the step, the energy in eV, its change, the change of the band energy, the number of evaluations, and the residuals of the orbitals and of the density:

```
DAV:   1    -0.289047401683E+03   -0.28905E+03   -0.39268E+00  2552   0.172E+01    0.685E+00
DAV:   2    -0.288986647067E+03    0.60755E-01   -0.27260E+00  2632   0.213E+01    0.473E+00
DAV:   3    -0.288902483073E+03    0.84164E-01   -0.68495E-01  2864   0.997E+00    0.334E+00
DAV:   4    -0.288919402332E+03   -0.16919E-01   -0.22116E-01  3528   0.313E+00    0.829E+00
DAV:   5    -0.288923034960E+03   -0.36326E-02   -0.51618E-02  3680   0.192E+00    0.120E+01
DAV:   6    -0.288921389158E+03    0.16458E-02   -0.31925E-02  3176   0.197E+00    0.913E+00
DAV:   7    -0.288922032112E+03   -0.64295E-03   -0.12357E-02  3280   0.650E-01    0.696E+00
DAV:   8    -0.288921808795E+03    0.22332E-03   -0.25493E-03  3792   0.513E-01    0.518E+00
DAV:   9    -0.288921807149E+03    0.16452E-05   -0.77133E-04  3176   0.223E-01    0.443E+00
DAV:  10    -0.288921832221E+03   -0.25071E-04   -0.33802E-04  3064   0.132E-01    0.320E+00
DAV:  11    -0.288921741175E+03    0.91046E-04   -0.24000E-04  3184   0.193E-01    0.149E+00
DAV:  12    -0.288921706144E+03    0.35031E-04   -0.22965E-04  3760   0.769E-02    0.562E-01
DAV:  13    -0.288921693149E+03    0.12995E-04   -0.63112E-05  2464   0.663E-02    0.414E-01
DAV:  14    -0.288921671326E+03    0.21823E-04   -0.53195E-05  2616   0.624E-02    0.118E-01
DAV:  15    -0.288921672069E+03   -0.74375E-06   -0.28686E-05  3080   0.216E-02    0.900E-02
DAV:  16    -0.288921671722E+03    0.34720E-06   -0.24077E-06  1416   0.137E-02
```

For each point the next listing has VASP's last cycle, its energy in eV and its stress, and then the largest force. The stress is in kbar, in the order xx, yy, zz, xy, yz, zx, and is positive in compression. Below, stresses are multiplied by −0.1, to be in GPa and positive in tension, and are put in the order xx, yy, zz, yz, xz, xy.

```
point 1
DAV:  16    -0.288921671722E+03    0.34720E-06   -0.24077E-06  1416   0.137E-02
   1 F= -.28892167E+03 E0= -.28892167E+03  d E =-.807027E-17
  in kB      -4.41049    -4.30253    -4.34715     0.00000     0.00000     0.00000
  largest force 5.5 meV/Å
point 2
DAV:  16    -0.288910952178E+03    0.41793E-06   -0.12772E-06  1296   0.794E-03
   1 F= -.28891095E+03 E0= -.28891095E+03  d E =-.677106E-19
  in kB       0.51837     1.17415     0.89864     0.00000     0.00000     0.00000
  largest force 10.3 meV/Å
point 3
DAV:  17    -0.288921698600E+03    0.94525E-06   -0.57197E-06  2040   0.171E-02
   1 F= -.28892170E+03 E0= -.28892170E+03  d E =-.128115E-11
  in kB      -4.44668    -4.55551    -4.53679     0.00000     0.00000     0.00000
  largest force 6.7 meV/Å
point 4
DAV:   5    -0.288921698335E+03   -0.14923E-07   -0.38193E-07  1176   0.344E-03
   1 F= -.28892170E+03 E0= -.28892170E+03  d E =-.173634E-11
  in kB      -4.69463    -4.78977    -4.78074     0.00000     0.00000     0.00000
  largest force 7.3 meV/Å
point 5
DAV:   9    -0.288921664285E+03    0.13386E-06   -0.34773E-06  1536   0.213E-02
   1 F= -.28892166E+03 E0= -.28892166E+03  d E =-.146479E-11
  in kB      -4.72574    -4.52374    -4.89273     0.00000     0.00000     0.00000
  largest force 8.3 meV/Å
point 6
DAV:   8    -0.288921777223E+03   -0.95113E-06   -0.81239E-06  2040   0.272E-02
   1 F= -.28892178E+03 E0= -.28892178E+03  d E =-.122417E-11
  in kB      -4.75321    -4.54547    -4.88147     0.00000     0.00000     0.00000
  largest force 2.9 meV/Å
point 7
DAV:   7    -0.288921772612E+03   -0.30217E-06   -0.12582E-05  2664   0.266E-02
   1 F= -.28892177E+03 E0= -.28892177E+03  d E =-.749449E-12
  in kB      -4.82279    -4.58074    -4.99550     0.00000     0.00000     0.00000
  largest force 1.7 meV/Å
point 8
DAV:  14    -0.288921236611E+03    0.51800E-06   -0.14187E-06  1304   0.648E-03
   1 F= -.28892124E+03 E0= -.28892124E+03  d E =-.431565E-13
  in kB      -4.25783    -3.86972    -4.74950     0.00000     0.00000     0.00000
  largest force 11.3 meV/Å
point 9
DAV:  14    -0.288921776774E+03   -0.10145E-05   -0.80661E-06  2312   0.133E-02
   1 F= -.28892178E+03 E0= -.28892178E+03  d E =-.613517E-12
  in kB      -5.28265    -4.95066    -5.60336     0.00000     0.00000     0.00000
  largest force 11.5 meV/Å
point 10
DAV:  14    -0.288921651835E+03    0.26921E-09   -0.20390E-07  1176   0.293E-03
   1 F= -.28892165E+03 E0= -.28892165E+03  d E =-.183915E-12
  in kB      -4.43957    -4.16284    -4.77994     0.00000     0.00000     0.00000
  largest force 7.5 meV/Å
point 11
DAV:  14    -0.288921737467E+03    0.47079E-07   -0.24090E-07  1176   0.390E-03
   1 F= -.28892174E+03 E0= -.28892174E+03  d E =-.376940E-12
  in kB      -4.56545    -4.33987    -4.84051     0.00000     0.00000     0.00000
  largest force 4.1 meV/Å
point 12
DAV:  14    -0.288921691366E+03   -0.76288E-08   -0.93211E-08  1132   0.162E-03
   1 F= -.28892169E+03 E0= -.28892169E+03  d E =-.220798E-12
  in kB      -4.55781    -3.98138    -4.88965     0.00000     0.00000     0.00000
  largest force 4.1 meV/Å
point 13
DAV:  14    -0.288921691377E+03   -0.67303E-09   -0.12659E-08  1092   0.582E-04
   1 F= -.28892169E+03 E0= -.28892169E+03  d E =-.219604E-12
  in kB      -4.55047    -3.97350    -4.88251     0.00000     0.00000     0.00000
  largest force 4.1 meV/Å
```

The last point's cell, and its atoms' positions in Å and forces in eV/Å, follow. The atoms are in the order 4 B, 12 O, 8 Cu and 4 Rb.

```
  volume of cell :      448.74
      direct lattice vectors                 reciprocal lattice vectors
     3.984100039 -5.663576329 -0.000000000     0.125498857 -0.088283440  0.000000000
     3.984100039  5.663576329  0.000000000     0.125498857  0.088283440  0.000000000
    -0.000000000  0.000000000  9.943510582     0.000000000 -0.000000000  0.100568103

 POSITION                                       TOTAL-FORCE (eV/Angst)
 -----------------------------------------------------------------------------------
      5.66106     -1.48037      2.54733        -0.000393      0.002277      0.000135
      5.66106      1.48037      7.39618        -0.000393     -0.002277     -0.000135
      2.30714      1.48037      7.51909         0.000393     -0.002277      0.000135
      2.30714     -1.48037      2.42442         0.000393      0.002277     -0.000135
      1.97538      2.62003      6.84723        -0.004121      0.000121     -0.000181
      1.97538     -2.62003      3.09628        -0.004121     -0.000121      0.000181
      2.43118     -0.30714      3.18686         0.001053     -0.002676     -0.000509
      2.47646      1.44288      8.86309        -0.001137      0.000345     -0.000496
      2.47646     -1.44288      1.08042        -0.001137     -0.000345      0.000496
      2.43118      0.30714      6.75665         0.001053      0.002676      0.000509
      5.53702      0.30714      8.15862        -0.001053      0.002676     -0.000509
      5.49174     -1.44288      3.89134         0.001137     -0.000345     -0.000496
      5.53702     -0.30714      1.78489        -0.001053     -0.002676      0.000509
      5.49174      1.44288      6.05217         0.001137      0.000345      0.000496
      5.99282     -2.62003      1.87548         0.004121     -0.000121     -0.000181
      5.99282      2.62003      8.06803         0.004121      0.000121      0.000181
      2.61307     -0.00000      4.97176         0.001197      0.000000     -0.000000
      2.66129      0.00000      0.00000        -0.002596      0.000000     -0.000000
      5.35513     -0.00000      0.00000        -0.001197      0.000000     -0.000000
      5.30691     -0.00000      4.97176         0.002596      0.000000     -0.000000
      5.61941      1.38085      2.47916        -0.000770      0.001851      0.000453
      5.61941     -1.38085      7.46435        -0.000770     -0.001851     -0.000453
      2.34879     -1.38085      7.45091         0.000770     -0.001851      0.000453
      2.34879      1.38085      2.49260         0.000770      0.001851     -0.000453
      3.96458      3.44517      4.98795         0.000573      0.000994     -0.000704
      4.00362     -3.44517      0.01619        -0.000573     -0.000994     -0.000704
      4.00362      3.44517      9.92732        -0.000573      0.000994      0.000704
      3.96458     -3.44517      4.95556         0.000573     -0.000994      0.000704
 -----------------------------------------------------------------------------------
    total drift:                                0.000000     -0.000007     -0.000000
```

This is the unstrained structure of polymorph S3. Reduced by its symmetry, with the conventional cell in Å and degrees and one atom of each site, it is:

```
C2221; a 7.968, b 11.327, c 9.944, α 90.0, β 90.0, γ 90.0
Rb 8c 0.498 0.304 0.502
Cu 4a 0.328 0.000 0.500
Cu 4a 0.334 0.000 0.000
Cu 8c 0.705 0.122 0.249
B 8c 0.710 0.869 0.256
O 8c 0.248 0.231 0.689
O 8c 0.305 0.973 0.320
O 8c 0.311 0.127 0.891
Rb has 4 O at 2.73–2.85 Å; Cu has 2 O at 1.81–1.83 Å; B has 3 O at 1.36–1.40 Å.
```

Tensors and directions refer to the frame that has x along a, y along b and z along c. In it the conventional cell's vectors, in Å, are:

```
a = 7.9682 0.0000 0.0000
b = 0.0000 11.3272 0.0000
c = 0.0000 0.0000 9.9435
```

### The strained cells

Hooke's law in Voigt's notation is σ = C ε, where the indices 1 to 6 stand for xx, yy, zz, yz, xz and xy, and a shear is the engineering strain, twice the tensor's entry. The symmetry of this cell leaves 9 independent constants. Each strain gives six stresses, and 3 strains fix them all. Each is taken with both signs, and half the difference of the two stresses is used, which cancels the stress at rest and the term of second order. In each run the first point has the atoms carried along by the strain, and the later ones relax them at a fixed cell. Where a strain needed many points, the run of its opposite may take the atoms' whole moves in it, reversed, as its first step. The last geometry is calculated again, from its own orbitals, since the stress settles later than the energy. The forces' change between such repeats is their noise, and can take them a little over the limit.

Strain 1 is ε₁ = 1%, ε₄ = 1.5%.

```
point 1
DAV:  31    -0.288886253693E+03    0.47832E-07   -0.13648E-06  1272   0.161E-02
   1 F= -.28888625E+03 E0= -.28888625E+03  d E =-.110606E-12
  in kB      -8.76852    -5.81136    -6.76562    -0.00000   -13.42349     0.00000
  largest force 367.3 meV/Å
point 2
DAV:  13    -0.288909822838E+03    0.20847E-06   -0.75388E-06  2120   0.262E-02
   1 F= -.28890982E+03 E0= -.28890982E+03  d E =-.244734E-13
  in kB      -7.50918    -6.64480    -6.72703    -0.00000    -3.16787     0.00000
  largest force 30.8 meV/Å
point 3
DAV:  10    -0.288909791985E+03    0.24494E-06   -0.32528E-06  1528   0.154E-02
   1 F= -.28890979E+03 E0= -.28890979E+03  d E =-.127983E-13
  in kB      -7.70538    -6.94412    -6.85313    -0.00000    -2.86471     0.00000
  largest force 16.8 meV/Å
point 4
DAV:   9    -0.288909999304E+03    0.23082E-06   -0.34128E-06  1488   0.165E-02
   1 F= -.28891000E+03 E0= -.28891000E+03  d E =-.890842E-14
  in kB      -7.57941    -6.74448    -6.84619    -0.00000    -3.00095     0.00000
  largest force 7.4 meV/Å
point 5
DAV:  14    -0.288910010523E+03   -0.79126E-08   -0.10903E-07  1192   0.180E-03
   1 F= -.28891001E+03 E0= -.28891001E+03  d E =-.139045E-13
  in kB      -7.55144    -6.89584    -6.78397    -0.00000    -3.01498     0.00000
  largest force 4.9 meV/Å
point 6
DAV:  14    -0.288910031635E+03   -0.10514E-07   -0.11107E-07  1178   0.178E-03
   1 F= -.28891003E+03 E0= -.28891003E+03  d E =-.942017E-14
  in kB      -7.54492    -6.76982    -6.80420    -0.00000    -2.98052     0.00000
  largest force 0.7 meV/Å
point 7
DAV:  14    -0.288910031694E+03   -0.51041E-08   -0.17461E-08  1070   0.738E-04
   1 F= -.28891003E+03 E0= -.28891003E+03  d E =-.945989E-14
  in kB      -7.54525    -6.76995    -6.80492    -0.00000    -2.98053     0.00000
  largest force 0.7 meV/Å
```

The last point's cell, positions and forces are:

```
  volume of cell :      453.20
      direct lattice vectors                 reciprocal lattice vectors
     4.023941000 -5.663576300 -0.042476800     0.124256295 -0.088288406  0.000662163
     4.023941000  5.663576300  0.042476800     0.124256295  0.088288406 -0.000662163
     0.000000000  0.074576300  9.943510600     0.000000000 -0.000754303  0.100573760

 POSITION                                       TOTAL-FORCE (eV/Angst)
 -----------------------------------------------------------------------------------
      5.71327     -1.45005      2.54777         0.000036     -0.000504      0.000032
      5.71327      1.52463      7.39574         0.000036      0.000504     -0.000032
      2.33240      1.54189      7.51711         0.000164     -0.000635     -0.000265
      2.33240     -1.46731      2.42640         0.000164      0.000635      0.000265
      1.99924      2.67916      6.84255        -0.000068      0.000326     -0.000011
      1.99924     -2.60459      3.10096        -0.000068     -0.000326      0.000011
      2.46129     -0.29201      3.18723        -0.000161      0.000372     -0.000038
      2.49891      1.51386      8.86212        -0.000417      0.000317      0.000109
      2.49891     -1.43928      1.08139        -0.000417     -0.000317     -0.000109
      2.46129      0.36659      6.75628        -0.000161     -0.000372      0.000038
      5.58330      0.34963      8.15470        -0.000338     -0.000085     -0.000011
      5.54715     -1.41096      3.89225        -0.000016      0.000253      0.000185
      5.58330     -0.27506      1.78881        -0.000338      0.000085      0.000011
      5.54715      1.48553      6.05126        -0.000016     -0.000253     -0.000185
      6.04691     -2.58847      1.87147        -0.000006     -0.000156     -0.000339
      6.04691      2.66305      8.07204        -0.000006      0.000156      0.000339
      2.64223      0.03729      4.97176         0.000011      0.000000      0.000000
      2.68218      0.00000     -0.00000         0.000125      0.000000      0.000000
      5.41439      0.00000     -0.00000         0.000129      0.000000      0.000000
      5.36319      0.03729      4.97176         0.000216      0.000000      0.000000
      5.68517      1.40316      2.50623         0.000513      0.000116     -0.000182
      5.68517     -1.32858      7.43728         0.000513     -0.000116      0.000182
      2.35919     -1.33029      7.42778         0.000067     -0.000090     -0.000002
      2.35919      1.40486      2.51573         0.000067      0.000090      0.000002
      4.00177      3.48243      4.99663         0.000194     -0.000158     -0.000020
      4.05559     -3.41851     -0.01602        -0.000208     -0.000057      0.000169
      4.05559      3.49309      9.95953        -0.000208      0.000057     -0.000169
      4.00177     -3.40785      4.94688         0.000194      0.000158      0.000020
 -----------------------------------------------------------------------------------
    total drift:                                0.001337     -0.000004     -0.000001
```

Strain 1 reversed is ε₁ = −1%, ε₄ = −1.5%.

```
point 1
DAV:  28    -0.288886526526E+03    0.57211E-05   -0.23706E-05  1592   0.464E-02
   1 F= -.28888653E+03 E0= -.28888653E+03  d E =-.435061E-30
  in kB       4.03170     2.14003     1.02749     0.00000    13.75830     0.00000
  largest force 371.6 meV/Å
point 2
DAV:  13    -0.288910437647E+03    0.10680E-05   -0.30723E-06  1480   0.163E-02
   1 F= -.28891044E+03 E0= -.28891044E+03  d E =-.579955E-26
  in kB      -1.04654    -0.94516    -2.43981     0.00000     3.03367     0.00000
  largest force 13.5 meV/Å
point 3
DAV:  10    -0.288911299704E+03    0.37591E-07   -0.35157E-06  1760   0.175E-02
   1 F= -.28891130E+03 E0= -.28891130E+03  d E =-.109708E-23
  in kB      -1.74583    -2.39070    -2.48937     0.00000     2.99470     0.00000
  largest force 12.7 meV/Å
point 4
DAV:  17    -0.288899597903E+03    0.55082E-06   -0.87976E-06  2208   0.296E-02
   1 F= -.28889960E+03 E0= -.28889960E+03  d E =-.237192E-16
  in kB      -2.82774   -10.55437    -1.58157     0.00000     2.73662     0.00000
  largest force 158.1 meV/Å
point 5
DAV:  14    -0.288911741647E+03   -0.64751E-06   -0.13555E-05  2224   0.394E-02
   1 F= -.28891174E+03 E0= -.28891174E+03  d E =-.216628E-21
  in kB      -1.16364    -2.81486    -0.94889     0.00000     2.99533     0.00000
  largest force 11.2 meV/Å
point 6
DAV:  14    -0.288911744334E+03   -0.54031E-07   -0.16854E-07  1232   0.277E-03
   1 F= -.28891174E+03 E0= -.28891174E+03  d E =-.893609E-21
  in kB      -2.13480    -3.96855    -2.16253     0.00000     2.99788     0.00000
  largest force 10.5 meV/Å
point 7
DAV:  14    -0.288911857302E+03   -0.71705E-08   -0.20395E-07  1280   0.270E-03
   1 F= -.28891186E+03 E0= -.28891186E+03  d E =-.431861E-21
  in kB      -2.02902    -3.68475    -2.41144     0.00000     2.99451     0.00000
  largest force 8.8 meV/Å
point 8
DAV:  14    -0.288911875512E+03   -0.67485E-08   -0.88170E-08  1160   0.158E-03
   1 F= -.28891188E+03 E0= -.28891188E+03  d E =-.355281E-21
  in kB      -2.02215    -3.56309    -2.17857     0.00000     3.00105     0.00000
  largest force 1.7 meV/Å
point 9
DAV:  14    -0.288911875570E+03   -0.70213E-09   -0.14258E-08  1070   0.644E-04
   1 F= -.28891188E+03 E0= -.28891188E+03  d E =-.357384E-21
  in kB      -2.02413    -3.56461    -2.17998     0.00000     3.00108     0.00000
  largest force 1.7 meV/Å
```

The last point's cell, positions and forces are:

```
  volume of cell :      444.22
      direct lattice vectors                 reciprocal lattice vectors
     3.944259000 -5.663576300  0.042476800     0.126766523 -0.088288406 -0.000662163
     3.944259000  5.663576300 -0.042476800     0.126766523  0.088288406  0.000662163
    -0.000000000 -0.074576300  9.943510600    -0.000000000  0.000754303  0.100573760

 POSITION                                       TOTAL-FORCE (eV/Angst)
 -----------------------------------------------------------------------------------
      5.62770     -1.49471      2.54432        -0.000063     -0.000144     -0.000148
      5.62770      1.42013      7.39919        -0.000063      0.000144      0.000148
      2.26356      1.40323      7.51766         0.000247     -0.000241     -0.000415
      2.26356     -1.47780      2.42585         0.000247      0.000241      0.000415
      1.91791      2.53851      6.84379         0.000843     -0.000861     -0.000180
      1.91791     -2.61308      3.09972         0.000843      0.000861      0.000180
      2.40500     -0.30424      3.18323        -0.000785     -0.001544     -0.000150
      2.43696      1.36757      8.86084         0.000726      0.000095      0.000344
      2.43696     -1.44215      1.08267         0.000726     -0.000095     -0.000344
      2.40500      0.22967      6.76028        -0.000785      0.001544      0.000150
      5.48479      0.24693      8.15903        -0.000318     -0.000044     -0.000172
      5.44946     -1.47100      3.88738        -0.000480      0.000143      0.000376
      5.48479     -0.32150      1.78448        -0.000318      0.000044      0.000172
      5.44946      1.39643      6.05613        -0.000480     -0.000143     -0.000376
      5.98015     -2.62737      1.87331        -0.000124      0.000024     -0.000149
      5.98015      2.55279      8.07020        -0.000124     -0.000024      0.000149
      2.58741     -0.03729      4.97176         0.000483     -0.000000     -0.000000
      2.63141     -0.00000      0.00000         0.000865      0.000000     -0.000000
      5.28942     -0.00000     -0.00000         0.000325     -0.000000     -0.000000
      5.25565     -0.03729      4.97176        -0.000695     -0.000000     -0.000000
      5.51765      1.37928      2.45838        -0.000098     -0.001143      0.000011
      5.51765     -1.45385      7.48513        -0.000098      0.001143     -0.000011
      2.37603     -1.45287      7.47844         0.000061      0.000428      0.000613
      2.37603      1.37830      2.46507         0.000061     -0.000428     -0.000613
      3.92560      3.41315      5.01214        -0.000354     -0.000585     -0.000739
      3.95289     -3.47619      0.08991        -0.000143     -0.000600     -0.001029
      3.95289      3.40162      9.85360        -0.000143      0.000600      0.001029
      3.92560     -3.48773      4.93137        -0.000354      0.000585      0.000739
 -----------------------------------------------------------------------------------
    total drift:                               -0.004004     -0.000004     -0.000002
```

Strain 2 is ε₂ = 1%, ε₅ = 1.5%.

```
point 1
DAV:  20    -0.288875088014E+03    0.43580E-06   -0.24131E-06  1296   0.127E-02
   1 F= -.28887509E+03 E0= -.28887509E+03  d E =-.276453E-17
  in kB      -5.85345   -32.06866   -12.58413     0.00000    -0.00000    -2.97094
  largest force 354.0 meV/Å
point 2
DAV:  14    -0.288897289726E+03   -0.71394E-06   -0.12043E-05  2536   0.309E-02
   1 F= -.28889729E+03 E0= -.28889729E+03  d E =-.552838E-20
  in kB      -6.50736   -18.03279   -11.19638     0.00000    -0.00000    -0.68769
  largest force 73.1 meV/Å
point 3
DAV:  15    -0.288893108918E+03   -0.93301E-06   -0.13527E-05  2648   0.226E-02
   1 F= -.28889311E+03 E0= -.28889311E+03  d E =-.109455E-22
  in kB      -7.17362   -14.77705    -9.58879     0.00000    -0.00000    -0.30561
  largest force 147.2 meV/Å
point 4
DAV:  13    -0.288900675758E+03    0.10259E-05   -0.10644E-05  2264   0.357E-02
   1 F= -.28890068E+03 E0= -.28890068E+03  d E =-.189504E-18
  in kB      -6.64298   -16.72283    -9.70154     0.00000    -0.00000    -0.83748
  largest force 20.4 meV/Å
point 5
DAV:  14    -0.288900651628E+03    0.56826E-06   -0.31312E-06  1584   0.203E-02
   1 F= -.28890065E+03 E0= -.28890065E+03  d E =-.614980E-20
  in kB      -6.61986   -17.26543    -9.65665     0.00000    -0.00000    -0.57656
  largest force 26.0 meV/Å
point 6
DAV:  14    -0.288901366467E+03   -0.75433E-06   -0.18091E-06  1280   0.144E-02
   1 F= -.28890137E+03 E0= -.28890137E+03  d E =-.246442E-19
  in kB      -6.70277   -16.91794   -10.16050     0.00000    -0.00000    -0.92629
  largest force 6.1 meV/Å
point 7
DAV:  14    -0.288901431460E+03   -0.16531E-07   -0.19031E-07  1208   0.242E-03
   1 F= -.28890143E+03 E0= -.28890143E+03  d E =-.151427E-19
  in kB      -6.54198   -16.66356    -9.95829     0.00000    -0.00000    -0.87799
  largest force 3.0 meV/Å
point 8
DAV:  14    -0.288901431601E+03   -0.33833E-08   -0.34690E-08  1076   0.102E-03
   1 F= -.28890143E+03 E0= -.28890143E+03  d E =-.174324E-19
  in kB      -6.55033   -16.66981    -9.96539     0.00000    -0.00000    -0.87794
  largest force 2.7 meV/Å
```

The last point's cell, positions and forces are:

```
  volume of cell :      453.20
      direct lattice vectors                 reciprocal lattice vectors
     3.984100000 -5.720212100  0.029880725     0.125505918 -0.087409346 -0.000941294
     3.984100000  5.720212100  0.029880775     0.125505918  0.087409346 -0.000941294
     0.074576300 -0.000000043  9.943510600    -0.000754303 -0.000000000  0.100573760

 POSITION                                       TOTAL-FORCE (eV/Angst)
 -----------------------------------------------------------------------------------
      5.67241     -1.49863      2.60672        -0.001030      0.001015      0.000146
      5.71744      1.49878      7.43695        -0.000266     -0.001781      0.000961
      2.36262      1.49878      7.53807         0.000266     -0.001781     -0.000961
      2.33308     -1.49863      2.42480         0.001030      0.001015     -0.000146
      2.02527      2.65372      6.89217         0.001582      0.000435     -0.001992
      2.03993     -2.66060      3.08004         0.001343     -0.000652      0.001032
      2.39848     -0.32271      3.19628        -0.000689     -0.002519     -0.000548
      2.59769      1.45025      8.87211         0.000589     -0.000165      0.002167
      2.50888     -1.44209      1.08202        -0.001033     -0.000365      0.001572
      2.40397      0.32018      6.76829        -0.000522      0.002218     -0.000449
      5.67610      0.32018      8.20673         0.000522      0.002218      0.000449
      5.49661     -1.44209      3.94950         0.001033     -0.000365     -0.001572
      5.60701     -0.32271      1.83524         0.000689     -0.002519      0.000548
      5.48237      1.45025      6.10291        -0.000589     -0.000165     -0.002167
      5.96556     -2.66060      1.95148        -0.001343     -0.000652     -0.001032
      6.05479      2.65372      8.08285        -0.001582      0.000435      0.001992
      2.59212     -0.00127      4.98202        -0.000560      0.000166     -0.000021
      2.75519      0.00324      9.94943         0.000249     -0.000541      0.000298
      5.41337     -0.00127      0.04950         0.000560      0.000166      0.000021
      5.32488      0.00324      5.02560        -0.000249     -0.000541     -0.000298
      5.71428      1.37976      2.50868        -0.001902      0.000509      0.000474
      5.74072     -1.38226      7.53021        -0.000237      0.000917     -0.000465
      2.33934     -1.38226      7.44482         0.000237      0.000917      0.000465
      2.29121      1.37976      2.52284         0.001902      0.000509     -0.000474
      3.98188      3.44450      4.97072        -0.000853     -0.000146      0.000788
      4.10055     -3.44287      9.93807         0.001667      0.000909      0.001531
      4.02361      3.44450      0.06080         0.000853     -0.000146     -0.000788
      3.97951     -3.44287      5.03696        -0.001667      0.000909     -0.001531
 -----------------------------------------------------------------------------------
    total drift:                                0.000000     -0.018102      0.000000
```

Strain 2 reversed is ε₂ = −1%, ε₅ = −1.5%.

```
point 1
DAV:  17    -0.288870097559E+03   -0.61292E-06   -0.13008E-06  1280   0.110E-02
   1 F= -.28887010E+03 E0= -.28887010E+03  d E =-.789403E-23
  in kB      -2.16252    27.06149     4.31033    -0.00000    -0.00000     3.01219
  largest force 379.9 meV/Å
point 2
DAV:  17    -0.288903313102E+03    0.19872E-06   -0.40451E-06  1552   0.156E-02
   1 F= -.28890331E+03 E0= -.28890331E+03  d E =-.390284E-14
  in kB      -2.16185     5.71177    -2.30290     0.00000     0.00000     0.90938
  largest force 206.2 meV/Å
point 3
DAV:  14    -0.288906546290E+03    0.51294E-06   -0.89854E-07  1280   0.913E-03
   1 F= -.28890655E+03 E0= -.28890655E+03  d E =-.683495E-13
  in kB      -2.52659     6.30057     0.65420     0.00000    -0.00000     0.86190
  largest force 66.0 meV/Å
point 4
DAV:  13    -0.288908191712E+03   -0.68254E-06   -0.87322E-06  2208   0.214E-02
   1 F= -.28890819E+03 E0= -.28890819E+03  d E =-.112477E-10
  in kB      -2.82887     3.80123     1.56467     0.00000    -0.00000     0.20240
  largest force 50.6 meV/Å
point 5
DAV:  14    -0.288909407674E+03   -0.88396E-07   -0.11581E-06  1280   0.904E-03
   1 F= -.28890941E+03 E0= -.28890941E+03  d E =-.450266E-29
  in kB      -3.19636     3.17700     0.89182     0.00000    -0.00000     0.75846
  largest force 29.3 meV/Å
point 6
DAV:  14    -0.288909532657E+03    0.61853E-07   -0.70087E-07  1280   0.649E-03
   1 F= -.28890953E+03 E0= -.28890953E+03  d E =-.601804E-30
  in kB      -3.65304     3.65732     0.52712     0.00000    -0.00000     0.76855
  largest force 26.5 meV/Å
point 7
DAV:  14    -0.288909980831E+03   -0.93423E-08   -0.34600E-07  1280   0.413E-03
   1 F= -.28890998E+03 E0= -.28890998E+03  d E =-.259860E-28
  in kB      -3.63698     2.91369     0.72208     0.00000    -0.00000     0.81287
  largest force 20.7 meV/Å
point 8
DAV:  14    -0.288910013599E+03   -0.28234E-07   -0.21951E-07  1280   0.288E-03
   1 F= -.28891001E+03 E0= -.28891001E+03  d E =-.120588E-28
  in kB      -3.54082     3.34981     1.00046     0.00000    -0.00000     0.83253
  largest force 18.8 meV/Å
point 9
DAV:  14    -0.288910085021E+03    0.21257E-07   -0.26189E-07  1216   0.303E-03
   1 F= -.28891009E+03 E0= -.28891009E+03  d E =-.124903E-27
  in kB      -3.69712     2.86376     0.70245     0.00000    -0.00000     0.76985
  largest force 3.6 meV/Å
point 10
DAV:  14    -0.288910071670E+03   -0.18455E-07   -0.15953E-07  1224   0.230E-03
   1 F= -.28891007E+03 E0= -.28891007E+03  d E =-.255089E-28
  in kB      -3.64604     3.14413     0.68687     0.00000    -0.00000     0.82876
  largest force 5.0 meV/Å
point 11
DAV:  14    -0.288910071713E+03   -0.92405E-09   -0.25678E-08  1064   0.883E-04
   1 F= -.28891007E+03 E0= -.28891007E+03  d E =-.254380E-28
  in kB      -3.64256     3.14606     0.68923     0.00000    -0.00000     0.82888
  largest force 4.8 meV/Å
```

The last point's cell, positions and forces are:

```
  volume of cell :      444.22
      direct lattice vectors                 reciprocal lattice vectors
     3.984100000 -5.606940500 -0.029880800     0.125505918 -0.089175193  0.000941294
     3.984100000  5.606940500 -0.029880800     0.125505918  0.089175193  0.000941294
    -0.074576300 -0.000000000  9.943510600     0.000754304 -0.000000000  0.100573760

 POSITION                                       TOTAL-FORCE (eV/Angst)
 -----------------------------------------------------------------------------------
      5.67942     -1.44667      2.48311         0.000553     -0.001706     -0.000260
      5.63664      1.44802      7.36292         0.001113      0.000216     -0.000325
      2.21970      1.44802      7.49258        -0.001113      0.000216      0.000325
      2.25149     -1.44667      2.42888        -0.000553     -0.001706      0.000260
      1.88141      2.56997      6.79652        -0.001707      0.001734     -0.001044
      1.86974     -2.55528      3.12412        -0.000341      0.003734     -0.002552
      2.47680     -0.27840      3.17206        -0.001049     -0.001831      0.000718
      2.31106      1.42306      8.84425        -0.001629      0.000698     -0.000461
      2.39791     -1.43951      1.08170        -0.000173     -0.000570      0.002144
      2.46160      0.28689      6.74444         0.000725     -0.001890      0.001052
      5.39473      0.28689      8.11107        -0.000725     -0.001890     -0.001052
      5.53300     -1.43951      3.83029         0.000173     -0.000570     -0.002144
      5.45411     -0.27840      1.73993         0.001049     -0.001831     -0.000718
      5.54528      1.42306      6.01126         0.001629      0.000698      0.000461
      6.06117     -2.55528      1.78787         0.000341      0.003734      0.002552
      5.97492      2.56997      8.05898         0.001707      0.001734      0.001044
      2.64831      0.00257      4.95931         0.000926      0.000450     -0.000670
      2.60536     -0.00779     -0.01003        -0.000216     -0.000527      0.000446
      5.20802      0.00257      9.89619        -0.000926      0.000450      0.000670
      5.32555     -0.00779      4.92202         0.000216     -0.000527     -0.000446
      5.47894      1.40170      2.45945        -0.001319      0.001434     -0.000356
      5.45223     -1.39440      7.39480         0.003394     -0.003356     -0.000220
      2.40410     -1.39440      7.46071        -0.003394     -0.003356      0.000220
      2.45197      1.40170      2.45254         0.001319      0.001434      0.000356
      3.95789      3.43689      5.06138         0.000764      0.001785      0.000733
      3.97077     -3.44704      0.09137        -0.000050     -0.000171      0.000289
      3.89845      3.43689      9.79413        -0.000764      0.001785     -0.000733
      3.96014     -3.44704      4.82063         0.000050     -0.000171     -0.000289
 -----------------------------------------------------------------------------------
    total drift:                                0.000000     -0.008973      0.000000
```

Strain 3 is ε₃ = 1%, ε₆ = 1.5%.

```
point 1
DAV:  16    -0.288877732667E+03   -0.27540E-06   -0.38446E-06  2040   0.186E-02
   1 F= -.28887773E+03 E0= -.28887773E+03  d E =-.221947E-27
  in kB      -6.54849   -12.43181   -29.96457    -2.92820     0.00000     0.00000
  largest force 480.9 meV/Å
point 2
DAV:  14    -0.288906371299E+03   -0.72492E-06   -0.12120E-05  2960   0.229E-02
   1 F= -.28890637E+03 E0= -.28890637E+03  d E =-.120776E-21
  in kB      -6.26535    -9.12704   -12.14651    -1.04844     0.00000     0.00000
  largest force 13.7 meV/Å
point 3
DAV:  11    -0.288906590786E+03    0.42410E-06   -0.11434E-06  1600   0.756E-03
   1 F= -.28890659E+03 E0= -.28890659E+03  d E =-.995773E-19
  in kB      -7.87092   -10.90853   -13.04982    -1.00478     0.00000     0.00000
  largest force 11.2 meV/Å
point 4
DAV:  18    -0.288872439529E+03    0.12381E-06   -0.24663E-06  1872   0.182E-02
   1 F= -.28887244E+03 E0= -.28887244E+03  d E =-.214308E-26
  in kB     -10.04898   -19.75202   -15.08190    -0.46305     0.00000     0.00000
  largest force 263.1 meV/Å
point 5
DAV:  21    -0.288906345248E+03   -0.64725E-06   -0.10171E-05  3304   0.160E-02
   1 F= -.28890635E+03 E0= -.28890635E+03  d E =-.326324E-19
  in kB      -7.07123   -10.61394   -11.88060    -1.05029     0.00000     0.00000
  largest force 17.6 meV/Å
point 6
DAV:  14    -0.288906631189E+03   -0.20318E-07   -0.42465E-07  1600   0.451E-03
   1 F= -.28890663E+03 E0= -.28890663E+03  d E =-.229096E-17
  in kB      -6.81649   -10.18446   -12.23285    -1.03700     0.00000     0.00000
  largest force 5.9 meV/Å
point 7
DAV:  14    -0.288906758025E+03   -0.27005E-07   -0.38366E-07  1600   0.395E-03
   1 F= -.28890676E+03 E0= -.28890676E+03  d E =-.907212E-20
  in kB      -7.03441   -10.57294   -12.42824    -1.06014     0.00000     0.00000
  largest force 9.0 meV/Å
point 8
DAV:  14    -0.288906783471E+03    0.16480E-08   -0.19242E-07  1450   0.254E-03
   1 F= -.28890678E+03 E0= -.28890678E+03  d E =-.754090E-20
  in kB      -6.99609   -10.56269   -12.33767    -1.05239     0.00000     0.00000
  largest force 3.8 meV/Å
point 9
DAV:  14    -0.288906814754E+03   -0.73669E-08   -0.94451E-08  1404   0.169E-03
   1 F= -.28890681E+03 E0= -.28890681E+03  d E =-.776755E-20
  in kB      -7.03953   -10.67531   -12.30975    -1.05951     0.00000     0.00000
  largest force 3.6 meV/Å
point 10
DAV:  14    -0.288906814816E+03   -0.10477E-08   -0.14813E-08  1330   0.691E-04
   1 F= -.28890681E+03 E0= -.28890681E+03  d E =-.783374E-20
  in kB      -7.04132   -10.67742   -12.31208    -1.05950     0.00000     0.00000
  largest force 3.6 meV/Å
```

The last point's cell, positions and forces are:

```
  volume of cell :      453.20
      direct lattice vectors                 reciprocal lattice vectors
     3.941623200 -5.633695600  0.000000000     0.126168080 -0.089229700  0.000000000
     4.026576800  5.693457000  0.000000000     0.124843756  0.087347113 -0.000000000
     0.000000000  0.000000000 10.042945700    -0.000000000  0.000000000  0.099572379

 POSITION                                       TOTAL-FORCE (eV/Angst)
 -----------------------------------------------------------------------------------
      5.65975     -1.41629      2.56111        -0.000526     -0.000085      0.000316
      5.70222      1.50316      7.48106        -0.001274      0.001244      0.000809
      2.30845      1.47605      7.58258         0.000526      0.000085      0.000316
      2.26598     -1.44340      2.45959         0.001274     -0.001244      0.000809
      1.98681      2.61987      6.91027         0.000476      0.000055     -0.000454
      1.94039     -2.58996      3.12582        -0.000965      0.000084      0.000323
      2.42626     -0.27839      3.23134         0.002363     -0.001112      0.000230
      2.45503      1.43737      8.93020         0.000396     -0.000711      0.003522
      2.40499     -1.39760      1.11126         0.000982      0.000977     -0.003006
      2.45538      0.30474      6.81672        -0.001451     -0.000562     -0.000886
      5.54194      0.33815      8.25281        -0.002363      0.001112      0.000230
      5.51317     -1.37761      3.90873        -0.000396      0.000711      0.003522
      5.51282     -0.24498      1.79524         0.001451      0.000562     -0.000886
      5.56321      1.45736      6.13273        -0.000982     -0.000977     -0.003006
      5.98139     -2.56011      1.88880        -0.000476     -0.000055     -0.000454
      6.02781      2.64973      8.14729         0.000965     -0.000084      0.000323
      2.62012      0.01215      5.02286        -0.000367     -0.000597     -0.000842
      2.61843      0.01689     10.04291        -0.000262     -0.000057     -0.000218
      5.34808      0.04761      0.00139         0.000367      0.000597     -0.000842
      5.34977      0.04287      5.02144         0.000262      0.000057     -0.000218
      5.61351      1.44344      2.49784        -0.000571      0.000501     -0.000030
      5.59847     -1.35162      7.54569         0.000326     -0.000204      0.000000
      2.35469     -1.38368      7.51931         0.000571     -0.000501     -0.000030
      2.36973      1.41138      2.52421        -0.000326      0.000204      0.000000
      3.99817      3.44717      5.06480         0.000259      0.000503      0.000519
      3.97003     -3.38741      0.04333        -0.000259     -0.000503      0.000519
      4.01518      3.44237     10.00170         0.001121     -0.001369     -0.000283
      3.95302     -3.38261      4.98022        -0.001121      0.001369     -0.000283
 -----------------------------------------------------------------------------------
    total drift:                               -0.000000     -0.000004     -0.003253
```

Strain 3 reversed is ε₃ = −1%, ε₆ = −1.5%.

```
point 1
DAV:  16    -0.288877705387E+03    0.30431E-06   -0.21659E-06  1632   0.152E-02
   1 F= -.28887771E+03 E0= -.28887771E+03  d E =-.691284E-18
  in kB      -1.77062     5.66642    22.84787     2.96951     0.00000     0.00000
  largest force 523.2 meV/Å
point 2
DAV:  15    -0.288905659984E+03    0.82635E-06   -0.10371E-05  2920   0.359E-02
   1 F= -.28890566E+03 E0= -.28890566E+03  d E =-.248217E-21
  in kB      -2.18630     1.93558     1.81400     1.01120     0.00000     0.00000
  largest force 45.9 meV/Å
point 3
DAV:  28    -0.288907318801E+03    0.21613E-06   -0.23948E-06  1552   0.884E-03
   1 F= -.28890732E+03 E0= -.28890732E+03  d E =-.771868E-21
  in kB      -2.35531     0.73805     3.65246     1.03645     0.00000     0.00000
  largest force 15.9 meV/Å
point 4
DAV:   9    -0.288907529254E+03   -0.13489E-05   -0.12997E-05  2392   0.269E-02
   1 F= -.28890753E+03 E0= -.28890753E+03  d E =-.119342E-20
  in kB      -2.15545     1.26917     3.76407     1.03680     0.00000     0.00000
  largest force 7.5 meV/Å
point 5
DAV:  14    -0.288907539308E+03   -0.23771E-07   -0.20233E-07  1536   0.282E-03
   1 F= -.28890754E+03 E0= -.28890754E+03  d E =-.779925E-21
  in kB      -2.30474     1.47816     3.36120     0.99235     0.00000     0.00000
  largest force 7.5 meV/Å
point 6
DAV:  14    -0.288907614130E+03   -0.12904E-07   -0.19521E-07  1522   0.278E-03
   1 F= -.28890761E+03 E0= -.28890761E+03  d E =-.102917E-20
  in kB      -2.33607     1.03410     3.42031     1.00203     0.00000     0.00000
  largest force 3.2 meV/Å
point 7
DAV:  14    -0.288907619911E+03   -0.11023E-08   -0.13246E-07  1464   0.220E-03
   1 F= -.28890762E+03 E0= -.28890762E+03  d E =-.787155E-21
  in kB      -2.32343     1.14334     3.41442     1.01238     0.00000     0.00000
  largest force 1.7 meV/Å
point 8
DAV:  14    -0.288907619978E+03   -0.15316E-08   -0.19641E-08  1330   0.791E-04
   1 F= -.28890762E+03 E0= -.28890762E+03  d E =-.786955E-21
  in kB      -2.32572     1.14132     3.41158     1.01232     0.00000     0.00000
  largest force 1.4 meV/Å
```

The last point's cell, positions and forces are:

```
  volume of cell :      444.22
      direct lattice vectors                 reciprocal lattice vectors
     4.026576800 -5.693457000  0.000000000     0.124843756 -0.087347113  0.000000000
     3.941623200  5.633695600  0.000000000     0.126168080  0.089229700 -0.000000000
     0.000000000  0.000000000  9.844075500    -0.000000000  0.000000000  0.101583943

 POSITION                                       TOTAL-FORCE (eV/Angst)
 -----------------------------------------------------------------------------------
      5.67514     -1.54047      2.53213         0.000037     -0.000542      0.000311
      5.63086      1.45289      7.31305         0.000456     -0.000248      0.000180
      2.29306      1.48071      7.45417        -0.000037      0.000542      0.000311
      2.33734     -1.51265      2.39102        -0.000456      0.000248      0.000180
      1.95050      2.61534      6.78134         0.000522     -0.000269     -0.000124
      1.99764     -2.64426      3.06974        -0.000430      0.000157      0.000611
      2.45135     -0.33309      3.14205        -0.000007      0.000297      0.000153
      2.47029      1.44637      8.79614        -0.000934     -0.000567     -0.000077
      2.52001     -1.48442      1.04966         0.000927     -0.000750     -0.000780
      2.41613      0.30668      6.69701         0.000691     -0.000288     -0.000294
      5.51685      0.27333      8.06408         0.000007     -0.000297      0.000153
      5.49791     -1.50613      3.87410         0.000934      0.000567     -0.000077
      5.55207     -0.36645      1.77498        -0.000691      0.000288     -0.000294
      5.44819      1.42466      5.97170        -0.000927      0.000750     -0.000780
      6.01770     -2.67510      1.85931        -0.000522      0.000269     -0.000124
      5.97056      2.58450      7.99178         0.000430     -0.000157      0.000611
      2.62317     -0.01177      4.92105         0.000126      0.000209     -0.000010
      2.67659     -0.01610      0.00013        -0.000146     -0.000503     -0.000138
      5.34503     -0.04799      9.84309        -0.000126     -0.000209     -0.000010
      5.29161     -0.04366      4.92217         0.000146      0.000503     -0.000138
      5.60568      1.32444      2.46099        -0.000053     -0.000278      0.000042
      5.61961     -1.41543      7.38192         0.000432     -0.000089      0.000055
      2.36252     -1.38420      7.38303         0.000053      0.000278      0.000042
      2.34859      1.35567      2.45988        -0.000432      0.000089      0.000055
      3.94265      3.44145      4.93343         0.000191      0.000524      0.000621
      4.02555     -3.50121      0.01139        -0.000191     -0.000524      0.000621
      3.97969      3.45162      9.82988        -0.000761     -0.000287     -0.000550
      3.98851     -3.51138      4.90784         0.000761      0.000287     -0.000550
 -----------------------------------------------------------------------------------
    total drift:                               -0.000001     -0.000007      0.000268
```

### From the stresses to their changes

With a finite basis, VASP's normal stresses carry an offset, which its energies don't, and which falls as one over the volume. It can be read from any strain that changes the volume, provided that both its cells settled and stayed in the same state. Between the two signs, Simpson's rule gives the work per volume as (σ₊ + 4σ₀ + σ₋)·ε/3, and the excess of that over the rise in energy per volume, divided by the change in relative volume, is the offset.

| strain | work (MPa) | rise in energy (MPa) | change in relative volume | offset (GPa) |
| --- | --- | --- | --- | --- |
| 1 | 9.25 | 0.66 | 0.020 | 0.429 |
| 2 | 9.83 | 3.08 | 0.020 | 0.337 |
| 3 | 9.50 | 0.29 | 0.020 | 0.461 |

Their median, 0.429 GPa, times the unstrained volume over the cell's own, is taken off every normal stress from here on. The values span 0.123 GPa. That leaves the unstrained cell with a stress of 0.026 -0.032 0.059 0.000 0.000 0.000 GPa.

Strain 1. Less the offset, the relaxed stress is 0.329 0.252 0.255 0.298 0.000 0.000 GPa, and the opposite strain's -0.231 -0.077 -0.216 -0.300 0.000 0.000. Half their difference is 0.280 0.165 0.236 0.299 0.000 0.000 GPa. From the first points, with the atoms clamped, it is 0.644 0.402 0.394 1.359 0.000 0.000 GPa. The atoms relaxed away from where the strain put them. Taking half the difference between the two signs, the root mean square and the largest shift of each element are, in mÅ: B 19.9 and 20.6; O 23.1 and 34.8; Cu 24.0 and 35.7; Rb 37.6 and 41.1.

Strain 2. Less the offset, the relaxed stress is 0.230 1.242 0.571 0.000 0.088 0.000 GPa, and the opposite strain's -0.070 -0.748 -0.503 0.000 -0.083 0.000. Half their difference is 0.150 0.995 0.537 0.000 0.085 0.000 GPa. From the first points, with the atoms clamped, it is 0.189 2.961 0.849 0.000 0.299 0.000 GPa. The atoms relaxed away from where the strain put them. Taking half the difference between the two signs, the root mean square and the largest shift of each element are, in mÅ: B 26.3 and 31.8; O 67.4 and 80.9; Cu 79.9 and 103.6; Rb 87.9 and 90.8.

Strain 3. Less the offset, the relaxed stress is 0.279 0.643 0.806 0.000 0.000 0.106 GPa, and the opposite strain's -0.201 -0.548 -0.775 0.000 0.000 -0.101. Half their difference is 0.240 0.595 0.790 0.000 0.000 0.104 GPa. From the first points, with the atoms clamped, it is 0.243 0.909 2.645 0.000 0.000 0.295 GPa. The atoms relaxed away from where the strain put them. Taking half the difference between the two signs, the root mean square and the largest shift of each element are, in mÅ: B 27.6 and 31.7; O 31.7 and 56.5; Cu 19.1 and 29.3; Rb 34.8 and 38.0.

### Checks

The energies give a second estimate of each strain's stiffness, ε·Cε/|ε|², which owes nothing to the stresses. It can be much noisier, since the number of plane waves changes in steps with the cell, and so is only a check against gross errors. The sag is the work done on a cell, by the trapezoid rule, less its rise in energy, as a mean over the two signs. It is near zero if the response is linear, and large if the atoms or electrons fell into another state.

| strain | stiffness from the stresses (GPa) | from the energies (GPa) | mean sag (meV/atom) | largest shift of an atom (mÅ) | largest stress that the fit misses (GPa) |
| --- | --- | --- | --- | --- | --- |
| 1 | 22.4 | 23.6 | -0.019 | 58.0 | 0.007 |
| 2 | 34.6 | 35.0 | -0.008 | 128.7 | 0.029 |
| 3 | 29.1 | 31.8 | -0.044 | 69.2 | 0.029 |

To test the k-mesh, strain 1's relaxed cells were calculated again on a 4×4×3 mesh, without relaxing further. Less the offset, the stress came out, in GPa, as:

```
strain 1          0.3284 0.2521 0.2563 0.2982 0.0000 0.0000
strain 1 reversed -0.2291 -0.0748 -0.2132 -0.3003 0.0000 0.0000
```

Divided by the strain's smallest component, 1%, the change in half their difference moves a constant by at most 0.16 GPa.

To test the strain's size, strain 3 was repeated at half of it.

For ε₃ = 0.5%, ε₆ = 0.75%, the points were:

```
point 1
DAV:  15    -0.288909511733E+03   -0.49327E-07   -0.13988E-05  3336   0.239E-02
   1 F= -.28890951E+03 E0= -.28890951E+03  d E =-.344933E-18
  in kB      -6.11999    -8.74532   -18.16177    -1.46830     0.00000     0.00000
  largest force 245.1 meV/Å
point 2
DAV:  11    -0.288916797649E+03   -0.51953E-06   -0.21614E-06  1824   0.983E-03
   1 F= -.28891680E+03 E0= -.28891680E+03  d E =-.980595E-13
  in kB      -6.15500    -7.31027    -9.07366    -0.49681     0.00000     0.00000
  largest force 13.0 meV/Å
point 3
DAV:  13    -0.288916057931E+03   -0.48194E-06   -0.47630E-06  2336   0.134E-02
   1 F= -.28891606E+03 E0= -.28891606E+03  d E =-.667445E-24
  in kB      -5.92122    -7.88396    -6.77797    -0.33089     0.00000     0.00000
  largest force 30.2 meV/Å
point 4
DAV:  13    -0.288916802925E+03   -0.14114E-06   -0.25499E-06  1856   0.118E-02
   1 F= -.28891680E+03 E0= -.28891680E+03  d E =-.585770E-21
  in kB      -5.66172    -7.10012    -8.09884    -0.48051     0.00000     0.00000
  largest force 11.8 meV/Å
point 5
DAV:  14    -0.288916900049E+03   -0.25280E-07   -0.27936E-07  1536   0.301E-03
   1 F= -.28891690E+03 E0= -.28891690E+03  d E =-.244299E-18
  in kB      -5.87287    -7.21083    -8.40985    -0.50605     0.00000     0.00000
  largest force 6.0 meV/Å
point 6
DAV:  14    -0.288916907912E+03    0.37471E-09   -0.40914E-07  1512   0.412E-03
   1 F= -.28891691E+03 E0= -.28891691E+03  d E =-.121999E-17
  in kB      -5.73449    -7.22107    -8.65377    -0.51702     0.00000     0.00000
  largest force 5.8 meV/Å
point 7
DAV:  14    -0.288916922118E+03   -0.14003E-07   -0.10679E-07  1376   0.179E-03
   1 F= -.28891692E+03 E0= -.28891692E+03  d E =-.233565E-17
  in kB      -5.79329    -7.31731    -8.69642    -0.51119     0.00000     0.00000
  largest force 1.6 meV/Å
point 8
DAV:  14    -0.288916931125E+03   -0.90004E-08   -0.11433E-07  1368   0.187E-03
   1 F= -.28891693E+03 E0= -.28891693E+03  d E =-.491301E-20
  in kB      -5.83117    -7.27616    -8.71214    -0.51783     0.00000     0.00000
  largest force 1.7 meV/Å
point 9
DAV:  14    -0.288916931202E+03   -0.13424E-08   -0.17552E-08  1330   0.742E-04
   1 F= -.28891693E+03 E0= -.28891693E+03  d E =-.509432E-20
  in kB      -5.83632    -7.28088    -8.71755    -0.51803     0.00000     0.00000
  largest force 1.4 meV/Å
```

For ε₃ = −0.5%, ε₆ = −0.75%, the points were:

```
point 1
DAV:  15    -0.288910715075E+03   -0.33066E-06   -0.11570E-05  3144   0.168E-02
   1 F= -.28891072E+03 E0= -.28891072E+03  d E =-.115637E-28
  in kB      -3.39084     0.58499     8.55510     1.48274     0.00000     0.00000
  largest force 256.2 meV/Å
point 2
DAV:  15    -0.288917357036E+03    0.65153E-07   -0.44238E-06  2080   0.193E-02
   1 F= -.28891736E+03 E0= -.28891736E+03  d E =-.525020E-22
  in kB      -3.34345    -0.86236    -1.21078     0.50837     0.00000     0.00000
  largest force 16.2 meV/Å
point 3
DAV:  10    -0.288917944387E+03   -0.77212E-06   -0.46686E-06  2432   0.166E-02
   1 F= -.28891794E+03 E0= -.28891794E+03  d E =-.586796E-20
  in kB      -3.82445    -2.22480    -1.19283     0.51566     0.00000     0.00000
  largest force 11.6 meV/Å
point 4
DAV:  15    -0.288908007174E+03   -0.23185E-06   -0.10983E-05  2880   0.234E-02
   1 F= -.28890801E+03 E0= -.28890801E+03  d E =-.170870E-15
  in kB      -3.83185    -7.79215     0.21053     0.48608     0.00000     0.00000
  largest force 103.6 meV/Å
point 5
DAV:  15    -0.288917236657E+03    0.10631E-06   -0.74145E-06  2504   0.234E-02
   1 F= -.28891724E+03 E0= -.28891724E+03  d E =-.435372E-18
  in kB      -3.47556    -2.66648    -0.03386     0.51739     0.00000     0.00000
  largest force 18.4 meV/Å
point 6
DAV:  17    -0.288917954816E+03   -0.71977E-06   -0.66809E-06  2464   0.158E-02
   1 F= -.28891795E+03 E0= -.28891795E+03  d E =-.121669E-18
  in kB      -3.32291    -1.91449    -0.49449     0.52082     0.00000     0.00000
  largest force 7.2 meV/Å
point 7
DAV:  14    -0.288917943026E+03   -0.21628E-07   -0.17723E-07  1464   0.246E-03
   1 F= -.28891794E+03 E0= -.28891794E+03  d E =-.191766E-18
  in kB      -3.50024    -2.25095    -0.41353     0.50874     0.00000     0.00000
  largest force 6.8 meV/Å
point 8
DAV:  14    -0.288918027681E+03   -0.14599E-07   -0.13530E-07  1474   0.207E-03
   1 F= -.28891803E+03 E0= -.28891803E+03  d E =-.141138E-18
  in kB      -3.49861    -2.03045    -0.51887     0.50975     0.00000     0.00000
  largest force 3.3 meV/Å
point 9
DAV:  14    -0.288918061625E+03   -0.14206E-07   -0.13292E-07  1474   0.199E-03
   1 F= -.28891806E+03 E0= -.28891806E+03  d E =-.122510E-18
  in kB      -3.54011    -1.92923    -0.65019     0.51209     0.00000     0.00000
  largest force 2.1 meV/Å
point 10
DAV:  14    -0.288918085712E+03   -0.10623E-07   -0.12380E-07  1488   0.198E-03
   1 F= -.28891809E+03 E0= -.28891809E+03  d E =-.786047E-19
  in kB      -3.51390    -1.79419    -0.68823     0.51780     0.00000     0.00000
  largest force 1.7 meV/Å
point 11
DAV:  14    -0.288918085795E+03   -0.17426E-08   -0.20858E-08  1336   0.812E-04
   1 F= -.28891809E+03 E0= -.28891809E+03  d E =-.785556E-19
  in kB      -3.51358    -1.79365    -0.68797     0.51794     0.00000     0.00000
  largest force 2.0 meV/Å
```

Less the offset, the relaxed stress is 0.156 0.301 0.444 0.000 0.000 0.052 GPa, and the opposite strain's -0.080 -0.252 -0.363 0.000 0.000 -0.052. Half their difference is 0.118 0.277 0.404 0.000 0.000 0.052 GPa. Doubled, that is 0.237 0.553 0.807 0.000 0.000 0.104 GPa, against the whole strain's 0.240 0.595 0.790 0.000 0.000 0.104. The difference has a part of 0.0096 GPa that is common to the three normal stresses, and at most 0.0326 GPa besides. The first is read as noise in the pressure, which any strain would have, and over a normal strain of 1% it is 0.96 GPa in a constant. The second holds noise as well as any curvature, and over the whole strain's smallest component, 1%, it is 3.26 GPa.

### The tensor

A least-squares fit of a tensor with the crystal's symmetry to all these stresses has 3 to spare. It leaves at most 2.91 GPa unexplained in a constant, and a standard deviation of 2.46 GPa. With the atoms relaxed it is, in GPa:

```
    28.0     15.7     23.8      0.0      0.0      0.0
    15.7     99.5     56.6      0.0      0.0      0.0
    23.8     56.6     79.0      0.0      0.0      0.0
     0.0      0.0      0.0     19.9      0.0      0.0
     0.0      0.0      0.0      0.0      5.7      0.0
     0.0      0.0      0.0      0.0      0.0      6.9
```

With the atoms clamped it is:

```
    64.4     29.5     31.9      0.0      0.0      0.0
    29.5    296.1     87.9      0.0      0.0      0.0
    31.9     87.9    264.5      0.0      0.0      0.0
     0.0      0.0      0.0     90.6      0.0      0.0
     0.0      0.0      0.0      0.0     19.9      0.0
     0.0      0.0      0.0      0.0      0.0     19.7
```

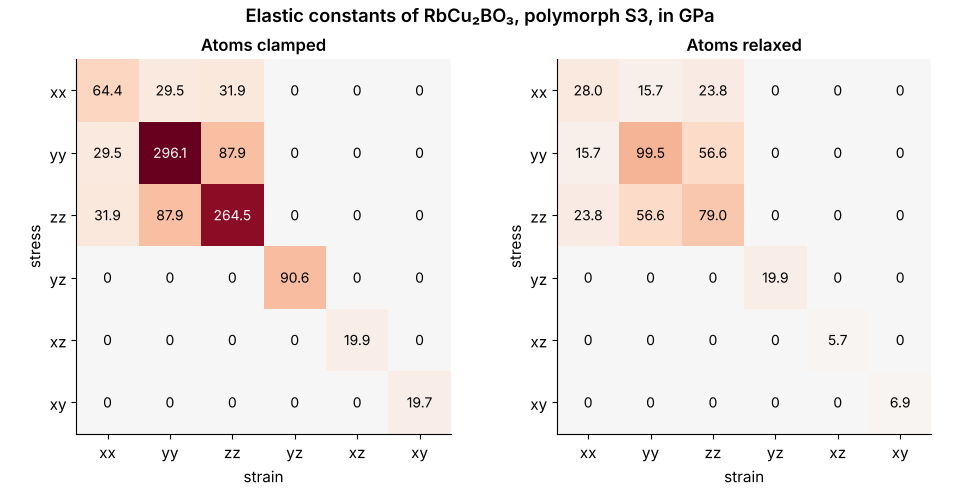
The elastic constants of polymorph S3 in GPa, with the atoms carried along by the strain (left) and after they relax (right). The atoms' own relaxation lowers the six diagonal constants by 56 to 78%.

The error bar of a constant is taken as the root of the summed squares of the fit's scatter, the change with the mesh and the change with the size of the strain, which is √(2.46² + 0.16² + 3.26²) = 4.08 GPa. A constant with an index of 1, 2 or 3 also has the noise in the pressure, which makes √(4.08² + 0.96²) = 4.20 GPa. It covers those alone, as far as the runs here test them. It leaves out the cutoff, the Fourier grids, the limit on forces, the stress left in the unstrained cell, the functional's error and the effect of temperature.

A crystal is mechanically stable if every strain costs energy, which needs all six eigenvalues to be positive in Kelvin's form, where each shear's row and column is multiplied by √2. They are 11.4, 13.8, 17.6, 36.2, 39.9 and 152.8 GPa. It is mechanically stable, since the tensor's least eigenvalue is 11.4 GPa, for a strain in the proportions ε₅ = 1. This tests uniform strains only. The atoms relax within each strained cell's own size and symmetry, so an unstable vibration need not show.

Its stability has little margin, since 118 of 1,000 tensors drawn with the error bars as standard deviations are unstable.

### A polycrystal's moduli

The compliance is the tensor's inverse. In 1/TPa it is:

```
   47.96     1.07   -15.20     0.00     0.00     0.00
    1.07    16.98   -12.49     0.00     0.00     0.00
  -15.20   -12.49    26.16     0.00     0.00     0.00
    0.00     0.00     0.00    50.15     0.00     0.00
    0.00     0.00     0.00     0.00   175.77     0.00
    0.00     0.00     0.00     0.00     0.00   144.80
```

Voigt's bound gives every grain the same strain. With A = C₁₁ + C₂₂ + C₃₃ = 206.6, B = C₁₂ + C₁₃ + C₂₃ = 96.1 and D = C₄₄ + C₅₅ + C₆₆ = 32.5 GPa, the bulk modulus is (A + 2B)/9 = 44.3 GPa and the shear modulus (A − B + 3D)/15 = 13.9 GPa. Reuss's bound gives every grain the same stress. The same sums of the compliance are A′ = 91.11, B′ = -26.61 and D′ = 370.72 per TPa, so the bulk modulus is 1/(A′ + 2B′) = 26.4 GPa and the shear modulus 15/(4A′ − 4B′ + 3D′) = 9.5 GPa.

Hill's means of the two bounds are K = 35.4 GPa and G = 11.7 GPa. Young's modulus is then 9KG/(3K + G) = 31.5 GPa, and Poisson's ratio (3K − 2G)/(6K + 2G) = 0.351. The universal index of anisotropy comes from the ratios of the bounds, as 5 × 13.873/9.476 + 44.312/26.394 − 6 = 3.00, where an isotropic solid has 0. The bounds are so far apart that the means are only a rough guide.

Pugh's ratio K/G is 3.03. The larger it is, the more easily the crystal shears for its resistance to compression.

### How it depends on direction

Written with four indices, C_ijkl is the entry of Voigt's matrix, and S_ijkl is that of the compliance above, halved for each of its two pairs of indices that is a shear. Along a unit vector n, Young's modulus is 1/(S_ijkl n_i n_j n_k n_l), and the linear compressibility, by which a pressure shortens that direction, is S_ijkk n_i n_j. The shear modulus and Poisson's ratio also depend on a second direction at right angles, so the table has their ranges. The squares of the three sound speeds are the eigenvalues of C_ijkl n_j n_l over the density. The directions are those of the conventional cell.

| direction | Young's modulus (GPa) | linear compressibility (1/TPa) | shear modulus (GPa) | Poisson's ratio | sound speeds (km/s) |
| --- | --- | --- | --- | --- | --- |
| [1 0 0] | 20.9 | 33.84 | 5.7 to 6.9 | -0.02 to 0.32 | 1.19, 1.31, 2.64 |
| [0 1 0] | 58.9 | 5.57 | 6.9 to 19.9 | -0.06 to 0.74 | 1.31, 2.23, 4.98 |
| [0 0 1] | 38.2 | -1.52 | 5.7 to 19.9 | 0.48 to 0.58 | 1.19, 2.23, 4.44 |
| [1 1 0] | 22.0 | 14.93 | 10.9 to 13.9 | 0.29 to 0.38 | 1.72, 1.95, 4.20 |
| [1 0 1] | 19.4 | 12.31 | 9.3 to 11.5 | 0.14 to 0.62 | 1.53, 1.92, 3.71 |
| [0 1 1] | 60.4 | 2.49 | 6.3 to 14.7 | 0.36 to 0.49 | 1.26, 2.00, 4.85 |
| [1 1 1] | 26.8 | 9.33 | 9.3 to 12.0 | 0.20 to 0.55 | 1.47, 1.91, 4.37 |

Over all directions, given as Cartesian unit vectors, Young's modulus runs from 17.7 GPa along (0.81, 0.00, 0.59) to 62.9 GPa along (0.00, 0.87, -0.49), and the linear compressibility runs from -1.52 per TPa along (0.00, 0.00, 1.00) to 33.84 per TPa along (1.00, 0.00, 0.00). The shear modulus runs from 5.7 to 19.9 GPa, and Poisson's ratio from -0.06 to 0.74. For some directions of pull it widens sideways, with a negative Poisson's ratio.

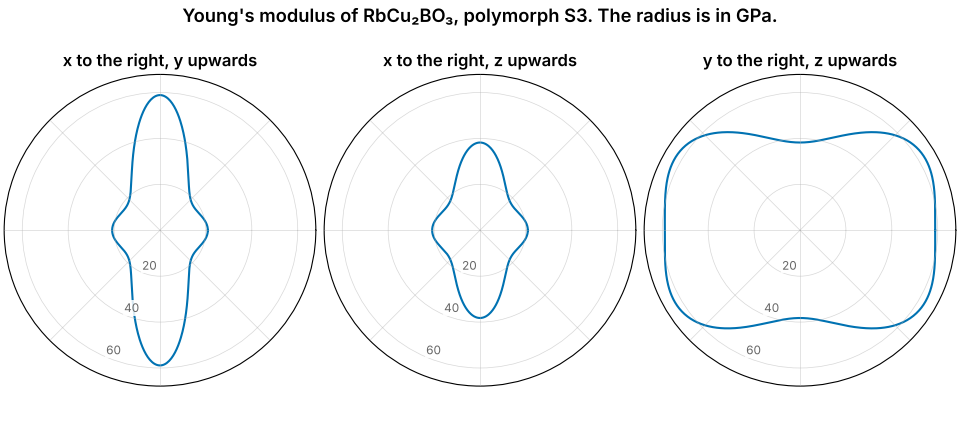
Young's modulus of polymorph S3 along each direction in the three Cartesian planes. An isotropic solid would give three equal circles. Over all directions, in these planes or not, it runs from 17.7 to 62.9 GPa.

### Sound and the Debye temperature

With the standard atomic masses, the cell's 1085.47 u in 448.74 Å³ make a density ρ of 4.017 g/cm³. In a polycrystal the longitudinal speed is √((K + 4G/3)/ρ) = 3.560 km/s and the transverse √(G/ρ) = 1.705 km/s. With these as v_l and v_t, Debye's mean speed is v = [(2/v_t³ + 1/v_l³)/3]^(−1/3) = 1.917 km/s. Averaging the single crystal's own 1/v³ over directions gives 1.785 km/s instead. With 28 atoms in the cell, Debye's wave number is k_D = (6π² N/V)^(1/3) = 1.5460 per Å, and the Debye temperature is ħ k_D v/k_B = 226 K. It governs the lattice's heat capacity at low temperatures, and ignores the optical branches.

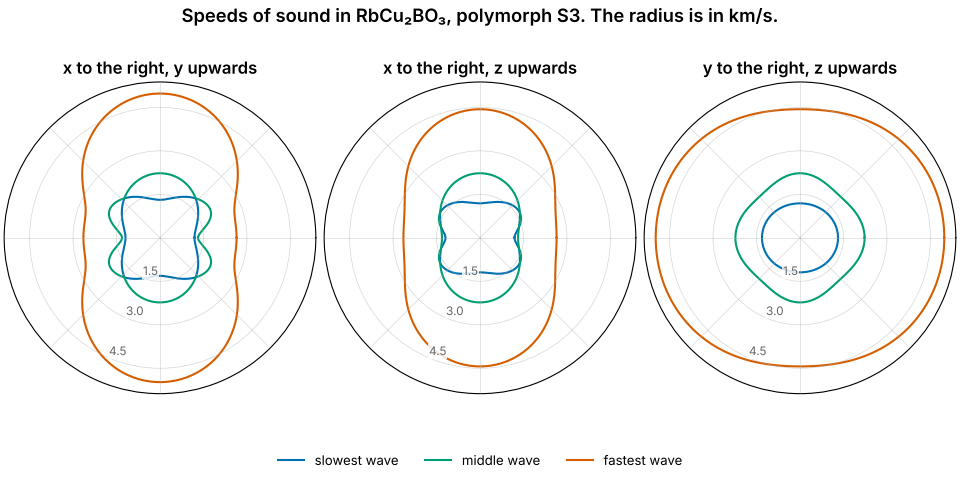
The phase speeds of the three sound waves of polymorph S3 along each direction in the three Cartesian planes. In these planes the slowest falls to 1.19 km/s, and the fastest reaches 4.98 km/s.

For error bars, the working above was repeated on 1,000 tensors. In each, every independent constant was shifted by a Gaussian draw with a standard deviation of 4.08 GPa. The noise in the pressure, 0.96 GPa, was drawn once for all the constants whose indices are both at most 3, and separately for each that has one such index. 118 of those tensors were unstable, and were left out. Half the range that holds the middle 68% of the results gives K = 35.4 ± 2.5 GPa, G = 11.7 ± 2.0 GPa, a Young's modulus of 31.5 ± 5.0 GPa, a Poisson's ratio of 0.351 ± 0.025, a longitudinal speed of 3.56 ± 0.13 km/s, a transverse speed of 1.70 ± 0.15 km/s and a Debye temperature of 226 ± 19 K. These leave out the uncertainty of Hill's mean itself, which the bounds put within ±9.0 GPa for K and ±2.2 GPa for G.

### Films

A film that is held to a substrate has an equal strain e in its plane and no stress on its faces. Its energy per volume is M e², where M is the plane's biaxial modulus, and its strain along the normal is proportional to e. The tensor gives these for the low-index planes:

| plane | biaxial modulus (GPa) | normal strain over e | energy at a misfit of 2% (meV/atom) |
| --- | --- | --- | --- |
| (1 0 0) | 118.1 | -1.41 | 4.7 |
| (0 1 0) | 51.0 | -0.73 | 2.0 |
| (0 0 1) | 38.6 | -1.02 | 1.5 |
| (1 1 0) | 48.7 | -1.50 | 2.0 |
| (1 0 1) | 50.3 | -1.24 | 2.0 |
| (0 1 1) | 50.5 | -0.82 | 2.0 |
| (1 1 1) | 50.2 | -1.29 | 2.0 |

### How far to trust it

These are the constants of a perfect crystal at 0 K without vibrations. Warming usually softens a crystal, and pores soften a polycrystal much more. No error bar here covers the functional's own error. The cell has no centre of inversion, so a strain may polarise it. These constants are at zero electric field, and the sound speeds leave out the stiffening that such a polarisation would bring.

## Compression and biaxial strain of RbCu2BO3, polymorph S3

The elastic constants hold for small strains. These calculations go further, to see how the crystal stiffens under pressure, which of its bonds give way, and what it would cost to hold it to a substrate. They also follow its gap.

### The set-up

The settings and the unstrained structure are those of the elastic constants: VASP with plane waves up to 600 eV and r²SCAN+rVV10, in a cell of 28 atoms with a 3×3×2 k-mesh. There is no spin polarisation or spin–orbit coupling. Normal stresses first have the finite basis's offset taken off, which the strained cells put at 0.429 GPa, with tension positive, times the unstrained volume over the cell's own. The unstrained cell keeps a stress of 0.026 -0.032 0.059 0.000 0.000 0.000 GPa, with tension positive and in the order xx, yy, zz, yz, xz, xy. All pressures, stresses and energies here are counted from the unstrained cell's. A gap is the least over the k-mesh and the two k-points at which an earlier k-mesh had its band edges, so an edge that moved elsewhere, or to another k-point that was equivalent before the strain, would be missed. The k-points are in the calculated cell's reciprocal vectors. A relaxation starts from a guess in the open learned potential PET-OMat, as far as that stays near the start, and DFT takes it to forces under 10 meV/Å, or 20 after eight points. One that doesn't get there may end by repeating its best geometry. For each point the listings have VASP's last cycle, its energy in eV and its stress, and then the largest force. The stress is in kbar, in the order xx, yy, zz, xy, yz, zx, and is positive in compression, so a tenth of the mean of the first three is a pressure in GPa. The unstrained cell's last point was:

```
DAV:  14    -0.288921691377E+03   -0.67303E-09   -0.12659E-08  1092   0.582E-04
   1 F= -.28892169E+03 E0= -.28892169E+03  d E =-.219604E-12
  in kB      -4.55047    -3.97350    -4.88251     0.00000     0.00000     0.00000
```

The levels, in eV, are:

```
on the mesh  k = 0.0000 0.0000 0.0000  highest filled 2.1980  lowest empty 4.0497
at an edge   k = 0.0000 0.0000 0.0000  highest filled 2.1980  lowest empty 4.0497
```

The gap is 4.0497 − 2.1980 = 1.8517 eV.

### Under pressure

At each pressure the cell and the atoms relax to the least enthalpy, E + PV. The cell keeps its atoms and whatever symmetry it has, so a transition that needs a larger or less symmetric one would not show. Space groups are those found within 0.01 Å.

At a target of -1.00 GPa the points were:

```
point 1
DAV:  21    -0.288867334717E+03    0.46788E-06   -0.11538E-06  1352   0.109E-02
   1 F= -.28886733E+03 E0= -.28886733E+03  d E =-.139359E-26
  in kB     -13.20184   -12.29474   -13.54336     0.00000     0.00000     0.00000
  largest force 41.2 meV/Å
point 2
DAV:  17    -0.288861861508E+03    0.48259E-06   -0.43976E-06  1792   0.154E-02
   1 F= -.28886186E+03 E0= -.28886186E+03  d E =-.534988E-20
  in kB     -13.87978   -15.29931   -18.07763     0.00000     0.00000     0.00000
  largest force 141.0 meV/Å
point 3
DAV:  12    -0.288857801179E+03    0.43472E-06   -0.31798E-06  1544   0.136E-02
   1 F= -.28885780E+03 E0= -.28885780E+03  d E =-.162676E-16
  in kB     -14.37379   -14.05107   -14.60090     0.00000     0.00000     0.00000
  largest force 19.0 meV/Å
point 4
DAV:  10    -0.288858251050E+03    0.74223E-06   -0.59473E-06  1728   0.143E-02
   1 F= -.28885825E+03 E0= -.28885825E+03  d E =-.106899E-12
  in kB     -14.95001   -14.38208   -15.48778     0.00000     0.00000     0.00000
  largest force 12.5 meV/Å
point 5
DAV:  12    -0.288863767633E+03    0.11220E-05   -0.52413E-06  1880   0.151E-02
   1 F= -.28886377E+03 E0= -.28886377E+03  d E =-.141183E-12
  in kB     -13.72163   -13.20145   -14.39901     0.00000     0.00000     0.00000
  largest force 20.6 meV/Å
point 6
DAV:  11    -0.288860434767E+03    0.45919E-07   -0.71422E-06  2080   0.145E-02
   1 F= -.28886043E+03 E0= -.28886043E+03  d E =-.591991E-12
  in kB     -14.21366   -13.44129   -14.41088     0.00000     0.00000     0.00000
  largest force 2.2 meV/Å
point 7
DAV:   6    -0.288859710496E+03    0.11368E-06   -0.13244E-05  2408   0.510E-02
   1 F= -.28885971E+03 E0= -.28885971E+03  d E =-.608862E-12
  in kB     -14.63552   -13.84610   -14.83964     0.00000     0.00000     0.00000
  largest force 6.4 meV/Å
```

The last point's cell, positions and forces are:

```
  volume of cell :      466.56
      direct lattice vectors                 reciprocal lattice vectors
     4.121225082 -5.665657319  0.000000000     0.121323148 -0.088251013  0.000000000
     4.121225082  5.665657319  0.000000000     0.121323148  0.088251013 -0.000000000
     0.000000000  0.000000000  9.990769998    -0.000000000  0.000000000  0.100092385

 POSITION                                       TOTAL-FORCE (eV/Angst)
 -----------------------------------------------------------------------------------
      5.85171     -1.46977      2.55241        -0.000723      0.001884     -0.000106
      5.85171      1.46977      7.43836        -0.000723     -0.001884      0.000106
      2.39074      1.46977      7.54780         0.000723     -0.001884     -0.000106
      2.39074     -1.46977      2.44297         0.000723      0.001884      0.000106
      2.07819      2.61173      6.86645        -0.003410      0.002224     -0.002034
      2.07819     -2.61173      3.12432        -0.003410     -0.002224      0.002034
      2.52736     -0.29247      3.20298         0.005738     -0.002678     -0.001056
      2.53282      1.43563      8.89641        -0.002745     -0.000422      0.000066
      2.53282     -1.43563      1.09436        -0.002745      0.000422     -0.000066
      2.52736      0.29247      6.78779         0.005738      0.002678      0.001056
      5.71509      0.29247      8.19836        -0.005738      0.002678     -0.001056
      5.70963     -1.43563      3.90102         0.002745      0.000422      0.000066
      5.71509     -0.29247      1.79241        -0.005738     -0.002678      0.001056
      5.70963      1.43563      6.08975         0.002745     -0.000422     -0.000066
      6.16426     -2.61173      1.87107         0.003410     -0.002224     -0.002034
      6.16426      2.61173      8.11970         0.003410      0.002224      0.002034
      2.68050     -0.00000      4.99538        -0.000881      0.000000     -0.000000
      2.70307     -0.00000      0.00000         0.000965      0.000000     -0.000000
      5.56195      0.00000      0.00000         0.000881      0.000000     -0.000000
      5.53938     -0.00000      4.99538        -0.000965     -0.000000     -0.000000
      5.87243      1.39083      2.49365         0.000217      0.002053      0.000301
      5.87243     -1.39083      7.49712         0.000217     -0.002053     -0.000301
      2.37002     -1.39083      7.48904        -0.000217     -0.002053      0.000301
      2.37002      1.39083      2.50173        -0.000217      0.002053     -0.000301
      4.08590      3.37336      4.96797         0.000214      0.002113      0.003387
      4.15655     -3.37336      9.96336        -0.000214     -0.002113      0.003387
      4.15655      3.37336      0.02741        -0.000214      0.002113     -0.003387
      4.08590     -3.37336      5.02280         0.000214     -0.002113     -0.003387
 -----------------------------------------------------------------------------------
    total drift:                               -0.000000     -0.000002     -0.000000
```

The levels, in eV, are:

```
on the mesh  k = 0.0000 0.0000 0.0000  highest filled 1.9541  lowest empty 3.7654
at an edge   k = 0.0000 0.0000 0.0000  highest filled 1.9541  lowest empty 3.7656
```

The gap is 3.7654 − 1.9541 = 1.8113 eV.

At a target of 1.00 GPa the points were:

```
point 1
DAV:  16    -0.288823876421E+03   -0.13749E-06   -0.47707E-06  1768   0.170E-02
   1 F= -.28882388E+03 E0= -.28882388E+03  d E =-.999010E-18
  in kB       2.59276     5.68662     2.01115     0.00000     0.00000     0.00000
  largest force 118.6 meV/Å
point 2
DAV:  21    -0.288862928070E+03   -0.71620E-06   -0.18262E-06  1352   0.154E-02
   1 F= -.28886293E+03 E0= -.28886293E+03  d E =-.128933E-19
  in kB       5.91773     2.73146    -0.97908     0.00000     0.00000     0.00000
  largest force 99.6 meV/Å
point 3
DAV:  10    -0.288867522613E+03   -0.34739E-06   -0.32689E-06  1560   0.198E-02
   1 F= -.28886752E+03 E0= -.28886752E+03  d E =-.544315E-19
  in kB       5.51484     5.59062     4.89951     0.00000     0.00000     0.00000
  largest force 11.1 meV/Å
point 4
DAV:  12    -0.288870818607E+03   -0.61289E-06   -0.91109E-06  2312   0.236E-02
   1 F= -.28887082E+03 E0= -.28887082E+03  d E =-.841935E-20
  in kB       5.73516     6.38697     5.32611     0.00000     0.00000     0.00000
  largest force 12.8 meV/Å
point 5
DAV:  14    -0.288879079368E+03    0.12188E-05   -0.58198E-06  1936   0.256E-02
   1 F= -.28887908E+03 E0= -.28887908E+03  d E =-.474646E-19
  in kB       5.64024     5.97074     4.70608     0.00000     0.00000     0.00000
  largest force 21.3 meV/Å
point 6
DAV:   9    -0.288879177422E+03   -0.26709E-06   -0.94105E-06  1928   0.177E-02
   1 F= -.28887918E+03 E0= -.28887918E+03  d E =-.940163E-20
  in kB       4.41022     5.03115     4.14812     0.00000     0.00000     0.00000
  largest force 6.1 meV/Å
point 7
DAV:  11    -0.288866966038E+03   -0.90501E-06   -0.11667E-05  2752   0.231E-02
   1 F= -.28886697E+03 E0= -.28886697E+03  d E =-.528082E-20
  in kB       5.92750     6.68307     6.63032     0.00000     0.00000     0.00000
  largest force 36.8 meV/Å
point 8
DAV:  17    -0.288796350115E+03    0.63110E-06   -0.38905E-06  1656   0.167E-02
   1 F= -.28879635E+03 E0= -.28879635E+03  d E =-.165504E-13
  in kB      10.15251     8.42907     5.19434     0.00000     0.00000     0.00000
  largest force 174.6 meV/Å
point 9
DAV:  17    -0.288860793983E+03    0.13490E-05   -0.44933E-06  1864   0.181E-02
   1 F= -.28886079E+03 E0= -.28886079E+03  d E =-.381908E-19
  in kB       7.09611     7.92541     7.79613     0.00000     0.00000     0.00000
  largest force 44.3 meV/Å
point 10
DAV:  12    -0.288866287738E+03   -0.10550E-05   -0.11869E-05  2224   0.211E-02
   1 F= -.28886629E+03 E0= -.28886629E+03  d E =-.121914E-17
  in kB       6.01257     6.67332     6.05257     0.00000     0.00000     0.00000
  largest force 21.5 meV/Å
point 11
DAV:   8    -0.288866883043E+03   -0.18489E-06   -0.39974E-06  1736   0.181E-02
   1 F= -.28886688E+03 E0= -.28886688E+03  d E =-.299102E-20
  in kB       5.71048     6.22867     5.16327     0.00000     0.00000     0.00000
  largest force 16.8 meV/Å
```

The last point's cell, positions and forces are:

```
  volume of cell :      430.89
      direct lattice vectors                 reciprocal lattice vectors
     3.845725961 -5.601673844  0.000000000     0.130014464 -0.089259035  0.000000000
     3.845725961  5.601673844  0.000000000     0.130014464  0.089259035 -0.000000000
     0.000000000  0.000000000 10.000911094    -0.000000000  0.000000000  0.099990890

 POSITION                                       TOTAL-FORCE (eV/Angst)
 -----------------------------------------------------------------------------------
      5.55334     -1.41641      2.52993        -0.001913     -0.000933      0.004499
      5.55334      1.41641      7.47098        -0.001913      0.000933     -0.004499
      2.13812      1.41641      7.53039         0.001913      0.000933      0.004499
      2.13812     -1.41641      2.47052         0.001913     -0.000933     -0.004499
      1.79733      2.53419      6.83027        -0.001835     -0.009199      0.005983
      1.79733     -2.53419      3.17064        -0.001835      0.009199     -0.005983
      2.39716     -0.25381      3.21110        -0.003105     -0.013356     -0.009633
      2.22732      1.40233      8.88231         0.005808     -0.001369     -0.011015
      2.22732     -1.40233      1.11860         0.005808      0.001369      0.011015
      2.39716      0.25381      6.78981        -0.003105      0.013356      0.009633
      5.29430      0.25381      8.21156         0.003105      0.013356     -0.009633
      5.46413     -1.40233      3.88186        -0.005808      0.001369     -0.011015
      5.29430     -0.25381      1.78935         0.003105     -0.013356      0.009633
      5.46413      1.40233      6.11906        -0.005808     -0.001369      0.011015
      5.89412     -2.53419      1.82982         0.001835      0.009199      0.005983
      5.89412      2.53419      8.17109         0.001835     -0.009199     -0.005983
      2.61843      0.00000      5.00046        -0.000068      0.000000      0.000000
      2.46438     -0.00000      0.00000         0.002749      0.000000      0.000000
      5.07302      0.00000      0.00000         0.000068      0.000000      0.000000
      5.22707      0.00000      5.00046        -0.002749      0.000000      0.000000
      5.23378      1.42178      2.53326        -0.002945     -0.000004      0.000671
      5.23378     -1.42178      7.46766        -0.002945      0.000004     -0.000671
      2.45768     -1.42178      7.53371         0.002945      0.000004      0.000671
      2.45768      1.42178      2.46720         0.002945     -0.000004     -0.000671
      3.91478      3.46722      5.23987        -0.004431      0.001550     -0.001216
      3.77667     -3.46722      0.23941         0.004431     -0.001550     -0.001216
      3.77667      3.46722      9.76150         0.004431      0.001550      0.001216
      3.91478     -3.46722      4.76104        -0.004431     -0.001550      0.001216
 -----------------------------------------------------------------------------------
    total drift:                                0.000000     -0.000001      0.000000
```

The levels, in eV, are:

```
on the mesh  k = 0.0000 0.0000 0.0000  highest filled 2.4650  lowest empty 4.3211
at an edge   k = 0.0000 0.0000 0.0000  highest filled 2.4651  lowest empty 4.3211
```

The gap is 4.3211 − 2.4651 = 1.8560 eV.

At a target of 3.00 GPa the points were:

```
point 1
DAV:  15    -0.288223211091E+03    0.10023E-05   -0.95431E-06  2400   0.397E-02
   1 F= -.28822321E+03 E0= -.28822321E+03  d E =-.752661E-12
  in kB      14.53760    24.24432    18.91321     0.00000     0.00000     0.00000
  largest force 301.3 meV/Å
point 2
DAV:  16    -0.288351504553E+03    0.12390E-05   -0.28353E-06  1392   0.134E-02
   1 F= -.28835150E+03 E0= -.28835150E+03  d E =-.280111E-15
  in kB      20.07529    25.27999    23.15789     0.00000     0.00000     0.00000
  largest force 110.4 meV/Å
point 3
DAV:  19    -0.288469340822E+03    0.32978E-07   -0.18465E-06  1328   0.105E-02
   1 F= -.28846934E+03 E0= -.28846934E+03  d E =-.230536E-21
  in kB      24.55458    22.51004    18.77831     0.00000     0.00000     0.00000
  largest force 265.0 meV/Å
point 4
DAV:  18    -0.288551962529E+03   -0.59369E-06   -0.15554E-06  1368   0.143E-02
   1 F= -.28855196E+03 E0= -.28855196E+03  d E =-.200798E-29
  in kB      26.37874    21.28790    18.68285     0.00000     0.00000     0.00000
  largest force 141.3 meV/Å
point 5
DAV:  22    -0.288583014533E+03    0.72814E-06   -0.26160E-06  1216   0.134E-02
   1 F= -.28858301E+03 E0= -.28858301E+03  d E =-.304860E-14
  in kB      25.90264    21.27967    13.45922     0.00000     0.00000     0.00000
  largest force 433.8 meV/Å
point 6
DAV:  18    -0.288576415360E+03    0.46568E-06   -0.13032E-06  1208   0.152E-02
   1 F= -.28857642E+03 E0= -.28857642E+03  d E =-.665400E-11
  in kB      25.67444    29.20644    30.44889     0.00000     0.00000     0.00000
  largest force 83.5 meV/Å
point 7
DAV:  14    -0.288608065924E+03   -0.27219E-06   -0.43525E-06  1816   0.132E-02
   1 F= -.28860807E+03 E0= -.28860807E+03  d E =-.473989E-31
  in kB      24.45604    24.60246    24.08598     0.00000     0.00000     0.00000
  largest force 67.5 meV/Å
point 8
DAV:  12    -0.288609822064E+03   -0.67704E-06   -0.79412E-06  2152   0.218E-02
   1 F= -.28860982E+03 E0= -.28860982E+03  d E =-.351202E-11
  in kB      24.82547    25.05917    23.56353     0.00000     0.00000     0.00000
  largest force 85.9 meV/Å
point 9
DAV:  16    -0.288620738757E+03    0.13632E-05   -0.17199E-06  1296   0.854E-03
   1 F= -.28862074E+03 E0= -.28862074E+03  d E =-.101623E-11
  in kB      24.70003    24.33599    21.94343     0.00000     0.00000     0.00000
  largest force 131.5 meV/Å
point 10
DAV:  16    -0.288623126037E+03   -0.14577E-06   -0.16748E-06  1296   0.111E-02
   1 F= -.28862313E+03 E0= -.28862313E+03  d E =-.215606E-11
  in kB      25.46225    24.88281    21.89853     0.00000     0.00000     0.00000
  largest force 134.8 meV/Å
point 11
DAV:  20    -0.288620235799E+03   -0.11294E-05   -0.12785E-05  2208   0.326E-02
   1 F= -.28862024E+03 E0= -.28862024E+03  d E =-.167435E-26
  in kB      25.38883    21.17524    14.59583     0.00000     0.00000     0.00000
  largest force 283.8 meV/Å
point 12
DAV:  19    -0.288618966666E+03   -0.40457E-06   -0.18606E-06  1280   0.110E-02
   1 F= -.28861897E+03 E0= -.28861897E+03  d E =-.124763E-29
  in kB      25.27791    27.56883    28.52031     0.00000     0.00000     0.00000
  largest force 176.0 meV/Å
point 13
DAV:  14    -0.288622679911E+03   -0.12508E-05   -0.26101E-06  1520   0.152E-02
   1 F= -.28862268E+03 E0= -.28862268E+03  d E =-.423749E-29
  in kB      26.04764    26.86558    26.10282     0.00000     0.00000     0.00000
  largest force 32.3 meV/Å
point 14
DAV:  13    -0.288635550227E+03   -0.70889E-06   -0.90445E-06  2464   0.225E-02
   1 F= -.28863555E+03 E0= -.28863555E+03  d E =-.420825E-28
  in kB      24.71724    24.62154    23.24590     0.00000     0.00000     0.00000
  largest force 33.8 meV/Å
point 15
DAV:  19    -0.288643705614E+03   -0.11905E-05   -0.16011E-06  1360   0.972E-03
   1 F= -.28864371E+03 E0= -.28864371E+03  d E =-.462004E-22
  in kB      23.06312    18.70006    13.20859     0.00000     0.00000     0.00000
  largest force 307.7 meV/Å
point 16
DAV:  14    -0.288636015289E+03   -0.15383E-06   -0.88581E-06  2304   0.177E-02
   1 F= -.28863602E+03 E0= -.28863602E+03  d E =-.445027E-26
  in kB      24.55721    24.61252    23.32296     0.00000     0.00000     0.00000
  largest force 24.2 meV/Å
point 17
DAV:   8    -0.288632440952E+03   -0.94119E-06   -0.92394E-06  2104   0.158E-02
   1 F= -.28863244E+03 E0= -.28863244E+03  d E =-.422368E-26
  in kB      26.19397    26.35840    25.16764     0.00000     0.00000     0.00000
  largest force 13.8 meV/Å
point 18
DAV:   9    -0.288631202281E+03   -0.18130E-06   -0.12486E-05  2552   0.296E-02
   1 F= -.28863120E+03 E0= -.28863120E+03  d E =-.152468E-25
  in kB      25.29858    26.33114    25.78570     0.00000     0.00000     0.00000
  largest force 33.1 meV/Å
point 19
DAV:  11    -0.288634373934E+03    0.58456E-06   -0.39316E-06  1792   0.143E-02
   1 F= -.28863437E+03 E0= -.28863437E+03  d E =-.251555E-25
  in kB      25.33786    25.77016    25.09656     0.00000     0.00000     0.00000
  largest force 4.6 meV/Å
```

The last point's cell, positions and forces are:

```
  volume of cell :      411.83
      direct lattice vectors                 reciprocal lattice vectors
     3.709079246 -5.598027730  0.000000000     0.134804345 -0.089317171  0.000000000
     3.709079246  5.598027730  0.000000000     0.134804345  0.089317171 -0.000000000
     0.000000000  0.000000000  9.917086382    -0.000000000  0.000000000  0.100836068

 POSITION                                       TOTAL-FORCE (eV/Angst)
 -----------------------------------------------------------------------------------
      5.39121     -1.41167      2.50987         0.001808     -0.002796     -0.000756
      5.39121      1.41167      7.40721         0.001808      0.002796      0.000756
      2.02695      1.41167      7.46842        -0.001808      0.002796     -0.000756
      2.02695     -1.41167      2.44867        -0.001808     -0.002796      0.000756
      1.69436      2.52152      6.75909         0.001355      0.000142     -0.000989
      1.69436     -2.52152      3.15799         0.001355     -0.000142      0.000989
      2.24863     -0.23789      3.17579         0.000944      0.004451     -0.000219
      2.14333      1.41220      8.81602        -0.000162      0.001403      0.001854
      2.14333     -1.41220      1.10107        -0.000162     -0.001403     -0.001854
      2.24863      0.23789      6.74130         0.000944     -0.004451      0.000219
      5.16953      0.23789      8.13433        -0.000944     -0.004451     -0.000219
      5.27483     -1.41220      3.85747         0.000162     -0.001403      0.001854
      5.16953     -0.23789      1.78275        -0.000944      0.004451      0.000219
      5.27483      1.41220      6.05961         0.000162      0.001403     -0.001854
      5.72380     -2.52152      1.80055        -0.001355     -0.000142     -0.000989
      5.72380      2.52152      8.11653        -0.001355      0.000142      0.000989
      2.51645     -0.00000      4.95854         0.000814      0.000000     -0.000000
      2.37907      0.00000      0.00000        -0.000801      0.000000     -0.000000
      4.90171     -0.00000      0.00000        -0.000814      0.000000     -0.000000
      5.03909     -0.00000      4.95854         0.000801      0.000000     -0.000000
      5.01501      1.42299      2.53675         0.002336     -0.002360     -0.001807
      5.01501     -1.42299      7.38034         0.002336      0.002360      0.001807
      2.40315     -1.42299      7.49529        -0.002336      0.002360     -0.001807
      2.40315      1.42299      2.42180        -0.002336     -0.002360      0.001807
      3.80492      3.52399      5.27045         0.002876      0.000489      0.001664
      3.61324     -3.52399      0.31191        -0.002876     -0.000489      0.001664
      3.61324      3.52399      9.60518        -0.002876      0.000489     -0.001664
      3.80492     -3.52399      4.64664         0.002876     -0.000489     -0.001664
 -----------------------------------------------------------------------------------
    total drift:                                0.000000     -0.000004     -0.000000
```

The levels, in eV, are:

```
on the mesh  k = 0.0000 0.0000 0.0000  highest filled 2.7500  lowest empty 4.6717
at an edge   k = 0.0000 0.0000 0.0000  highest filled 2.7500  lowest empty 4.6717
```

The gap is 4.6717 − 2.7500 = 1.9217 eV.

At a target of 5.00 GPa the points were:

```
point 1
DAV:  18    -0.288092001401E+03   -0.12139E-05   -0.13837E-05  2328   0.210E-02
   1 F= -.28809200E+03 E0= -.28809200E+03  d E =-.154093E-15
  in kB      31.77533    42.53903    28.76080     0.00000     0.00000     0.00000
  largest force 366.7 meV/Å
point 2
DAV:  16    -0.288163586232E+03    0.23125E-06   -0.43841E-06  1792   0.160E-02
   1 F= -.28816359E+03 E0= -.28816359E+03  d E =-.338892E-28
  in kB      42.48917    42.39422    38.18066     0.00000     0.00000     0.00000
  largest force 108.7 meV/Å
point 3
DAV:  16    -0.288015821861E+03    0.80466E-06   -0.96651E-07  1328   0.943E-03
   1 F= -.28801582E+03 E0= -.28801582E+03  d E =-.605723E-28
  in kB      48.24975    44.67087    47.50928     0.00000    -0.00000     0.00000
  largest force 70.2 meV/Å
point 4
DAV:  16    -0.288113249723E+03   -0.31137E-06   -0.26813E-06  1392   0.144E-02
   1 F= -.28811325E+03 E0= -.28811325E+03  d E =-.153030E-24
  in kB      44.88788    43.58288    42.22869     0.00000     0.00000     0.00000
  largest force 46.8 meV/Å
point 5
DAV:  13    -0.288082562789E+03   -0.98012E-06   -0.10479E-05  2256   0.168E-02
   1 F= -.28808256E+03 E0= -.28808256E+03  d E =-.559422E-25
  in kB      46.29641    47.79083    47.07575     0.00000    -0.00000     0.00000
  largest force 125.4 meV/Å
point 6
DAV:  14    -0.288070671205E+03   -0.12141E-06   -0.76492E-06  2128   0.191E-02
   1 F= -.28807067E+03 E0= -.28807067E+03  d E =-.765581E-25
  in kB      44.54132    44.40154    43.24743     0.00000    -0.00000     0.00000
  largest force 60.7 meV/Å
point 7
DAV:  16    -0.288026132017E+03    0.44330E-06   -0.62850E-06  1896   0.222E-02
   1 F= -.28802613E+03 E0= -.28802613E+03  d E =-.746109E-18
  in kB      45.34264    43.26829    42.75432     0.00000     0.00000     0.00000
  largest force 95.2 meV/Å
point 8
DAV:  15    -0.288047376532E+03   -0.34950E-07   -0.22328E-06  1392   0.150E-02
   1 F= -.28804738E+03 E0= -.28804738E+03  d E =-.181575E-19
  in kB      45.47828    45.30784    44.96130     0.00000    -0.00000     0.00000
  largest force 42.5 meV/Å
point 9
DAV:  12    -0.288058537450E+03   -0.65691E-07   -0.56356E-06  1864   0.225E-02
   1 F= -.28805854E+03 E0= -.28805854E+03  d E =-.291086E-17
  in kB      44.97627    45.02680    44.46109     0.00000     0.00000     0.00000
  largest force 18.9 meV/Å
point 10
DAV:  13    -0.288059784822E+03   -0.12529E-05   -0.75893E-06  2048   0.246E-02
   1 F= -.28805978E+03 E0= -.28805978E+03  d E =-.179419E-18
  in kB      44.66703    44.40499    43.56870     0.00000     0.00000     0.00000
  largest force 24.1 meV/Å
point 11
DAV:  13    -0.288070579184E+03   -0.57900E-06   -0.35595E-06  1664   0.998E-03
   1 F= -.28807058E+03 E0= -.28807058E+03  d E =-.211187E-25
  in kB      45.23814    44.83295    43.96979     0.00000     0.00000     0.00000
  largest force 52.6 meV/Å
point 12
DAV:  18    -0.288122606340E+03    0.35535E-06   -0.22806E-06  1400   0.136E-02
   1 F= -.28812261E+03 E0= -.28812261E+03  d E =-.211136E-18
  in kB      42.89708    38.72335    39.83488     0.00000     0.00000     0.00000
  largest force 232.1 meV/Å
point 13
DAV:  22    -0.288096277271E+03   -0.62246E-08   -0.11111E-06  1288   0.896E-03
   1 F= -.28809628E+03 E0= -.28809628E+03  d E =-.359029E-31
  in kB      43.41168    44.82847    43.47548     0.00000     0.00000     0.00000
  largest force 65.3 meV/Å
point 14
DAV:  14    -0.288103370758E+03   -0.53346E-06   -0.27869E-06  1512   0.160E-02
   1 F= -.28810337E+03 E0= -.28810337E+03  d E =-.715295E-18
  in kB      44.96738    44.32144    44.38877     0.00000     0.00000     0.00000
  largest force 43.9 meV/Å
point 15
DAV:  16    -0.288117854897E+03    0.25446E-06   -0.14801E-06  1416   0.946E-03
   1 F= -.28811785E+03 E0= -.28811785E+03  d E =-.560159E-26
  in kB      45.27033    41.15349    43.38799     0.00000     0.00000     0.00000
  largest force 77.1 meV/Å
point 16
DAV:  20    -0.288122969579E+03   -0.18525E-06   -0.18496E-06  1352   0.142E-02
   1 F= -.28812297E+03 E0= -.28812297E+03  d E =-.132176E-30
  in kB      46.31537    36.21054    41.49034     0.00000     0.00000     0.00000
  largest force 229.6 meV/Å
point 17
DAV:  18    -0.288151555362E+03    0.43122E-06   -0.38723E-06  2008   0.296E-02
   1 F= -.28815156E+03 E0= -.28815156E+03  d E =-.272437E-20
  in kB      45.66433    33.25684    39.09417     0.00000     0.00000     0.00000
  largest force 220.7 meV/Å
point 18
DAV:  15    -0.288157503078E+03    0.77492E-06   -0.13956E-06  1328   0.107E-02
   1 F= -.28815750E+03 E0= -.28815750E+03  d E =-.848239E-16
  in kB      42.81267    36.61012    39.30020     0.00000    -0.00000     0.00000
  largest force 196.1 meV/Å
point 19
DAV:  15    -0.288119058574E+03   -0.61650E-06   -0.34958E-06  1424   0.193E-02
   1 F= -.28811906E+03 E0= -.28811906E+03  d E =-.359958E-20
  in kB      46.68423    49.06874    47.08893     0.00000    -0.00000     0.00000
  largest force 131.4 meV/Å
point 20
DAV:  14    -0.288097494125E+03    0.69311E-07   -0.85112E-06  2192   0.240E-02
   1 F= -.28809749E+03 E0= -.28809749E+03  d E =-.113293E-29
  in kB      46.21764    44.54461    45.40517     0.00000     0.00000     0.00000
  largest force 91.9 meV/Å
point 21
DAV:  17    -0.288074537274E+03    0.58877E-06   -0.42819E-06  1768   0.119E-02
   1 F= -.28807454E+03 E0= -.28807454E+03  d E =-.197766E-18
  in kB      45.51711    41.22447    43.50522     0.00000     0.00000     0.00000
  largest force 83.8 meV/Å
point 22
DAV:  16    -0.288105470240E+03   -0.27631E-06   -0.39777E-06  1656   0.196E-02
   1 F= -.28810547E+03 E0= -.28810547E+03  d E =-.122410E-22
  in kB      45.91540    46.40386    45.34366     0.00000     0.00000     0.00000
  largest force 44.8 meV/Å
point 23
DAV:  10    -0.288104621371E+03    0.24454E-07   -0.38217E-06  1760   0.124E-02
   1 F= -.28810462E+03 E0= -.28810462E+03  d E =-.204072E-19
  in kB      44.95764    44.66257    44.38768     0.00000     0.00000     0.00000
  largest force 43.8 meV/Å
point 24
DAV:   9    -0.288102014525E+03   -0.37519E-06   -0.15502E-06  1424   0.101E-02
   1 F= -.28810201E+03 E0= -.28810201E+03  d E =-.348289E-20
  in kB      44.76375    45.21295    44.46196     0.00000     0.00000     0.00000
  largest force 24.6 meV/Å
point 25
DAV:   9    -0.288102202031E+03   -0.23019E-06   -0.85769E-06  2056   0.217E-02
   1 F= -.28810220E+03 E0= -.28810220E+03  d E =-.790195E-20
  in kB      44.49104    45.31392    44.01890     0.00000     0.00000     0.00000
  largest force 11.3 meV/Å
```

The last point's cell, positions and forces are:

```
  volume of cell :      388.50
      direct lattice vectors                 reciprocal lattice vectors
     3.627671974 -5.719594948  0.000000000     0.137829441 -0.087418778  0.000000000
     3.627671974  5.719594948  0.000000000     0.137829441  0.087418778 -0.000000000
     0.000000000  0.000000000  9.361976984    -0.000000000  0.000000000  0.106815046

 POSITION                                       TOTAL-FORCE (eV/Angst)
 -----------------------------------------------------------------------------------
      5.03977     -1.63566      2.38889        -0.005558      0.008487      0.002352
      5.03977      1.63566      6.97309        -0.005558     -0.008487     -0.002352
      2.21558      1.63566      7.06988         0.005558     -0.008487      0.002352
      2.21558     -1.63566      2.29210         0.005558      0.008487     -0.002352
      1.95121      2.86991      6.57556         0.005776      0.004206      0.002320
      1.95121     -2.86991      2.78642         0.005776     -0.004206     -0.002320
      1.59273     -0.57909      2.97594         0.006621     -0.008289     -0.003891
      2.79640      1.42658      8.27080        -0.002657      0.001366     -0.009732
      2.79640     -1.42658      1.09118        -0.002657     -0.001366      0.009732
      1.59273      0.57909      6.38603         0.006621      0.008289      0.003891
      5.66261      0.57909      7.65693        -0.006621      0.008289     -0.003891
      4.45895     -1.42658      3.58981         0.002657     -0.001366     -0.009732
      5.66261     -0.57909      1.70505        -0.006621     -0.008289      0.003891
      4.45895      1.42658      5.77217         0.002657      0.001366      0.009732
      5.30413     -2.86991      1.89457        -0.005776     -0.004206      0.002320
      5.30413      2.86991      7.46741        -0.005776      0.004206     -0.002320
      1.90639      0.00000      4.68099         0.003531      0.000000      0.000000
      2.79221      0.00000      0.00000        -0.002512     -0.000000      0.000000
      5.34896      0.00000      0.00000        -0.003531     -0.000000      0.000000
      4.46314      0.00000      4.68099         0.002512      0.000000      0.000000
      5.64983      1.14068      2.28186         0.004833      0.007495      0.004726
      5.64983     -1.14068      7.08012         0.004833     -0.007495     -0.004726
      1.60551     -1.14068      6.96284        -0.004833     -0.007495      0.004726
      1.60551      1.14068      2.39913        -0.004833      0.007495     -0.004726
      3.40490      3.36303      4.31733         0.001492      0.000635      0.009285
      3.85044     -3.36303      8.99832        -0.001492     -0.000635      0.009285
      3.85044      3.36303      0.36366        -0.001492      0.000635     -0.009285
      3.40490     -3.36303      5.04465         0.001492     -0.000635     -0.009285
 -----------------------------------------------------------------------------------
    total drift:                                0.000000     -0.000000     -0.000000
```

The levels, in eV, are:

```
on the mesh  k = 0.0000 0.0000 0.0000  highest filled 3.0644  lowest empty 5.2624
at an edge   k = 0.0000 0.0000 0.0000  highest filled 3.0643  lowest empty 5.2623
```

The gap is 5.2623 − 3.0644 = 2.1979 eV.

At a target of 7.00 GPa the points were:

```
point 1
DAV:  17    -0.287517854272E+03    0.28318E-06   -0.14914E-06  1352   0.135E-02
   1 F= -.28751785E+03 E0= -.28751785E+03  d E =-.144976E-17
  in kB      51.12470    51.08306    38.09864     0.00000     0.00000     0.00000
  largest force 574.4 meV/Å
point 2
DAV:  25    -0.287543079260E+03    0.12382E-05   -0.13053E-06  1200   0.108E-02
   1 F= -.28754308E+03 E0= -.28754308E+03  d E =-.536710E-27
  in kB      67.34853    62.96416    55.22872     0.00000     0.00000     0.00000
  largest force 307.1 meV/Å
point 3
DAV:  15    -0.287449080046E+03   -0.37908E-06   -0.51535E-06  1688   0.132E-02
   1 F= -.28744908E+03 E0= -.28744908E+03  d E =-.107688E-29
  in kB      68.69195    67.68331    69.60313     0.00000     0.00000     0.00000
  largest force 81.1 meV/Å
point 4
DAV:  17    -0.287489032913E+03    0.71327E-06   -0.19573E-06  1344   0.993E-03
   1 F= -.28748903E+03 E0= -.28748903E+03  d E =-.514989E-20
  in kB      64.37740    62.31979    62.21392     0.00000     0.00000     0.00000
  largest force 120.4 meV/Å
point 5
DAV:  14    -0.287517930650E+03    0.51702E-06   -0.61695E-06  1776   0.137E-02
   1 F= -.28751793E+03 E0= -.28751793E+03  d E =-.490533E-18
  in kB      64.43884    64.34788    63.69733     0.00000     0.00000     0.00000
  largest force 26.5 meV/Å
point 6
DAV:  11    -0.287492900855E+03    0.51882E-06   -0.73520E-06  2160   0.186E-02
   1 F= -.28749290E+03 E0= -.28749290E+03  d E =-.274674E-18
  in kB      64.61599    64.93414    64.12855     0.00000     0.00000     0.00000
  largest force 10.0 meV/Å
point 7
DAV:  13    -0.287483858077E+03    0.11024E-05   -0.68860E-06  2024   0.147E-02
   1 F= -.28748386E+03 E0= -.28748386E+03  d E =-.857619E-18
  in kB      64.98925    65.70979    64.68083     0.00000     0.00000     0.00000
  largest force 11.3 meV/Å
point 8
DAV:  17    -0.287347649253E+03   -0.21049E-06   -0.49288E-06  1784   0.163E-02
   1 F= -.28734765E+03 E0= -.28734765E+03  d E =-.114939E-13
  in kB      67.50710    66.11294    66.57440     0.00000     0.00000     0.00000
  largest force 164.3 meV/Å
point 9
DAV:  20    -0.287479869387E+03    0.17477E-06   -0.11300E-05  2440   0.265E-02
   1 F= -.28747987E+03 E0= -.28747987E+03  d E =-.127270E-16
  in kB      65.19430    66.92838    65.36738     0.00000     0.00000     0.00000
  largest force 25.3 meV/Å
point 10
DAV:  13    -0.287488024778E+03   -0.91603E-06   -0.30335E-06  1488   0.873E-03
   1 F= -.28748802E+03 E0= -.28748802E+03  d E =-.257290E-17
  in kB      64.28524    65.16254    64.17069     0.00000     0.00000     0.00000
  largest force 7.8 meV/Å
```

The last point's cell, positions and forces are:

```
  volume of cell :      373.75
      direct lattice vectors                 reciprocal lattice vectors
     3.559375356 -5.742740421  0.000000000     0.140474086 -0.087066446  0.000000000
     3.559375356  5.742740421  0.000000000     0.140474086  0.087066446 -0.000000000
     0.000000000  0.000000000  9.142289279    -0.000000000  0.000000000  0.109381794

 POSITION                                       TOTAL-FORCE (eV/Angst)
 -----------------------------------------------------------------------------------
      5.08612     -1.57454      2.39794        -0.001820     -0.004634      0.001607
      5.08612      1.57454      6.74435        -0.001820      0.004634     -0.001607
      2.03263      1.57454      6.96908         0.001820      0.004634      0.001607
      2.03263     -1.57454      2.17321         0.001820     -0.004634     -0.001607
      5.10638     -3.01864      6.45317        -0.000272     -0.004974     -0.000007
      5.10638      3.01864      2.68912        -0.000272      0.004974      0.000007
      1.65690     -0.39678      2.82553         0.002963      0.003019      0.003740
      2.68795      1.50365      8.14894        -0.004606      0.006251     -0.000012
      2.68795     -1.50365      0.99335        -0.004606     -0.006251      0.000012
      1.65690      0.39678      6.31676         0.002963     -0.003019     -0.003740
      5.46185      0.39678      7.39667        -0.002963     -0.003019      0.003740
      4.43080     -1.50365      3.57780         0.004606     -0.006251     -0.000012
      5.46185     -0.39678      1.74562        -0.002963      0.003019     -0.003740
      4.43080      1.50365      5.56449         0.004606      0.006251      0.000012
      2.01237      3.01864      1.88203         0.000272      0.004974     -0.000007
      2.01237     -3.01864      7.26026         0.000272     -0.004974      0.000007
      1.96528     -0.00000      4.57114        -0.003810     -0.000000      0.000000
      2.75666      0.00000      0.00000         0.001450     -0.000000      0.000000
      5.15347      0.00000      0.00000         0.003810     -0.000000      0.000000
      4.36209     -0.00000      4.57114        -0.001450     -0.000000      0.000000
      4.94448      1.28726      2.23157         0.003739     -0.005188      0.000892
      4.94448     -1.28726      6.91072         0.003739      0.005188     -0.000892
      2.17427     -1.28726      6.80271        -0.003739      0.005188      0.000892
      2.17427      1.28726      2.33958        -0.003739     -0.005188     -0.000892
      3.37380      3.67668      4.60367         0.001748      0.000933      0.004766
      3.74495     -3.67668      0.03253        -0.001748     -0.000933      0.004766
      3.74495      3.67668      9.10976        -0.001748      0.000933     -0.004766
      3.37380     -3.67668      4.53862         0.001748     -0.000933     -0.004766
 -----------------------------------------------------------------------------------
    total drift:                               -0.000000     -0.000002     -0.000000
```

The levels, in eV, are:

```
on the mesh  k = 0.0000 0.0000 0.0000  highest filled 3.2484  lowest empty 5.5192
at an edge   k = 0.0000 0.0000 0.0000  highest filled 3.2482  lowest empty 5.5190
```

The gap is 5.5190 − 3.2484 = 2.2706 eV.

Together, the points are:

| pressure (GPa) | volume (Å³/atom) | energy (meV/atom) | a, b, c (Å) | space group | gap (eV) | B–O (Å) | Cu–O (Å) | Rb–O (Å) |
| --- | --- | --- | --- | --- | --- | --- | --- | --- |
| -1.014 | 16.663 | 2.21 | 8.2425, 11.3313, 9.9908 | C2221 | 1.811 | 1.3768 | 1.8186 | 2.8256 |
| 0.000 | 16.026 | 0.00 | 7.9682, 11.3272, 9.9435 | C2221 | 1.852 | 1.3746 | 1.8163 | 2.7894 |
| 1.035 | 15.389 | 1.96 | 7.6915, 11.2033, 10.0009 | C2221 | 1.856 | 1.3733 | 1.8190 | 2.7567 |
| 3.026 | 14.708 | 10.26 | 7.4182, 11.1961, 9.9171 | C2221 | 1.922 | 1.3698 | 1.8159 | 2.7194 |
| 4.974 | 13.875 | 29.27 | 7.2553, 11.4392, 9.3620 | C2221 | 2.198 | 1.3700 | 1.8053 | 2.7279 |
| 6.987 | 13.348 | 51.20 | 7.1188, 11.4855, 9.1423 | C2221 | 2.271 | 1.3665 | 1.8114 | 2.6990 |

By 3.03 GPa the crystal's lengths have changed by -2.82% on average, and its mean bond lengths by -0.34% for B–O, -0.02% for Cu–O and -2.51% for Rb–O. The columns of bonds follow the same pairs of atoms at every pressure, those that at rest are within 1.2 times an atom's nearest distance and under 1 Å longer than the sum of the covalent radii, or else under 1.1 times that sum, counting only a cation's distances to anions.

The Birch–Murnaghan equation of third order is P = (3K/2)(x⁷ − x⁵)[1 + (3/4)(K′ − 4)(x² − 1)], with x = (V₀/V)^(1/3). With V₀ held at 16.026 Å³/atom, a fit to 4 points gives K = 26.8 ± 3.8 GPa and K′ = 6.05 ± 3.87, where the error bars are the standard errors of the fit. It returns the pressures -0.926 0.000 1.227 2.973 GPa, and misses none by more than 0.192. A single crystal under pressure has the same stress everywhere, so K should equal Reuss's bound from the elastic tensor, which is 26.4 GPa.

The parabola through the three points nearest to zero pressure gives the gap a slope of +22.2 ± 1.9 meV/GPa. Against the logarithm of the volume the slope, which is the gap's deformation potential, is -0.58 ± 0.08 eV. The error bar is the largest change as further points join the fit.

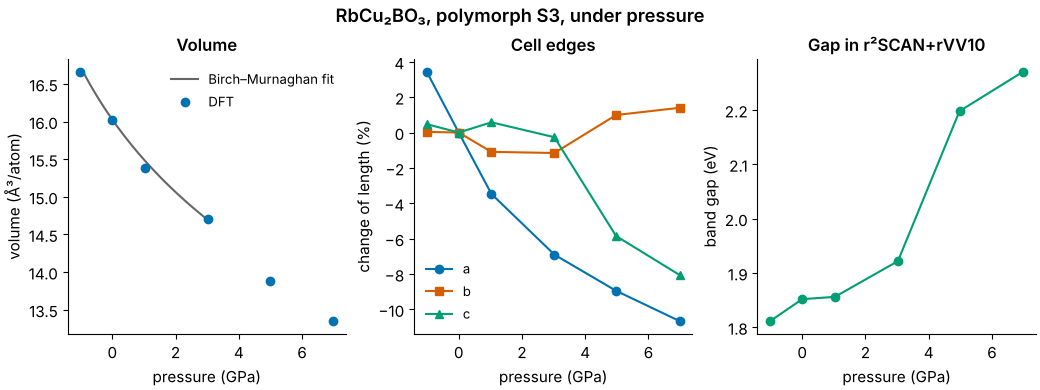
The volume of polymorph S3 against pressure (left), and the change in its cell's edges (middle) and its gap in DFT (right). That is the conventional C2221 cell of these runs, whose a, b and c at rest are 7.97, 11.33 and 9.94 Å. At 6.99 GPa the volume is 16.7% smaller than at rest.

### As a strained film

The (0 0 1) planes are the lattice's most widely spaced, with the normal (0.00, 0.00, 1.00), and are the one orientation tried for a film. That plane is stretched or squeezed equally in all directions, as a substrate would hold it, with a positive misfit for a stretch, while the atoms, the thickness and the tilt of the cell's third axis relax. The cell is bulk crystal, with no surface or interface.

At a misfit of -3.0% the points were:

```
point 1
DAV:  18    -0.288780076054E+03    0.46965E-06   -0.22283E-06  1528   0.120E-02
   1 F= -.28878008E+03 E0= -.28878008E+03  d E =-.194316E-18
  in kB       1.89324     8.28374    -6.56665     0.00000     0.00000     0.00000
  largest force 125.8 meV/Å
point 2
DAV:  26    -0.288808179286E+03    0.34350E-07   -0.49591E-06  1776   0.114E-02
   1 F= -.28880818E+03 E0= -.28880818E+03  d E =-.316160E-22
  in kB       3.68678    16.28158   -11.30055     0.00000     0.00000     0.00000
  largest force 125.5 meV/Å
point 3
DAV:  12    -0.288813073596E+03   -0.44827E-06   -0.98961E-06  2336   0.363E-02
   1 F= -.28881307E+03 E0= -.28881307E+03  d E =-.110426E-26
  in kB       4.12553    18.71151    -3.78392     0.00000     0.00000     0.00000
  largest force 42.6 meV/Å
point 4
DAV:  12    -0.288813627054E+03   -0.26335E-06   -0.27309E-06  1416   0.137E-02
   1 F= -.28881363E+03 E0= -.28881363E+03  d E =-.143855E-25
  in kB       3.82838    17.79818    -4.98243     0.00000     0.00000     0.00000
  largest force 7.9 meV/Å
```

The last point's cell, positions and forces are:

```
  volume of cell :      432.95
      direct lattice vectors                 reciprocal lattice vectors
     3.864577000 -5.493669000  0.000000000     0.129380266 -0.091013856  0.000000000
     3.864577000  5.493669000  0.000000000     0.129380266  0.091013856 -0.000000000
     0.000000000  0.000000000 10.196239108    -0.000000000  0.000000000  0.098075378

 POSITION                                       TOTAL-FORCE (eV/Angst)
 -----------------------------------------------------------------------------------
      5.60072     -1.32369      2.53616        -0.001012     -0.001496     -0.000022
      5.60072      1.32369      7.66008        -0.001012      0.001496      0.000022
      2.12844      1.32369      7.63428         0.001012      0.001496     -0.000022
      2.12844     -1.32369      2.56196         0.001012     -0.001496      0.000022
      1.77018      2.41550      6.90318        -0.001896      0.002837     -0.002857
      1.77018     -2.41550      3.29306        -0.001896     -0.002837      0.002857
      2.46386     -0.17722      3.29453         0.002156     -0.000760     -0.007605
      2.17424      1.33087      8.99035         0.001342     -0.001408      0.001630
      2.17424     -1.33087      1.20589         0.001342      0.001408     -0.001630
      2.46386      0.17722      6.90171         0.002156      0.000760      0.007605
      5.26529      0.17722      8.39265        -0.002156      0.000760     -0.007605
      5.55491     -1.33087      3.89223        -0.001342      0.001408      0.001630
      5.26529     -0.17722      1.80359        -0.002156     -0.000760      0.007605
      5.55491      1.33087      6.30401        -0.001342     -0.001408     -0.001630
      5.95898     -2.41550      1.80506         0.001896     -0.002837     -0.002857
      5.95898      2.41550      8.39118         0.001896      0.002837      0.002857
      2.67101     -0.00000      5.09812        -0.002725      0.000000     -0.000000
      2.43647      0.00000      0.00000         0.004673     -0.000000     -0.000000
      5.05814      0.00000      0.00000         0.002725      0.000000     -0.000000
      5.29269     -0.00000      5.09812        -0.004673     -0.000000     -0.000000
      5.21236      1.46636      2.59865         0.002410      0.000955     -0.000759
      5.21236     -1.46636      7.59758         0.002410     -0.000955      0.000759
      2.51680     -1.46636      7.69677        -0.002410     -0.000955     -0.000759
      2.51680      1.46636      2.49947        -0.002410      0.000955      0.000759
      3.93357      3.38057      5.39555         0.000976     -0.000345     -0.000671
      3.79558     -3.38057      0.29743        -0.000976      0.000345     -0.000671
      3.79558      3.38057      9.89881        -0.000976     -0.000345      0.000671
      3.93357     -3.38057      4.80069         0.000976      0.000345      0.000671
 -----------------------------------------------------------------------------------
    total drift:                                0.000000      0.000001      0.000000
```

The levels, in eV, are:

```
on the mesh  k = 0.0000 0.0000 0.0000  highest filled 2.4686  lowest empty 4.3134
at an edge   k = 0.0000 0.0000 0.0000  highest filled 2.4685  lowest empty 4.3134
```

The gap is 4.3134 − 2.4686 = 1.8448 eV.

At a misfit of -1.5% the points were:

```
point 1
DAV:  17    -0.288878873831E+03    0.10771E-06   -0.84377E-06  1944   0.320E-02
   1 F= -.28887887E+03 E0= -.28887887E+03  d E =-.844208E-29
  in kB      -4.54227    -4.52249    -6.18460     0.00000     0.00000     0.00000
  largest force 97.4 meV/Å
point 2
DAV:  22    -0.288889490409E+03    0.78617E-06   -0.24374E-06  1248   0.887E-03
   1 F= -.28888949E+03 E0= -.28888949E+03  d E =-.101057E-23
  in kB       0.37917     5.97098    -7.77284     0.00000     0.00000     0.00000
  largest force 97.2 meV/Å
point 3
DAV:  16    -0.288901552510E+03   -0.34481E-06   -0.57956E-06  1960   0.162E-02
   1 F= -.28890155E+03 E0= -.28890155E+03  d E =-.136099E-24
  in kB      -2.35333     3.27744    -4.40205     0.00000     0.00000     0.00000
  largest force 17.4 meV/Å
point 4
DAV:   8    -0.288901694457E+03   -0.48229E-06   -0.52893E-06  1824   0.221E-02
   1 F= -.28890169E+03 E0= -.28890169E+03  d E =-.155659E-24
  in kB      -2.19531     2.97882    -4.76549     0.00000     0.00000     0.00000
  largest force 3.2 meV/Å
```

The last point's cell, positions and forces are:

```
  volume of cell :      441.05
      direct lattice vectors                 reciprocal lattice vectors
     3.924338500 -5.578622700  0.000000000     0.127410008 -0.089627857  0.000000000
     3.924338500  5.578622700  0.000000000     0.127410008  0.089627857 -0.000000000
     0.000000000  0.000000000 10.073165568    -0.000000000  0.000000000  0.099273659

 POSITION                                       TOTAL-FORCE (eV/Angst)
 -----------------------------------------------------------------------------------
      5.65001     -1.39813      2.54083        -0.000298      0.000766     -0.001008
      5.65001      1.39813      7.53233        -0.000298     -0.000766      0.001008
      2.19867      1.39813      7.57741         0.000298     -0.000766     -0.001008
      2.19867     -1.39813      2.49575         0.000298      0.000766      0.001008
      1.83978      2.50930      6.87364        -0.001120      0.002045     -0.000947
      1.83978     -2.50930      3.19953        -0.001120     -0.002045      0.000947
      2.47405     -0.24051      3.24016         0.000290     -0.000391     -0.001333
      2.28954      1.38713      8.93038         0.001840      0.001068      0.002455
      2.28954     -1.38713      1.14278         0.001840     -0.001068     -0.002455
      2.47405      0.24051      6.83301         0.000290      0.000391      0.001333
      5.37462      0.24051      8.27674        -0.000290      0.000391     -0.001333
      5.55914     -1.38713      3.89380        -0.001840     -0.001068      0.002455
      5.37462     -0.24051      1.79643        -0.000290     -0.000391      0.001333
      5.55914      1.38713      6.17937        -0.001840      0.001068     -0.002455
      6.00890     -2.50930      1.83706         0.001120     -0.002045     -0.000947
      6.00890      2.50930      8.23611         0.001120      0.002045      0.000947
      2.66612     -0.00000      5.03658         0.000744     -0.000000     -0.000000
      2.52602     -0.00000      0.00000        -0.002456      0.000000     -0.000000
      5.18256     -0.00000      0.00000        -0.000744     -0.000000     -0.000000
      5.32266     -0.00000      5.03658         0.002456     -0.000000     -0.000000
      5.35827      1.43121      2.54540         0.000908      0.001445     -0.001862
      5.35827     -1.43121      7.52777         0.000908     -0.001445      0.001862
      2.49040     -1.43121      7.58198        -0.000908     -0.001445     -0.001862
      2.49040      1.43121      2.49118        -0.000908      0.001445      0.001862
      3.96188      3.42108      5.24012        -0.001663     -0.001176     -0.001890
      3.88680     -3.42108      0.20354         0.001663      0.001176     -0.001890
      3.88680      3.42108      9.86962         0.001663     -0.001176      0.001890
      3.96188     -3.42108      4.83304        -0.001663      0.001176      0.001890
 -----------------------------------------------------------------------------------
    total drift:                                0.000000     -0.000001     -0.000000
```

The levels, in eV, are:

```
on the mesh  k = 0.0000 0.0000 0.0000  highest filled 2.3267  lowest empty 4.1590
at an edge   k = 0.0000 0.0000 0.0000  highest filled 2.3267  lowest empty 4.1590
```

The gap is 4.1590 − 2.3267 = 1.8323 eV.

At a misfit of +1.5% the points were:

```
point 1
DAV:  15    -0.288803988101E+03    0.35338E-06   -0.12306E-05  2344   0.247E-02
   1 F= -.28880399E+03 E0= -.28880399E+03  d E =-.686120E-14
  in kB     -13.58164   -48.77972   -20.00277     0.00000     0.00000     0.00000
  largest force 365.2 meV/Å
point 2
DAV:  16    -0.288876621937E+03    0.94757E-06   -0.17965E-06  1352   0.129E-02
   1 F= -.28887662E+03 E0= -.28887662E+03  d E =-.473152E-20
  in kB      -9.84647   -21.95528    -8.83638     0.00000     0.00000     0.00000
  largest force 133.5 meV/Å
point 3
DAV:  15    -0.288878416653E+03   -0.44169E-07   -0.95374E-06  2632   0.143E-02
   1 F= -.28887842E+03 E0= -.28887842E+03  d E =-.752882E-14
  in kB      -9.09437   -18.05124    -1.90004     0.00000     0.00000     0.00000
  largest force 84.8 meV/Å
point 4
DAV:  13    -0.288883348811E+03   -0.16831E-06   -0.75465E-06  2080   0.155E-02
   1 F= -.28888335E+03 E0= -.28888335E+03  d E =-.861315E-17
  in kB      -9.18237   -17.91171    -4.50452     0.00000     0.00000     0.00000
  largest force 15.9 meV/Å
point 5
DAV:  10    -0.288883688621E+03    0.11448E-05   -0.43907E-06  1784   0.166E-02
   1 F= -.28888369E+03 E0= -.28888369E+03  d E =-.555659E-16
  in kB      -9.71223   -18.32308    -6.14635     0.00000     0.00000     0.00000
  largest force 31.7 meV/Å
point 6
DAV:  15    -0.288876966773E+03    0.90917E-06   -0.32008E-06  1536   0.185E-02
   1 F= -.28887697E+03 E0= -.28887697E+03  d E =-.891160E-16
  in kB      -9.70907   -16.69666    -9.45185     0.00000     0.00000     0.00000
  largest force 158.9 meV/Å
point 7
DAV:  19    -0.288883666742E+03    0.64869E-06   -0.14772E-06  1272   0.677E-03
   1 F= -.28888367E+03 E0= -.28888367E+03  d E =-.136602E-13
  in kB      -9.47670   -17.13457    -5.25878     0.00000     0.00000     0.00000
  largest force 15.8 meV/Å
point 8
DAV:   7    -0.288883739827E+03    0.47764E-06   -0.13411E-05  2740   0.284E-02
   1 F= -.28888374E+03 E0= -.28888374E+03  d E =-.331665E-13
  in kB      -9.52279   -17.08567    -5.27284     0.00000     0.00000     0.00000
  largest force 8.2 meV/Å
point 9
DAV:   9    -0.288883762499E+03    0.37526E-07   -0.15822E-06  1344   0.105E-02
   1 F= -.28888376E+03 E0= -.28888376E+03  d E =-.101048E-12
  in kB      -9.33980   -16.91780    -4.77755     0.00000     0.00000     0.00000
  largest force 9.8 meV/Å
```

The last point's cell, positions and forces are:

```
  volume of cell :      454.70
      direct lattice vectors                 reciprocal lattice vectors
     4.043861500 -5.748529900  0.000000000     0.123644195 -0.086978760  0.000000000
     4.043861500  5.748529900  0.000000000     0.123644195  0.086978760 -0.000000000
     0.000000000  0.000000000  9.780095216    -0.000000000  0.000000000  0.102248493

 POSITION                                       TOTAL-FORCE (eV/Angst)
 -----------------------------------------------------------------------------------
      5.71635     -1.53683      2.53488        -0.001947      0.008897      0.001228
      5.71635      1.53683      7.24521        -0.001947     -0.008897     -0.001228
      2.37137      1.53683      7.42493         0.001947     -0.008897      0.001228
      2.37137     -1.53683      2.35516         0.001947      0.008897     -0.001228
      2.04199      2.69424      6.78049        -0.003915      0.003118     -0.006253
      2.04199     -2.69424      2.99960        -0.003915     -0.003118      0.006253
      2.34659     -0.35178      3.11507         0.000632     -0.008503     -0.004855
      2.64133      1.48401      8.75123        -0.000092     -0.001881     -0.003887
      2.64133     -1.48401      1.02886        -0.000092      0.001881      0.003887
      2.34659      0.35178      6.66502         0.000632      0.008503      0.004855
      5.74113      0.35178      8.00512        -0.000632      0.008503     -0.004855
      5.44640     -1.48401      3.86118         0.000092      0.001881     -0.003887
      5.74113     -0.35178      1.77498        -0.000632     -0.008503      0.004855
      5.44640      1.48401      5.91891         0.000092     -0.001881      0.003887
      6.04573     -2.69424      1.89045         0.003915     -0.003118     -0.006253
      6.04573      2.69424      7.88965         0.003915      0.003118      0.006253
      2.53904     -0.00000      4.89005         0.001495     -0.000000     -0.000000
      2.79186      0.00000      0.00000         0.001197     -0.000000     -0.000000
      5.54868     -0.00000      0.00000        -0.001495     -0.000000     -0.000000
      5.29586     -0.00000      4.89005        -0.001197     -0.000000     -0.000000
      5.83101      1.35823      2.42399        -0.000400     -0.002670     -0.000380
      5.83101     -1.35823      7.35611        -0.000400      0.002670      0.000380
      2.25672     -1.35823      7.31404         0.000400      0.002670     -0.000380
      2.25672      1.35823      2.46606         0.000400     -0.002670      0.000380
      3.96083      3.46843      4.78889         0.003579     -0.001676     -0.000614
      4.12689     -3.46843      9.67893        -0.003579      0.001676     -0.000614
      4.12689      3.46843      0.10116        -0.003579     -0.001676      0.000614
      3.96083     -3.46843      4.99121         0.003579      0.001676      0.000614
 -----------------------------------------------------------------------------------
    total drift:                                0.000000     -0.000010     -0.000000
```

The levels, in eV, are:

```
on the mesh  k = 0.0000 0.0000 0.0000  highest filled 2.0930  lowest empty 3.9453
at an edge   k = 0.0000 0.0000 0.0000  highest filled 2.0930  lowest empty 3.9453
```

The gap is 3.9453 − 2.0930 = 1.8523 eV.

At a misfit of +3.0% the points were:

```
point 1
DAV:  17    -0.288471578477E+03    0.83051E-07   -0.88341E-06  2000   0.187E-02
   1 F= -.28847158E+03 E0= -.28847158E+03  d E =-.159079E-18
  in kB     -20.84670   -86.98495   -32.64042     0.00000     0.00000     0.00000
  largest force 698.1 meV/Å
point 2
DAV:  14    -0.288667907890E+03   -0.65033E-07   -0.86540E-06  2216   0.172E-02
   1 F= -.28866791E+03 E0= -.28866791E+03  d E =-.642573E-18
  in kB     -17.79281   -58.36571   -12.48605     0.00000     0.00000     0.00000
  largest force 71.4 meV/Å
point 3
DAV:  17    -0.288741035615E+03   -0.11789E-06   -0.49366E-06  1864   0.127E-02
   1 F= -.28874104E+03 E0= -.28874104E+03  d E =-.138086E-12
  in kB     -13.08529   -41.78973   -12.05328     0.00000     0.00000     0.00000
  largest force 306.1 meV/Å
point 4
DAV:  16    -0.288752271287E+03    0.61674E-06   -0.15317E-06  1344   0.122E-02
   1 F= -.28875227E+03 E0= -.28875227E+03  d E =-.396515E-20
  in kB     -13.03625   -35.87321    -1.60860     0.00000     0.00000     0.00000
  largest force 146.7 meV/Å
point 5
DAV:  14    -0.288763758855E+03   -0.89507E-06   -0.67201E-06  2280   0.159E-02
   1 F= -.28876376E+03 E0= -.28876376E+03  d E =-.175122E-18
  in kB     -13.56531   -36.64885    -6.08098     0.00000     0.00000     0.00000
  largest force 85.8 meV/Å
point 6
DAV:  14    -0.288766891288E+03   -0.25178E-06   -0.13106E-06  1336   0.957E-03
   1 F= -.28876689E+03 E0= -.28876689E+03  d E =-.644524E-19
  in kB     -14.15251   -36.36247    -8.64320     0.00000     0.00000     0.00000
  largest force 160.2 meV/Å
point 7
DAV:  12    -0.288768668915E+03   -0.49295E-07   -0.33419E-06  1512   0.103E-02
   1 F= -.28876867E+03 E0= -.28876867E+03  d E =-.125359E-17
  in kB     -14.48636   -35.01250    -5.77666     0.00000     0.00000     0.00000
  largest force 68.4 meV/Å
point 8
DAV:  10    -0.288769807217E+03    0.81724E-06   -0.35793E-06  1688   0.286E-02
   1 F= -.28876981E+03 E0= -.28876981E+03  d E =-.114684E-18
  in kB     -14.04373   -33.70003    -4.67535     0.00000     0.00000     0.00000
  largest force 14.9 meV/Å
point 9
DAV:  11    -0.288769846556E+03   -0.21432E-06   -0.32270E-06  1648   0.190E-02
   1 F= -.28876985E+03 E0= -.28876985E+03  d E =-.604420E-20
  in kB     -14.79685   -33.26734    -5.92229     0.00000     0.00000     0.00000
  largest force 63.1 meV/Å
point 10
DAV:  18    -0.288766174667E+03   -0.23802E-06   -0.27186E-06  1472   0.104E-02
   1 F= -.28876617E+03 E0= -.28876617E+03  d E =-.466956E-23
  in kB     -14.51922   -30.83893    -6.29932     0.00000     0.00000     0.00000
  largest force 135.5 meV/Å
point 11
DAV:  15    -0.288770560554E+03    0.90066E-06   -0.39137E-06  1680   0.166E-02
   1 F= -.28877056E+03 E0= -.28877056E+03  d E =-.425403E-21
  in kB     -14.16524   -31.66839    -4.50613     0.00000     0.00000     0.00000
  largest force 24.6 meV/Å
point 12
DAV:   8    -0.288770775064E+03   -0.12562E-05   -0.88783E-06  2400   0.257E-02
   1 F= -.28877078E+03 E0= -.28877078E+03  d E =-.424668E-22
  in kB     -14.20666   -31.75654    -4.58506     0.00000     0.00000     0.00000
  largest force 15.7 meV/Å
```

The last point's cell, positions and forces are:

```
  volume of cell :      458.34
      direct lattice vectors                 reciprocal lattice vectors
     4.103623000 -5.833483600  0.000000000     0.121843551 -0.085712078  0.000000000
     4.103623000  5.833483600  0.000000000     0.121843551  0.085712078 -0.000000000
     0.000000000  0.000000000  9.573245622    -0.000000000  0.000000000  0.104457782

 POSITION                                       TOTAL-FORCE (eV/Angst)
 -----------------------------------------------------------------------------------
      5.78905     -1.58758      2.50727         0.003298      0.007286     -0.011712
      5.78905      1.58758      7.06597         0.003298     -0.007286      0.011712
      2.41819      1.58758      7.29389        -0.003298     -0.007286     -0.011712
      2.41819     -1.58758      2.27935        -0.003298      0.007286      0.011712
      2.06500      2.76200      6.68940         0.002585      0.000695     -0.008508
      2.06500     -2.76200      2.88385         0.002585     -0.000695      0.008508
      2.23112     -0.40064      3.02258        -0.002685     -0.015439      0.001300
      2.82216      1.51395      8.58341         0.001968     -0.002439      0.011853
      2.82216     -1.51395      0.98984         0.001968      0.002439     -0.011853
      2.23112      0.40064      6.55066        -0.002685      0.015439     -0.001300
      5.97613      0.40064      7.80920         0.002685      0.015439      0.001300
      5.38509     -1.51395      3.79679        -0.001968      0.002439      0.011853
      5.97613     -0.40064      1.76404         0.002685     -0.015439     -0.001300
      5.38509      1.51395      5.77646        -0.001968     -0.002439     -0.011853
      6.14224     -2.76200      1.90278        -0.002585     -0.000695     -0.008508
      6.14224      2.76200      7.67047        -0.002585      0.000695      0.008508
      2.44151     -0.00000      4.78662        -0.000797      0.000000      0.000000
      2.95195      0.00000      0.00000        -0.007359      0.000000      0.000000
      5.76574     -0.00000      0.00000         0.000797      0.000000      0.000000
      5.25529     -0.00000      4.78662         0.007359      0.000000      0.000000
      6.01081      1.34014      2.35923        -0.003722      0.004586      0.001685
      6.01081     -1.34014      7.21402        -0.003722     -0.004586     -0.001685
      2.19644     -1.34014      7.14585         0.003722     -0.004586      0.001685
      2.19644      1.34014      2.42739         0.003722      0.004586     -0.001685
      3.95363      3.50113      4.60581         0.002225     -0.000927     -0.000641
      4.25361     -3.50113      9.39243        -0.002225      0.000927     -0.000641
      4.25361      3.50113      0.18081        -0.002225     -0.000927      0.000641
      3.95363     -3.50113      4.96744         0.002225      0.000927      0.000641
 -----------------------------------------------------------------------------------
    total drift:                               -0.000000     -0.000004      0.000000
```

The levels, in eV, are:

```
on the mesh  k = 0.0000 0.0000 0.0000  highest filled 2.0104  lowest empty 3.8702
at an edge   k = 0.0000 0.0000 0.0000  highest filled 2.0104  lowest empty 3.8702
```

The gap is 3.8702 − 2.0104 = 1.8598 eV.

The stress that the unstrained cell keeps does work on any strain, which would favour one sign. So the strain energy is the energy less V₀ σ₀:ε, where ε is the whole strain of the relaxed cell. Together, the points are:

| misfit (%) | energy (meV/atom) | strain energy (meV/atom) | from the elastic tensor (meV/atom) | mean tension in the plane (GPa) | strain along the normal (%) | space group | gap (eV) |
| --- | --- | --- | --- | --- | --- | --- | --- |
| -3.0 | 3.86 | 3.69 | 3.48 | -1.523 | 2.54 | C2221 | 1.845 |
| -1.5 | 0.71 | 0.63 | 0.87 | -0.473 | 1.30 | C2221 | 1.832 |
| 0.0 | 0.00 | 0.00 | 0.00 | 0.000 | 0.00 | C2221 | 1.852 |
| 1.5 | 1.35 | 1.46 | 0.87 | 0.892 | -1.64 | C2221 | 1.852 |
| 3.0 | 5.39 | 5.63 | 3.48 | 1.881 | -3.72 | C2221 | 1.860 |

The elastic tensor gives this plane a biaxial modulus M of 38.6 GPa, an energy of M e² per volume, and a strain along the normal of -1.02 e. The strain energies depart from that as the response stops being linear.

A strain can split a band edge or change which band it is, so the gap's slope is given for each side, from the unstrained point and the nearest other. For each 1% by which the misfit rises it is +13 ± 11 meV when squeezed and 0 ± 2 meV when stretched. The error bar is the change when the further point is used instead.

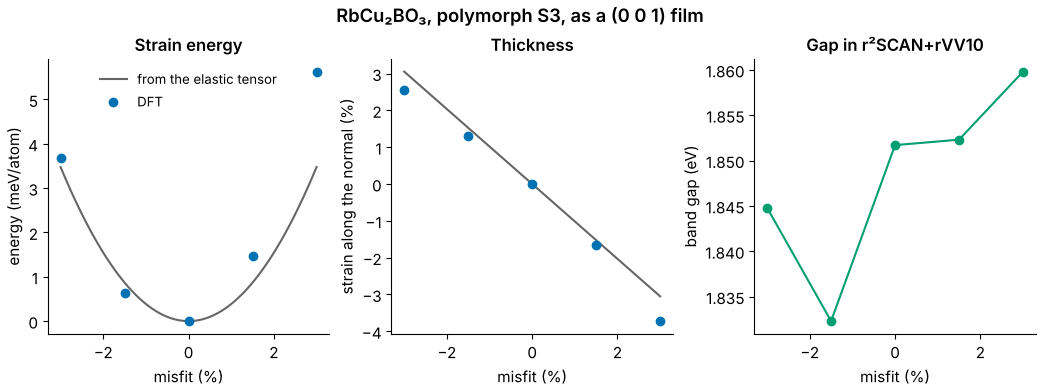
The strain energy of polymorph S3 when its (0 0 1) plane is stretched or squeezed equally in all directions (left), and its strain along the normal (middle) and its gap in DFT (right). The grey lines are what the elastic tensor predicts.

Between 3.03 and 4.97 GPa an atom of Cu moves by 0.82 Å, so the structure has rearranged, and any fits, slopes and changes of lengths use only the points before that.

The crystal follows the Birch–Murnaghan form poorly (K′ is 6.0, and the worst point is 0.19 GPa off), so the fitted values only summarise the points.

### How far to trust it

The error bars are those of the fits, and leave out the functional's error and the effect of temperature. These runs follow this polymorph alone, in its own cell and symmetry, so they would miss most transitions. These gaps are those of r²SCAN+rVV10, which are usually too small, so their changes mean more than their sizes.

The gap's error bars under pressure are too small, as a fourth point hardly moves a fitted parabola's slope at rest. Spanning that of a cubic through four points as well gives ±7 meV/GPa on the slope (32% of it) and ±0.35 eV on the deformation potential (60% of it).

## Ideal strength of RbCu2BO3, polymorph S3

The ideal strength is the highest stress that a perfect crystal bears before it gives way. A real one fails at its flaws far sooner, but the ideal strength sets the limit, and shows which bonds go first and whether shear or tension is the easier way to fail.

The settings and the unstrained structure are those of the elastic constants: VASP with plane waves up to 600 eV and r²SCAN+rVV10, in a cell of 28 atoms with a 3×3×2 k-mesh. There is no spin polarisation or spin–orbit coupling. A load is applied in steps, each to the last one's relaxed cell. One strain is imposed, and the other five and the atoms relax until those stresses match the unstrained cell's, to forces under 10 meV/Å, or 20 after eight points. A relaxation starts from a guess in the open learned potential PET-OMat, where that stays near the start. That guess could break a bond too soon, so where the stress falls by over 3% straight after its highest, the step is done again without it. A load ends once its stress has fallen by about 2% from its highest, or after twelve steps, or at a step that doesn't settle. So only the first peak is found, which may be a slip or a change of structure rather than a fracture. The first pull is across the most widely spaced planes. The shear slides the most widely spaced planes along their shortest repeat, in one sense only. The cell keeps whatever symmetry the load leaves it, so a weaker way of failing that breaks that symmetry, or needs a larger cell, would be missed. The numbers of k-points and of points in the Fourier grids stay as they were, so along a stretch the k-mesh gets finer and the grids coarser.

For each point the listings have VASP's last cycle, its energy in eV and its stress, and then the largest force. The stress is in kbar, in the order xx, yy, zz, xy, yz, zx, and is positive in compression. In the tables it is multiplied by −0.1 and resolved on the load. It is the true stress, and the strain is the engineering one. Normal stresses first have the finite basis's offset taken off, which is 0.429 GPa, with tension positive, times the unstrained volume over the cell's own. The unstrained cell keeps a stress of 0.026 -0.032 0.059 0.000 0.000 0.000 GPa, with tension positive and in the order xx, yy, zz, yz, xz, xy. Indices are the conventional cell's, and Cartesian directions refer to the frame that has x along a, y along b and z along c. The unstrained cell's last point was:

```
DAV:  14    -0.288921691377E+03   -0.67303E-09   -0.12659E-08  1092   0.582E-04
   1 F= -.28892169E+03 E0= -.28892169E+03  d E =-.219604E-12
  in kB      -4.55047    -3.97350    -4.88251     0.00000     0.00000     0.00000
```

Gaps are followed on the k-mesh alone, whose points are in the calculated cell's reciprocal vectors, so the true one may be smaller.

The levels, in eV, are:

```
on the mesh  k = 0.0000 0.0000 0.0000  highest filled 2.1980  lowest empty 4.0497
```

The gap is 4.0497 − 2.1980 = 1.8517 eV.

### The pull along [0 0 1]

In Cartesian axes the pull is along (0.00, 0.00, 1.00). Each step adds a strain of 3% to the last cell. Step 7, where the stress falls, started without a guess.

Step 1:

```
point 1
DAV:  17    -0.288817607515E+03   -0.12866E-05   -0.67478E-06  1992   0.157E-02
   1 F= -.28881761E+03 E0= -.28881761E+03  d E =-.116476E-21
  in kB      -5.93677    -2.68802   -16.11356     0.00000     0.00000     0.00000
  largest force 122.0 meV/Å
point 2
DAV:  21    -0.288860152173E+03   -0.10525E-06   -0.14387E-06  1288   0.110E-02
   1 F= -.28886015E+03 E0= -.28886015E+03  d E =-.583741E-19
  in kB      -3.54471    -7.95854   -24.26765     0.00000     0.00000     0.00000
  largest force 137.9 meV/Å
point 3
DAV:  17    -0.288866369272E+03    0.20424E-06   -0.13092E-06  1232   0.101E-02
   1 F= -.28886637E+03 E0= -.28886637E+03  d E =-.731504E-20
  in kB      -4.38620    -4.15733   -17.29929     0.00000     0.00000     0.00000
  largest force 31.6 meV/Å
point 4
DAV:  13    -0.288867020788E+03    0.54334E-06   -0.39002E-06  1684   0.229E-02
   1 F= -.28886702E+03 E0= -.28886702E+03  d E =-.166406E-18
  in kB      -4.20961    -3.57624   -18.01340     0.00000     0.00000     0.00000
  largest force 11.5 meV/Å
point 5
DAV:  12    -0.288867024894E+03   -0.20536E-06   -0.92321E-06  2740   0.197E-02
   1 F= -.28886702E+03 E0= -.28886702E+03  d E =-.524636E-18
  in kB      -4.19712    -3.73504   -18.44741     0.00000     0.00000     0.00000
  largest force 4.2 meV/Å
point 6
DAV:  16    -0.288864126808E+03    0.32601E-06   -0.82694E-06  2528   0.178E-02
   1 F= -.28886413E+03 E0= -.28886413E+03  d E =-.285761E-18
  in kB      -6.56788    -6.63124   -21.86678     0.00000     0.00000     0.00000
  largest force 27.2 meV/Å
point 7
DAV:  15    -0.288866994148E+03   -0.36616E-06   -0.20337E-06  1368   0.110E-02
   1 F= -.28886699E+03 E0= -.28886699E+03  d E =-.131420E-17
  in kB      -4.90789    -4.32592   -19.03871     0.00000     0.00000     0.00000
  largest force 3.4 meV/Å
```

The last point's cell, positions and forces are:

```
  volume of cell :      447.71
      direct lattice vectors                 reciprocal lattice vectors
     3.911219860 -5.588260545  0.000000000     0.127837355 -0.089473280  0.000000000
     3.911219860  5.588260545  0.000000000     0.127837355  0.089473280 -0.000000000
     0.000000000  0.000000000 10.241815900    -0.000000000  0.000000000  0.097638935

 POSITION                                       TOTAL-FORCE (eV/Angst)
 -----------------------------------------------------------------------------------
      5.63362     -1.37585      2.57304         0.000091      0.000393      0.000182
      5.63362      1.37585      7.66877         0.000091     -0.000393     -0.000182
      2.18882      1.37585      7.69395        -0.000091     -0.000393      0.000182
      2.18882     -1.37585      2.54787        -0.000091      0.000393     -0.000182
      1.84614      2.50365      7.00513         0.002303      0.000120      0.002460
      1.84614     -2.50365      3.23669         0.002303     -0.000120     -0.002460
      2.44832     -0.22405      3.31296        -0.000012      0.000219      0.001477
      2.27616      1.34704      9.04884         0.000152      0.000790     -0.001121
      2.27616     -1.34704      1.19297         0.000152     -0.000790      0.001121
      2.44832      0.22405      6.92885        -0.000012     -0.000219     -0.001477
      5.37412      0.22405      8.43387         0.000012     -0.000219      0.001477
      5.54628     -1.34704      3.92793        -0.000152     -0.000790     -0.001121
      5.37412     -0.22405      1.80794         0.000012      0.000219     -0.001477
      5.54628      1.34704      6.31388        -0.000152      0.000790      0.001121
      5.97630     -2.50365      1.88422        -0.002303     -0.000120      0.002460
      5.97630      2.50365      8.35759        -0.002303      0.000120     -0.002460
      2.63066     -0.00000      5.12091         0.000083     -0.000000      0.000000
      2.50324      0.00000      0.00000         0.000306     -0.000000      0.000000
      5.19178     -0.00000      0.00000        -0.000083     -0.000000      0.000000
      5.31920      0.00000      5.12091        -0.000306     -0.000000      0.000000
      5.37167      1.44798      2.56297        -0.001013      0.000250     -0.000130
      5.37167     -1.44798      7.67885        -0.001013     -0.000250      0.000130
      2.45077     -1.44798      7.68388         0.001013     -0.000250     -0.000130
      2.45077      1.44798      2.55794         0.001013      0.000250      0.000130
      3.93993      3.37480      5.30080        -0.001739     -0.000448     -0.002752
      3.88251     -3.37480      0.17990         0.001739      0.000448     -0.002752
      3.88251      3.37480     10.06192         0.001739     -0.000448      0.002752
      3.93993     -3.37480      4.94101        -0.001739      0.000448      0.002752
 -----------------------------------------------------------------------------------
    total drift:                               -0.000000     -0.000005      0.000000
```

The levels, in eV, are:

```
on the mesh  k = 0.0000 0.0000 0.0000  highest filled 2.1781  lowest empty 4.0425
```

The gap is 4.0425 − 2.1781 = 1.8644 eV.

Step 2:

```
point 1
DAV:  24    -0.288663276523E+03   -0.62937E-06   -0.13136E-06  1328   0.979E-03
   1 F= -.28866328E+03 E0= -.28866328E+03  d E =-.113044E-29
  in kB      -5.63271    -4.05891   -37.36093     0.00000     0.00000     0.00000
  largest force 39.3 meV/Å
point 2
DAV:  15    -0.288669156649E+03    0.10118E-05   -0.57274E-06  2056   0.183E-02
   1 F= -.28866916E+03 E0= -.28866916E+03  d E =-.399357E-15
  in kB      -4.50707    -4.42593   -39.41069     0.00000     0.00000     0.00000
  largest force 24.7 meV/Å
point 3
DAV:  12    -0.288669907967E+03   -0.43108E-06   -0.26134E-06  1360   0.203E-02
   1 F= -.28866991E+03 E0= -.28866991E+03  d E =-.189842E-14
  in kB      -4.62107    -4.02598   -38.46712     0.00000     0.00000     0.00000
  largest force 5.3 meV/Å
```

The last point's cell, positions and forces are:

```
  volume of cell :      447.66
      direct lattice vectors                 reciprocal lattice vectors
     3.825310607 -5.546692761  0.000000000     0.130708340 -0.090143807  0.000000000
     3.825310607  5.546692761  0.000000000     0.130708340  0.090143807 -0.000000000
     0.000000000  0.000000000 10.549070400    -0.000000000  0.000000000  0.094795083

 POSITION                                       TOTAL-FORCE (eV/Angst)
 -----------------------------------------------------------------------------------
      5.54309     -1.28864      2.61431        -0.000036      0.000021     -0.001288
      5.54309      1.28864      7.93476        -0.000036     -0.000021      0.001288
      2.10753      1.28864      7.88884         0.000036     -0.000021     -0.001288
      2.10753     -1.28864      2.66023         0.000036      0.000021      0.001288
      1.78581      2.42598      7.20408         0.000727      0.001495     -0.005000
      1.78581     -2.42598      3.34499         0.000727     -0.001495      0.005000
      2.38294     -0.15120      3.44686         0.000992      0.001006      0.002374
      2.16354      1.24628      9.24799         0.001756      0.000999      0.004898
      2.16354     -1.24628      1.30108         0.001756     -0.000999     -0.004898
      2.38294      0.15120      7.10221         0.000992     -0.001006     -0.002374
      5.26768      0.15120      8.72140        -0.000992     -0.001006      0.002374
      5.48708     -1.24628      3.97346        -0.001756     -0.000999      0.004898
      5.26768     -0.15120      1.82767        -0.000992      0.001006     -0.002374
      5.48708      1.24628      6.57561        -0.001756      0.000999     -0.004898
      5.86481     -2.42598      1.92955        -0.000727     -0.001495     -0.005000
      5.86481      2.42598      8.61952        -0.000727      0.001495      0.005000
      2.56862      0.00000      5.27454         0.002610     -0.000000      0.000000
      2.40131      0.00000      0.00000        -0.003724      0.000000      0.000000
      5.08200      0.00000      0.00000        -0.002610     -0.000000      0.000000
      5.24931      0.00000      5.27454         0.003724      0.000000      0.000000
      5.23329      1.50426      2.62068         0.002531     -0.001507      0.002578
      5.23329     -1.50426      7.92839         0.002531      0.001507     -0.002578
      2.41733     -1.50426      7.89522        -0.002531      0.001507      0.002578
      2.41733      1.50426      2.65385        -0.002531     -0.001507     -0.002578
      3.86890      3.30294      5.49704        -0.001530     -0.001103     -0.000741
      3.78172     -3.30294      0.22250         0.001530      0.001103     -0.000741
      3.78172      3.30294     10.32657         0.001530     -0.001103      0.000741
      3.86890     -3.30294      5.05203        -0.001530      0.001103      0.000741
 -----------------------------------------------------------------------------------
    total drift:                               -0.000000     -0.000001     -0.000000
```

The levels, in eV, are:

```
on the mesh  k = 0.0000 0.0000 0.0000  highest filled 2.1346  lowest empty 4.0347
```

The gap is 4.0347 − 2.1346 = 1.9001 eV.

Step 3:

```
point 1
DAV:  18    -0.288290139046E+03    0.11111E-05   -0.65921E-06  1960   0.110E-02
   1 F= -.28829014E+03 E0= -.28829014E+03  d E =-.305632E-24
  in kB      -4.59689    -3.35148   -58.43214     0.00000     0.00000     0.00000
  largest force 52.4 meV/Å
point 2
DAV:  12    -0.288291424446E+03   -0.53692E-06   -0.65630E-06  1864   0.184E-02
   1 F= -.28829142E+03 E0= -.28829142E+03  d E =-.404568E-19
  in kB      -4.50395    -4.02636   -61.79254     0.00000     0.00000     0.00000
  largest force 6.2 meV/Å
```

The last point's cell, positions and forces are:

```
  volume of cell :      448.88
      direct lattice vectors                 reciprocal lattice vectors
     3.749517608 -5.509017644  0.000000000     0.133350487 -0.090760283  0.000000000
     3.749517608  5.509017644  0.000000000     0.133350487  0.090760283 -0.000000000
     0.000000000  0.000000000 10.865542500    -0.000000000  0.000000000  0.092034061

 POSITION                                       TOTAL-FORCE (eV/Angst)
 -----------------------------------------------------------------------------------
      5.45319     -1.19692      2.66290         0.001755     -0.000110     -0.001314
      5.45319      1.19692      8.20264         0.001755      0.000110      0.001314
      2.04585      1.19692      8.09567        -0.001755      0.000110     -0.001314
      2.04585     -1.19692      2.76987        -0.001755     -0.000110      0.001314
      1.74087      2.34587      7.42065         0.001439      0.000667     -0.000509
      1.74087     -2.34587      3.44489         0.001439     -0.000667      0.000509
      2.31699     -0.07364      3.58615        -0.005063      0.003063      0.001745
      2.08894      1.13523      9.45860        -0.005303     -0.002505     -0.001496
      2.08894     -1.13523      1.40694        -0.005303      0.002505      0.001496
      2.31699      0.07364      7.27939        -0.005063     -0.003063     -0.001745
      5.18205      0.07364      9.01892         0.005063     -0.003063      0.001745
      5.41009     -1.13523      4.02583         0.005303      0.002505     -0.001496
      5.18205     -0.07364      1.84662         0.005063      0.003063     -0.001745
      5.41009      1.13523      6.83972         0.005303     -0.002505      0.001496
      5.75817     -2.34587      1.98788        -0.001439     -0.000667     -0.000509
      5.75817      2.34587      8.87766        -0.001439      0.000667      0.000509
      2.49652     -0.00000      5.43277         0.001867      0.000000     -0.000000
      2.32760     -0.00000      0.00000        -0.001915      0.000000     -0.000000
      5.00252      0.00000      0.00000        -0.001867      0.000000     -0.000000
      5.17144      0.00000      5.43277         0.001915      0.000000     -0.000000
      5.12839      1.56826      2.66828        -0.000338     -0.001976     -0.001927
      5.12839     -1.56826      8.19726        -0.000338      0.001976      0.001927
      2.37065     -1.56826      8.10106         0.000338      0.001976     -0.001927
      2.37065      1.56826      2.76449         0.000338     -0.001976      0.001927
      3.79500      3.23493      5.67234        -0.000391     -0.001230     -0.001298
      3.70403     -3.23493      0.23957         0.000391      0.001230     -0.001298
      3.70403      3.23493     10.62597         0.000391     -0.001230      0.001298
      3.79500     -3.23493      5.19320        -0.000391      0.001230      0.001298
 -----------------------------------------------------------------------------------
    total drift:                                0.000000     -0.000001     -0.000000
```

The levels, in eV, are:

```
on the mesh  k = 0.0000 0.0000 0.0000  highest filled 2.0970  lowest empty 4.0011
```

The gap is 4.0011 − 2.0970 = 1.9041 eV.

Step 4:

```
point 1
DAV:  16    -0.287700407817E+03   -0.38235E-07   -0.13508E-05  2736   0.226E-02
   1 F= -.28770041E+03 E0= -.28770041E+03  d E =-.771126E-11
  in kB      -4.71459    -3.14434   -87.15462     0.00000     0.00000     0.00000
  largest force 41.9 meV/Å
point 2
DAV:  10    -0.287701667248E+03    0.21493E-07   -0.24010E-06  1496   0.112E-02
   1 F= -.28770167E+03 E0= -.28770167E+03  d E =-.478307E-11
  in kB      -4.91062    -4.24696   -89.57210     0.00000     0.00000     0.00000
  largest force 7.8 meV/Å
point 3
DAV:  12    -0.287700818951E+03   -0.36728E-06   -0.96196E-06  2400   0.292E-02
   1 F= -.28770082E+03 E0= -.28770082E+03  d E =-.586411E-11
  in kB      -5.12794    -4.57530   -90.80475     0.00000     0.00000     0.00000
  largest force 26.7 meV/Å
point 4
DAV:  16    -0.287701733737E+03   -0.56007E-06   -0.41182E-06  1560   0.116E-02
   1 F= -.28770173E+03 E0= -.28770173E+03  d E =-.419779E-11
  in kB      -4.60854    -3.84964   -89.45741     0.00000     0.00000     0.00000
  largest force 6.0 meV/Å
```

The last point's cell, positions and forces are:

```
  volume of cell :      450.57
      direct lattice vectors                 reciprocal lattice vectors
     3.678439905 -5.472410635  0.000000000     0.135927190 -0.091367413  0.000000000
     3.678439905  5.472410635  0.000000000     0.135927190  0.091367413 -0.000000000
     0.000000000  0.000000000 11.191508800    -0.000000000  0.000000000  0.089353457

 POSITION                                       TOTAL-FORCE (eV/Angst)
 -----------------------------------------------------------------------------------
      5.36913     -1.10263      2.71711        -0.000067      0.000548      0.001348
      5.36913      1.10263      8.47440        -0.000067     -0.000548     -0.001348
      1.98775      1.10263      8.31287         0.000067     -0.000548      0.001348
      1.98775     -1.10263      2.87864         0.000067      0.000548     -0.001348
      1.70593      2.26780      7.65433         0.004680      0.002388      0.001261
      1.70593     -2.26780      3.53718         0.004680     -0.002388     -0.001261
      2.24753      0.00286      3.73251         0.001459     -0.001156      0.001195
      2.01710      1.00780      9.67916        -0.003053     -0.004657     -0.002312
      2.01710     -1.00780      1.51235        -0.003053      0.004657      0.002312
      2.24753     -0.00286      7.45900         0.001459      0.001156     -0.001195
      5.10935     -0.00286      9.32826        -0.001459      0.001156      0.001195
      5.33978     -1.00780      4.08340         0.003053      0.004657     -0.002312
      5.10935      0.00286      1.86325        -0.001459     -0.001156     -0.001195
      5.33978      1.00780      7.10811         0.003053     -0.004657      0.002312
      5.65095     -2.26780      2.05858        -0.004680     -0.002388      0.001261
      5.65095      2.26780      9.13293        -0.004680      0.002388     -0.001261
      2.42939      0.00000      5.59575        -0.000928     -0.000000     -0.000000
      2.25716     -0.00000      0.00000         0.000419     -0.000000     -0.000000
      4.92749      0.00000      0.00000         0.000928     -0.000000     -0.000000
      5.09971      0.00000      5.59575        -0.000419     -0.000000     -0.000000
      5.03990      1.63240      2.70973        -0.002170      0.002098      0.002291
      5.03990     -1.63240      8.48177        -0.002170     -0.002098     -0.002291
      2.31698     -1.63240      8.30549         0.002170     -0.002098      0.002291
      2.31698      1.63240      2.88602         0.002170      0.002098     -0.002291
      3.72745      3.17404      5.84785         0.000146     -0.000111     -0.000425
      3.62943     -3.17404      0.25210        -0.000146      0.000111     -0.000425
      3.62943      3.17404     10.93941        -0.000146     -0.000111      0.000425
      3.72745     -3.17404      5.34366         0.000146      0.000111      0.000425
 -----------------------------------------------------------------------------------
    total drift:                                0.000000     -0.000001      0.000000
```

The levels, in eV, are:

```
on the mesh  k = 0.0000 0.0000 0.0000  highest filled 2.0782  lowest empty 3.9405
```

The gap is 3.9405 − 2.0782 = 1.8623 eV.

Step 5:

```
point 1
DAV:  18    -0.286841963514E+03   -0.58069E-06   -0.11604E-06  1352   0.928E-03
   1 F= -.28684196E+03 E0= -.28684196E+03  d E =-.972852E-20
  in kB      -4.91996    -1.74527  -111.35017     0.00000     0.00000     0.00000
  largest force 92.1 meV/Å
point 2
DAV:  24    -0.286856117196E+03    0.11292E-05   -0.17628E-06  1256   0.150E-02
   1 F= -.28685612E+03 E0= -.28685612E+03  d E =-.331653E-22
  in kB      -4.47763    -4.38448  -124.98177     0.00000     0.00000     0.00000
  largest force 68.5 meV/Å
point 3
DAV:  17    -0.286860951124E+03   -0.10596E-05   -0.73313E-07  1288   0.507E-03
   1 F= -.28686095E+03 E0= -.28686095E+03  d E =-.980345E-21
  in kB      -4.37526    -3.60051  -119.31730     0.00000     0.00000     0.00000
  largest force 23.4 meV/Å
point 4
DAV:  12    -0.286861511831E+03    0.10659E-05   -0.22384E-06  1352   0.152E-02
   1 F= -.28686151E+03 E0= -.28686151E+03  d E =-.736098E-21
  in kB      -4.41291    -3.75226  -120.05207     0.00000     0.00000     0.00000
  largest force 2.7 meV/Å
```

The last point's cell, positions and forces are:

```
  volume of cell :      453.61
      direct lattice vectors                 reciprocal lattice vectors
     3.624792139 -5.428055543  0.000000000     0.137938944 -0.092114017  0.000000000
     3.624792139  5.428055543  0.000000000     0.137938944  0.092114017 -0.000000000
     0.000000000  0.000000000 11.527254100    -0.000000000  0.000000000  0.086750929

 POSITION                                       TOTAL-FORCE (eV/Angst)
 -----------------------------------------------------------------------------------
      5.30382     -0.98513      2.77249         0.000050      0.001320     -0.000086
      5.30382      0.98513      8.75476         0.000050     -0.001320      0.000086
      1.94576      0.98513      8.53612        -0.000050     -0.001320     -0.000086
      1.94576     -0.98513      2.99113        -0.000050      0.001320      0.000086
      1.68502      2.16691      7.89770         0.000219      0.000053      0.001082
      1.68502     -2.16691      3.62955         0.000219     -0.000053     -0.001082
      2.19538      0.09908      3.88715         0.000568     -0.000663     -0.000993
      1.96149      0.84463      9.90399        -0.000036      0.002409     -0.001234
      1.96149     -0.84463      1.62326        -0.000036     -0.002409      0.001234
      2.19538     -0.09908      7.64010         0.000568      0.000663      0.000993
      5.05420     -0.09908      9.65078        -0.000568      0.000663     -0.000993
      5.28809     -0.84463      4.14037         0.000036     -0.002409     -0.001234
      5.05420      0.09908      1.87648        -0.000568     -0.000663      0.000993
      5.28809      0.84463      7.38689         0.000036      0.002409      0.001234
      5.56457     -2.16691      2.13407        -0.000219     -0.000053      0.001082
      5.56457      2.16691      9.39318        -0.000219      0.000053     -0.001082
      2.38234     -0.00000      5.76363        -0.001158      0.000000      0.000000
      2.21080     -0.00000      0.00000        -0.002177     -0.000000      0.000000
      4.86725     -0.00000      0.00000         0.001158      0.000000      0.000000
      5.03879     -0.00000      5.76363         0.002177     -0.000000      0.000000
      4.96921      1.71530      2.75319        -0.000342     -0.001037      0.000050
      4.96921     -1.71530      8.77406        -0.000342      0.001037     -0.000050
      2.28037     -1.71530      8.51682         0.000342      0.001037      0.000050
      2.28037      1.71530      3.01043         0.000342     -0.001037     -0.000050
      3.67712      3.12961      6.04506         0.001577     -0.000197     -0.000232
      3.57246     -3.12961      0.28143        -0.001577      0.000197     -0.000232
      3.57246      3.12961     11.24583        -0.001577     -0.000197      0.000232
      3.67712     -3.12961      5.48220         0.001577      0.000197      0.000232
 -----------------------------------------------------------------------------------
    total drift:                                0.000000      0.000000     -0.000000
```

The levels, in eV, are:

```
on the mesh  k = 0.0000 0.0000 0.0000  highest filled 2.0743  lowest empty 3.8272
```

The gap is 3.8272 − 2.0743 = 1.7529 eV.

Step 6:

```
point 1
DAV:  17    -0.285559073718E+03   -0.10878E-06   -0.24922E-06  1504   0.128E-02
   1 F= -.28555907E+03 E0= -.28555907E+03  d E =-.887291E-14
  in kB      -7.95431   -23.97341  -190.99050     0.00000     0.00000     0.00000
  largest force 833.8 meV/Å
point 2
DAV:  22    -0.285743708251E+03   -0.42490E-06   -0.41597E-06  1776   0.141E-02
   1 F= -.28574371E+03 E0= -.28574371E+03  d E =-.535738E-18
  in kB      -4.45163    -5.97353  -155.50643     0.00000     0.00000     0.00000
  largest force 116.5 meV/Å
point 3
DAV:  18    -0.285752008572E+03   -0.57040E-07   -0.24461E-07  1288   0.390E-03
   1 F= -.28575201E+03 E0= -.28575201E+03  d E =-.525040E-19
  in kB      -4.36873    -3.68532  -151.66516     0.00000     0.00000     0.00000
  largest force 45.3 meV/Å
point 4
DAV:  19    -0.285754107795E+03   -0.81793E-06   -0.41451E-07  1192   0.548E-03
   1 F= -.28575411E+03 E0= -.28575411E+03  d E =-.964246E-20
  in kB      -4.16115    -3.66635  -148.27186     0.00000     0.00000     0.00000
  largest force 8.5 meV/Å
```

The last point's cell, positions and forces are:

```
  volume of cell :      459.18
      direct lattice vectors                 reciprocal lattice vectors
     3.593710011 -5.380851707  0.000000000     0.139131983 -0.092922092  0.000000000
     3.593710011  5.380851707  0.000000000     0.139131983  0.092922092 -0.000000000
     0.000000000  0.000000000 11.873071700    -0.000000000  0.000000000  0.084224203

 POSITION                                       TOTAL-FORCE (eV/Angst)
 -----------------------------------------------------------------------------------
      5.27095     -0.84858      2.83822        -0.002089      0.001074      0.008049
      5.27095      0.84858      9.03485        -0.002089     -0.001074     -0.008049
      1.91647      0.84858      8.77475         0.002089     -0.001074      0.008049
      1.91647     -0.84858      3.09832         0.002089      0.001074     -0.008049
      1.67183      2.05428      8.17970        -0.004663      0.004707      0.002359
      1.67183     -2.05428      3.69337        -0.004663     -0.004707     -0.002359
      2.16213      0.19800      4.05383        -0.000166      0.001977     -0.004611
      1.92441      0.62367     10.13662        -0.003470     -0.000288     -0.007756
      1.92441     -0.62367      1.73645        -0.003470      0.000288      0.007756
      2.16213     -0.19800      7.81924        -0.000166     -0.001977      0.004611
      5.02529     -0.19800      9.99037         0.000166     -0.001977     -0.004611
      5.26301     -0.62367      4.20008         0.003470      0.000288     -0.007756
      5.02529      0.19800      1.88271         0.000166      0.001977      0.004611
      5.26301      0.62367      7.67299         0.003470     -0.000288      0.007756
      5.51559     -2.05428      2.24316         0.004663     -0.004707      0.002359
      5.51559      2.05428      9.62991         0.004663      0.004707     -0.002359
      2.34971      0.00000      5.93654         0.003366     -0.000000     -0.000000
      2.18094     -0.00000      0.00000         0.003652      0.000000      0.000000
      4.83771      0.00000      0.00000        -0.003366      0.000000     -0.000000
      5.00648     -0.00000      5.93654        -0.003652      0.000000     -0.000000
      4.91067      1.80608      2.78029         0.004269      0.005965     -0.001210
      4.91067     -1.80608      9.09278         0.004269     -0.005965      0.001210
      2.27675     -1.80608      8.71683        -0.004269     -0.005965     -0.001210
      2.27675      1.80608      3.15624        -0.004269      0.005965      0.001210
      3.63731      3.09507      6.33121         0.003032      0.001287      0.000093
      3.55011     -3.09507      0.39467        -0.003032     -0.001287      0.000093
      3.55011      3.09507     11.47840        -0.003032      0.001287     -0.000093
      3.63731     -3.09507      5.54186         0.003032     -0.001287     -0.000093
 -----------------------------------------------------------------------------------
    total drift:                                0.000000      0.000000      0.000000
```

The levels, in eV, are:

```
on the mesh  k = 0.0000 0.0000 0.0000  highest filled 2.0417  lowest empty 3.6391
```

The gap is 3.6391 − 2.0417 = 1.5974 eV.

Step 7:

```
point 1
DAV:  18    -0.284187372445E+03    0.23351E-06   -0.59356E-06  1904   0.125E-02
   1 F= -.28418737E+03 E0= -.28418737E+03  d E =-.639184E-13
  in kB      -6.72227   -22.18545  -216.79532     0.00000     0.00000     0.00000
  largest force 759.4 meV/Å
point 2
DAV:  16    -0.284423986169E+03   -0.12960E-05   -0.47114E-06  1744   0.135E-02
   1 F= -.28442399E+03 E0= -.28442399E+03  d E =-.119274E-12
  in kB      -4.27460    -6.50142  -184.04236     0.00000     0.00000     0.00000
  largest force 99.0 meV/Å
point 3
DAV:  19    -0.284488665912E+03    0.51080E-06   -0.14477E-06  1344   0.799E-03
   1 F= -.28448867E+03 E0= -.28448867E+03  d E =-.140359E-22
  in kB      -3.37617    -4.62749  -168.15656     0.00000     0.00000     0.00000
  largest force 120.8 meV/Å
point 4
DAV:  18    -0.284554751761E+03    0.28516E-06   -0.17553E-06  1448   0.990E-03
   1 F= -.28455475E+03 E0= -.28455475E+03  d E =-.137667E-11
  in kB      -3.30658    -4.49242  -151.91363     0.00000     0.00000     0.00000
  largest force 138.3 meV/Å
point 5
DAV:  21    -0.284640089649E+03   -0.30963E-06   -0.71607E-07  1320   0.641E-03
   1 F= -.28464009E+03 E0= -.28464009E+03  d E =-.165083E-19
  in kB      -4.31018    -5.76289  -141.18837     0.00000     0.00000     0.00000
  largest force 127.0 meV/Å
point 6
DAV:  20    -0.284692304941E+03    0.72546E-06   -0.13391E-06  1272   0.765E-03
   1 F= -.28469230E+03 E0= -.28469230E+03  d E =-.174217E-22
  in kB      -3.82451    -6.32746  -132.33649     0.00000     0.00000     0.00000
  largest force 160.2 meV/Å
point 7
DAV:  22    -0.284694729156E+03   -0.30945E-06   -0.41826E-07  1304   0.549E-03
   1 F= -.28469473E+03 E0= -.28469473E+03  d E =-.152510E-11
  in kB      -4.19464   -11.90228  -121.85866     0.00000     0.00000     0.00000
  largest force 124.9 meV/Å
point 8
DAV:  14    -0.284722480572E+03    0.17514E-06   -0.53140E-06  1856   0.276E-02
   1 F= -.28472248E+03 E0= -.28472248E+03  d E =-.621456E-20
  in kB      -5.52117    -2.25102  -122.65980     0.00000     0.00000     0.00000
  largest force 234.6 meV/Å
point 9
DAV:  21    -0.284719863869E+03    0.19994E-06   -0.80378E-07  1232   0.543E-03
   1 F= -.28471986E+03 E0= -.28471986E+03  d E =-.263793E-21
  in kB      -4.46881    -5.44637  -126.20501     0.00000     0.00000     0.00000
  largest force 257.5 meV/Å
point 10
DAV:  18    -0.284732571135E+03    0.12475E-05   -0.16944E-06  1520   0.103E-02
   1 F= -.28473257E+03 E0= -.28473257E+03  d E =-.248460E-22
  in kB      -5.03919    -3.32651  -124.25827     0.00000     0.00000     0.00000
  largest force 29.9 meV/Å
point 11
DAV:  15    -0.284734598980E+03    0.41898E-06   -0.20347E-06  1280   0.133E-02
   1 F= -.28473460E+03 E0= -.28473460E+03  d E =-.153227E-20
  in kB      -4.66765    -3.84613  -123.85901     0.00000     0.00000     0.00000
  largest force 30.8 meV/Å
point 12
DAV:  13    -0.284735191851E+03    0.10468E-05   -0.82921E-07  1344   0.917E-03
   1 F= -.28473519E+03 E0= -.28473519E+03  d E =-.419504E-23
  in kB      -4.36210    -3.83853  -124.52981     0.00000     0.00000     0.00000
  largest force 26.5 meV/Å
point 13
DAV:  15    -0.284735863757E+03    0.11788E-05   -0.23089E-06  1320   0.960E-03
   1 F= -.28473586E+03 E0= -.28473586E+03  d E =-.114316E-20
  in kB      -4.35297    -4.25874  -124.62014     0.00000     0.00000     0.00000
  largest force 18.0 meV/Å
```

The last point's cell, positions and forces are:

```
  volume of cell :      479.29
      direct lattice vectors                 reciprocal lattice vectors
     3.653991747 -5.362869004  0.000000000     0.136836653 -0.093233678  0.000000000
     3.653991747  5.362869004  0.000000000     0.136836653  0.093233678 -0.000000000
     0.000000000  0.000000000 12.229263900    -0.000000000  0.000000000  0.081771070

 POSITION                                       TOTAL-FORCE (eV/Angst)
 -----------------------------------------------------------------------------------
      5.35744     -0.52562      3.03176         0.000115     -0.000282      0.006597
      5.35744      0.52562      9.19751         0.000115      0.000282     -0.006597
      1.95054      0.52562      9.14639        -0.000115      0.000282      0.006597
      1.95054     -0.52562      3.08287        -0.000115     -0.000282     -0.006597
      1.75156      1.82977      8.87111         0.001360     -0.006409      0.007906
      1.75156     -1.82977      3.35816         0.001360      0.006409     -0.007906
      2.21854      0.29531      4.24752        -0.000969     -0.000012     -0.003469
      1.92852     -0.09396     10.38145        -0.002341      0.009479     -0.015171
      1.92852      0.09396      1.84781        -0.002341     -0.009479      0.015171
      2.21854     -0.29531      7.98174        -0.000969      0.000012      0.003469
      5.08944     -0.29531     10.36216         0.000969      0.000012     -0.003469
      5.37946      0.09396      4.26682         0.002341     -0.009479     -0.015171
      5.08944      0.29531      1.86711         0.000969     -0.000012      0.003469
      5.37946     -0.09396      7.96244         0.002341      0.009479      0.015171
      5.55642     -1.82977      2.75647        -0.001360      0.006409      0.007906
      5.55642      1.82977      9.47279        -0.001360     -0.006409     -0.007906
      2.34699      0.00000      6.11463        -0.003053     -0.000000     -0.000000
      2.15790      0.00000      0.00000         0.001020      0.000000     -0.000000
      4.96100     -0.00000      0.00000         0.003053      0.000000     -0.000000
      5.15008      0.00000      6.11463        -0.001020      0.000000     -0.000000
      4.87700      2.00622      2.55742         0.003006      0.004458     -0.000137
      4.87700     -2.00622      9.67185         0.003006     -0.004458      0.000137
      2.43098     -2.00622      8.67205        -0.003006     -0.004458     -0.000137
      2.43098      2.00622      3.55722        -0.003006      0.004458      0.000137
      3.44456      3.04570      7.07398        -0.000041     -0.001723      0.007828
      3.86342     -3.04570      0.95935         0.000041      0.001723      0.007828
      3.86342      3.04570     11.26991         0.000041     -0.001723     -0.007828
      3.44456     -3.04570      5.15528        -0.000041      0.001723     -0.007828
 -----------------------------------------------------------------------------------
    total drift:                                0.000000      0.000002      0.000000
```

The levels, in eV, are:

```
on the mesh  k = -0.3333 0.3333 0.0000  highest filled 1.5720  lowest empty 3.7019
on the mesh  k = 0.0000 0.0000 0.0000  highest filled 1.5478  lowest empty 3.2560
```

The gap is 3.2560 − 1.5720 = 1.6840 eV.

The table follows the longest of each kind of bond that the unstrained crystal has, which are the contacts within 1.2 times an atom's nearest distance and under 1 Å longer than the sum of the covalent radii, or else under 1.1 times that sum, counting only a cation's distances to anions. Together, the steps are:

| strain (%) | stress (GPa) | energy (meV/atom) | volume (Å³/atom) | space group | gap on the mesh (eV) | longest B–O (Å) | longest Cu–O (Å) | longest Rb–O (Å) |
| --- | --- | --- | --- | --- | --- | --- | --- | --- |
| 0.00 | 0.059 | 0.00 | 16.026 | C2221 | 1.852 | 1.405 | 1.827 | 2.845 |
| 3.00 | 1.473 | 1.95 | 15.990 | C2221 | 1.864 | 1.407 | 1.835 | 2.837 |
| 6.09 | 3.416 | 8.99 | 15.988 | C2221 | 1.900 | 1.410 | 1.843 | 2.861 |
| 9.27 | 5.750 | 22.51 | 16.031 | C2221 | 1.904 | 1.415 | 1.857 | 2.926 |
| 12.55 | 8.518 | 43.57 | 16.092 | C2221 | 1.862 | 1.421 | 1.872 | 3.008 |
| 15.93 | 11.580 | 73.58 | 16.200 | C2221 | 1.753 | 1.429 | 1.888 | 3.130 |
| 19.41 | 14.408 | 113.13 | 16.399 | C2221 | 1.597 | 1.438 | 1.902 | 3.343 |
| 22.99 | 12.060 | 149.49 | 17.117 | C2221 | 1.684 | 1.450 | 1.895 | 4.230 |

In the relaxed steps the other five stresses stay within 0.056 GPa of the unstrained cell's. The first step's rise in stress over its strain is 47.2 GPa, where the elastic tensor, calculated separately, gives 38.2 for a very small one. The work of a step is the mean of stress times volume at its two ends, times its logarithmic strain, summed over the components. Up to step 6 that comes to 113.0 meV per atom, against a rise in energy of 113.1.

The highest stress is 14.41 GPa, at step 6, so the peak lies at a strain between 15.9 and 23.0%. The curve doesn't bend steadily downwards before it, so the steps set no upper limit, and the strength is at least that. At step 7 the bond that has stretched most in proportion, which need not be the longest, is Rb–O, from 2.78 Å at rest to 4.23. By the last relaxed step a new bond has formed, Rb–O, from 4.54 Å at rest to 2.95, so the structure is rearranging and not only stretching. A contact that was no bond at rest counts as a new one once it comes from beyond 1.25 to within 1.15 times its atom's nearest distance at rest, or from beyond 1.5 to within 1.2, if it is then under 1 Å longer than the sum of the covalent radii.

### The pull along [0 1 0]

In Cartesian axes the pull is along (0.00, 1.00, 0.00). Each step adds a strain of 3% to the last cell.

Step 1:

```
point 1
DAV:  17    -0.288572998774E+03   -0.10241E-05   -0.50359E-06  2080   0.202E-02
   1 F= -.28857300E+03 E0= -.28857300E+03  d E =-.659132E-24
  in kB     -10.45628   -84.42977   -28.34930     0.00000     0.00000     0.00000
  largest force 701.7 meV/Å
point 2
DAV:  15    -0.288779202647E+03    0.61402E-07   -0.88023E-06  2408   0.184E-02
   1 F= -.28877920E+03 E0= -.28877920E+03  d E =-.195277E-15
  in kB      -5.62666   -45.18999    -7.46883     0.00000     0.00000     0.00000
  largest force 80.8 meV/Å
point 3
DAV:  16    -0.288804481978E+03   -0.18532E-06   -0.13785E-05  2800   0.251E-02
   1 F= -.28880448E+03 E0= -.28880448E+03  d E =-.408978E-28
  in kB      -5.46431   -40.27930   -11.96489     0.00000     0.00000     0.00000
  largest force 249.2 meV/Å
point 4
DAV:  15    -0.288816302614E+03   -0.13096E-05   -0.98200E-06  2368   0.299E-02
   1 F= -.28881630E+03 E0= -.28881630E+03  d E =-.147167E-28
  in kB      -3.25206   -33.15743    -6.03518     0.00000     0.00000     0.00000
  largest force 96.1 meV/Å
point 5
DAV:  12    -0.288821921896E+03   -0.49147E-06   -0.13601E-05  2576   0.260E-02
   1 F= -.28882192E+03 E0= -.28882192E+03  d E =-.377158E-27
  in kB      -3.82383   -32.29733    -5.59467     0.00000     0.00000     0.00000
  largest force 81.8 meV/Å
point 6
DAV:  30    -0.288822778458E+03   -0.27644E-05   -0.63870E-06  1272   0.224E-02
   1 F= -.28882278E+03 E0= -.28882278E+03  d E =-.109537E-10
  in kB      -6.91038   -33.56349    -8.86046     0.00000     0.00000     0.00000
  largest force 90.5 meV/Å
point 7
DAV:  12    -0.288825068481E+03    0.11817E-05   -0.12790E-05  2520   0.233E-02
   1 F= -.28882507E+03 E0= -.28882507E+03  d E =-.162277E-28
  in kB      -5.87139   -32.38730    -4.96953     0.00000     0.00000     0.00000
  largest force 54.2 meV/Å
point 8
DAV:  13    -0.288822370736E+03   -0.31303E-06   -0.36265E-06  1512   0.124E-02
   1 F= -.28882237E+03 E0= -.28882237E+03  d E =-.133096E-28
  in kB      -3.06815   -31.10656    -2.59717     0.00000     0.00000     0.00000
  largest force 39.4 meV/Å
point 9
DAV:  13    -0.288825275313E+03    0.12187E-05   -0.54680E-06  1856   0.155E-02
   1 F= -.28882528E+03 E0= -.28882528E+03  d E =-.589711E-27
  in kB      -3.67588   -30.71692    -3.79990     0.00000     0.00000     0.00000
  largest force 11.1 meV/Å
point 10
DAV:  16    -0.288824812334E+03   -0.42113E-06   -0.85963E-07  1224   0.712E-03
   1 F= -.28882481E+03 E0= -.28882481E+03  d E =-.194061E-25
  in kB      -4.56204   -31.87042    -4.42104     0.00000     0.00000     0.00000
  largest force 20.8 meV/Å
point 11
DAV:  10    -0.288825328339E+03   -0.64028E-06   -0.38741E-06  1688   0.171E-02
   1 F= -.28882533E+03 E0= -.28882533E+03  d E =-.837185E-26
  in kB      -5.06473   -32.20170    -5.19101     0.00000     0.00000     0.00000
  largest force 10.7 meV/Å
point 12
DAV:  13    -0.288824553216E+03   -0.80726E-06   -0.38946E-06  1744   0.218E-02
   1 F= -.28882455E+03 E0= -.28882455E+03  d E =-.195671E-28
  in kB      -4.06569   -30.69147    -5.73367     0.00000     0.00000     0.00000
  largest force 37.8 meV/Å
point 13
DAV:  12    -0.288825133818E+03    0.38173E-06   -0.23683E-06  1384   0.124E-02
   1 F= -.28882513E+03 E0= -.28882513E+03  d E =-.158745E-26
  in kB      -4.71115   -31.13598    -5.31681     0.00000     0.00000     0.00000
  largest force 15.1 meV/Å
```

The last point's cell, positions and forces are:

```
  volume of cell :      446.50
      direct lattice vectors                 reciprocal lattice vectors
     3.952740833 -5.833483600  0.000000000     0.126494506 -0.085712078  0.000000000
     3.952740833  5.833483600  0.000000000     0.126494506  0.085712078 -0.000000000
     0.000000000  0.000000000  9.682106605    -0.000000000  0.000000000  0.103283308

 POSITION                                       TOTAL-FORCE (eV/Angst)
 -----------------------------------------------------------------------------------
      5.58351     -1.58030      2.52632        -0.003367     -0.004361      0.005686
      5.58351      1.58030      7.15579        -0.003367      0.004361     -0.005686
      2.32197      1.58030      7.36737         0.003367      0.004361      0.005686
      2.32197     -1.58030      2.31474         0.003367     -0.004361     -0.005686
      1.98484      2.76780      6.78009        -0.005282      0.009216      0.001796
      1.98484     -2.76780      2.90201        -0.005282     -0.009216     -0.001796
      2.13823     -0.40530      3.07548        -0.003021      0.010032     -0.005830
      2.71039      1.48977      8.66155         0.001388     -0.000496     -0.005749
      2.71039     -1.48977      1.02056         0.001388      0.000496      0.005749
      2.13823      0.40530      6.60662        -0.003021     -0.010032      0.005830
      5.76725      0.40530      7.91654         0.003021     -0.010032     -0.005830
      5.19509     -1.48977      3.82049        -0.001388      0.000496     -0.005749
      5.76725     -0.40530      1.76557         0.003021      0.010032      0.005830
      5.19509      1.48977      5.86161        -0.001388     -0.000496      0.005749
      5.92064     -2.76780      1.93904         0.005282     -0.009216      0.001796
      5.92064      2.76780      7.74307         0.005282      0.009216     -0.001796
      2.36711     -0.00000      4.84105        -0.004834     -0.000000      0.000000
      2.83866     -0.00000      0.00000        -0.015056     -0.000000      0.000000
      5.53837      0.00000      0.00000         0.004834     -0.000000      0.000000
      5.06682      0.00000      4.84105         0.015056     -0.000000      0.000000
      5.77210      1.33700      2.36568         0.000345     -0.000312      0.000346
      5.77210     -1.33700      7.31643         0.000345      0.000312     -0.000346
      2.13338     -1.33700      7.20673        -0.000345      0.000312      0.000346
      2.13338      1.33700      2.47537        -0.000345     -0.000312     -0.000346
      3.82594      3.51368      4.68859         0.001624      0.000675      0.001281
      4.07954     -3.51368      9.52964        -0.001624     -0.000675      0.001281
      4.07954      3.51368      0.15246        -0.001624      0.000675     -0.001281
      3.82594     -3.51368      4.99352         0.001624     -0.000675     -0.001281
 -----------------------------------------------------------------------------------
    total drift:                               -0.000000     -0.000000      0.000000
```

The levels, in eV, are:

```
on the mesh  k = 0.0000 0.0000 0.0000  highest filled 2.1274  lowest empty 4.0476
```

The gap is 4.0476 − 2.1274 = 1.9202 eV.

Step 2:

```
point 1
DAV:  17    -0.288354110641E+03   -0.10136E-05   -0.65596E-06  1976   0.113E-02
   1 F= -.28835411E+03 E0= -.28835411E+03  d E =-.118234E-16
  in kB      -8.44746   -73.47485    -3.31563     0.00000     0.00000     0.00000
  largest force 114.4 meV/Å
point 2
DAV:  20    -0.288397376572E+03   -0.30929E-06   -0.87309E-06  2320   0.148E-02
   1 F= -.28839738E+03 E0= -.28839738E+03  d E =-.117973E-12
  in kB      -7.62888   -77.77409    -6.17042     0.00000     0.00000     0.00000
  largest force 143.2 meV/Å
point 3
DAV:  16    -0.288413809127E+03   -0.15287E-06   -0.99344E-06  2480   0.222E-02
   1 F= -.28841381E+03 E0= -.28841381E+03  d E =-.162056E-11
  in kB      -3.28329   -78.25736    -6.07873     0.00000     0.00000     0.00000
  largest force 185.2 meV/Å
point 4
DAV:  18    -0.288419798994E+03    0.17953E-06   -0.95113E-07  1224   0.722E-03
   1 F= -.28841980E+03 E0= -.28841980E+03  d E =-.392640E-26
  in kB      -4.56266   -78.24608    -4.96544     0.00000     0.00000     0.00000
  largest force 43.1 meV/Å
point 5
DAV:  12    -0.288421164734E+03   -0.66926E-06   -0.56224E-06  1808   0.140E-02
   1 F= -.28842116E+03 E0= -.28842116E+03  d E =-.960498E-26
  in kB      -4.83710   -78.29032    -5.71823     0.00000     0.00000     0.00000
  largest force 27.5 meV/Å
point 6
DAV:  12    -0.288420902737E+03    0.54359E-06   -0.55656E-06  1928   0.243E-02
   1 F= -.28842090E+03 E0= -.28842090E+03  d E =-.570765E-26
  in kB      -4.61052   -78.31118    -5.69228     0.00000     0.00000     0.00000
  largest force 38.0 meV/Å
point 7
DAV:  12    -0.288421011657E+03   -0.83669E-06   -0.23629E-06  1360   0.874E-03
   1 F= -.28842101E+03 E0= -.28842101E+03  d E =-.196979E-26
  in kB      -4.72431   -78.27187    -4.92002     0.00000     0.00000     0.00000
  largest force 10.7 meV/Å
point 8
DAV:   8    -0.288420826273E+03   -0.36479E-06   -0.41202E-06  1664   0.268E-02
   1 F= -.28842083E+03 E0= -.28842083E+03  d E =-.521780E-27
  in kB      -4.48724   -78.10574    -4.68653     0.00000     0.00000     0.00000
  largest force 3.9 meV/Å
```

The last point's cell, positions and forces are:

```
  volume of cell :      445.10
      direct lattice vectors                 reciprocal lattice vectors
     3.930522320 -6.008488100  0.000000000     0.127209556 -0.083215610  0.000000000
     3.930522320  6.008488100  0.000000000     0.127209556  0.083215610 -0.000000000
     0.000000000  0.000000000  9.423471456    -0.000000000  0.000000000  0.106118006

 POSITION                                       TOTAL-FORCE (eV/Angst)
 -----------------------------------------------------------------------------------
      5.55173     -1.65456      2.49495        -0.000302     -0.000251     -0.000928
      5.55173      1.65456      6.92852        -0.000302      0.000251      0.000928
      2.30931      1.65456      7.20669         0.000302      0.000251     -0.000928
      2.30931     -1.65456      2.21678         0.000302     -0.000251      0.000928
      1.96245      2.87593      6.67961        -0.000354     -0.001161     -0.001388
      1.96245     -2.87593      2.74386        -0.000354      0.001161      0.001388
      2.02629     -0.47056      2.95565        -0.002258      0.000190     -0.000831
      2.78386      1.53159      8.46897         0.003107     -0.000981      0.002207
      2.78386     -1.53159      0.95450         0.003107      0.000981     -0.002207
      2.02629      0.47056      6.46782        -0.002258     -0.000190      0.000831
      5.83475      0.47056      7.66738         0.002258     -0.000190     -0.000831
      5.07718     -1.53159      3.75724        -0.003107      0.000981      0.002207
      5.83475     -0.47056      1.75609         0.002258      0.000190      0.000831
      5.07718      1.53159      5.66624        -0.003107     -0.000981     -0.002207
      5.89860     -2.87593      1.96787         0.000354      0.001161     -0.001388
      5.89860      2.87593      7.45560         0.000354     -0.001161      0.001388
      2.26122      0.00000      4.71174        -0.001555     -0.000000     -0.000000
      2.89441     -0.00000      0.00000        -0.000534     -0.000000     -0.000000
      5.59983      0.00000      0.00000         0.001555      0.000000     -0.000000
      4.96663      0.00000      4.71174         0.000534      0.000000     -0.000000
      5.77739      1.33639      2.29480        -0.000201     -0.000293     -0.000907
      5.77739     -1.33639      7.12867        -0.000201      0.000293      0.000907
      2.08366     -1.33639      7.00654         0.000201      0.000293     -0.000907
      2.08366      1.33639      2.41693         0.000201     -0.000293      0.000907
      3.78736      3.61246      4.54267        -0.000175      0.000184     -0.000205
      4.07369     -3.61246      9.25440         0.000175     -0.000184     -0.000205
      4.07369      3.61246      0.16907         0.000175      0.000184      0.000205
      3.78736     -3.61246      4.88080        -0.000175     -0.000184      0.000205
 -----------------------------------------------------------------------------------
    total drift:                                0.000000     -0.000003      0.000000
```

The levels, in eV, are:

```
on the mesh  k = 0.0000 0.0000 0.0000  highest filled 2.0812  lowest empty 3.9355
```

The gap is 3.9355 − 2.0812 = 1.8543 eV.

Step 3:

```
point 1
DAV:  16    -0.287621510408E+03   -0.31901E-07   -0.42198E-06  1856   0.184E-02
   1 F= -.28762151E+03 E0= -.28762151E+03  d E =-.185683E-23
  in kB      -5.86623  -122.44787    -3.90395    -0.00000     0.00000     0.00000
  largest force 39.7 meV/Å
point 2
DAV:  16    -0.287626075880E+03    0.10320E-05   -0.57163E-06  2064   0.173E-02
   1 F= -.28762608E+03 E0= -.28762608E+03  d E =-.439396E-19
  in kB      -4.46263  -124.11636    -6.20424    -0.00000     0.00000     0.00000
  largest force 63.3 meV/Å
point 3
DAV:  12    -0.287627884204E+03   -0.18245E-06   -0.85326E-06  2200   0.168E-02
   1 F= -.28762788E+03 E0= -.28762788E+03  d E =-.148751E-17
  in kB      -4.19464  -122.77555    -4.12738    -0.00000    -0.00000     0.00000
  largest force 24.8 meV/Å
point 4
DAV:  12    -0.287627629365E+03   -0.36493E-06   -0.28556E-06  1592   0.177E-02
   1 F= -.28762763E+03 E0= -.28762763E+03  d E =-.131846E-19
  in kB      -4.91024  -123.39054    -5.08611    -0.00000    -0.00000     0.00000
  largest force 6.5 meV/Å
```

The last point's cell, positions and forces are:

```
  volume of cell :      446.89
      direct lattice vectors                 reciprocal lattice vectors
     3.922593740 -6.188742700  0.000000000     0.127466680 -0.080791855  0.000000000
     3.922593740  6.188742700  0.000000000     0.127466680  0.080791855 -0.000000000
     0.000000000  0.000000000  9.204330386    -0.000000000  0.000000000  0.108644514

 POSITION                                       TOTAL-FORCE (eV/Angst)
 -----------------------------------------------------------------------------------
      5.54048     -1.71528      2.47067        -0.000957      0.000071     -0.000435
      5.54048      1.71528      6.73366        -0.000957     -0.000071      0.000435
      2.30471      1.71528      7.07284         0.000957     -0.000071     -0.000435
      2.30471     -1.71528      2.13150         0.000957      0.000071      0.000435
      1.95846      2.96113      6.58142         0.000662      0.002134     -0.002534
      1.95846     -2.96113      2.62291         0.000662     -0.002134      0.002534
      1.99446     -0.51410      2.85480         0.000840      0.000883      0.000274
      2.80962      1.57440      8.32268        -0.001640      0.001317      0.001549
      2.80962     -1.57440      0.88165        -0.001640     -0.001317     -0.001549
      1.99446      0.51410      6.34953         0.000840     -0.000883     -0.000274
      5.85073      0.51410      7.45696        -0.000840     -0.000883      0.000274
      5.03557     -1.57440      3.72051         0.001640     -0.001317      0.001549
      5.85073     -0.51410      1.74737        -0.000840      0.000883     -0.000274
      5.03557      1.57440      5.48382         0.001640      0.001317     -0.001549
      5.88673     -2.96113      1.97925        -0.000662     -0.002134     -0.002534
      5.88673      2.96113      7.22508        -0.000662      0.002134      0.002534
      2.21808      0.00000      4.60217        -0.001860     -0.000000     -0.000000
      2.91823      0.00000      0.00000         0.003729      0.000000     -0.000000
      5.62711      0.00000      0.00000         0.001860      0.000000     -0.000000
      4.92696      0.00000      4.60217        -0.003729     -0.000000     -0.000000
      5.76005      1.36430      2.24534        -0.000917     -0.000248     -0.000496
      5.76005     -1.36430      6.95899        -0.000917      0.000248      0.000496
      2.08514     -1.36430      6.84751         0.000917      0.000248     -0.000496
      2.08514      1.36430      2.35682         0.000917     -0.000248      0.000496
      3.79430      3.72180      4.44884         0.000375     -0.006050      0.002276
      4.05089     -3.72180      9.05101        -0.000375      0.006050      0.002276
      4.05089      3.72180      0.15332        -0.000375     -0.006050     -0.002276
      3.79430     -3.72180      4.75549         0.000375      0.006050     -0.002276
 -----------------------------------------------------------------------------------
    total drift:                                0.000000     -0.000005      0.000000
```

The levels, in eV, are:

```
on the mesh  k = 0.0000 0.0000 0.0000  highest filled 1.9988  lowest empty 3.7366
```

The gap is 3.7366 − 1.9988 = 1.7378 eV.

Step 4:

```
point 1
DAV:  18    -0.286494480314E+03   -0.26290E-06   -0.25063E-06  1464   0.166E-02
   1 F= -.28649448E+03 E0= -.28649448E+03  d E =-.373041E-12
  in kB      -5.15276  -157.47800    -4.92270     0.00000     0.00000     0.00000
  largest force 38.4 meV/Å
point 2
DAV:  17    -0.286499186669E+03   -0.72273E-06   -0.10834E-06  1344   0.118E-02
   1 F= -.28649919E+03 E0= -.28649919E+03  d E =-.146854E-18
  in kB      -4.59265  -157.87847    -5.56877     0.00000     0.00000     0.00000
  largest force 38.6 meV/Å
point 3
DAV:   9    -0.286499288791E+03    0.13400E-06   -0.32924E-06  1512   0.158E-02
   1 F= -.28649929E+03 E0= -.28649929E+03  d E =-.105642E-18
  in kB      -4.25631  -157.12630    -4.70739     0.00000     0.00000     0.00000
  largest force 6.4 meV/Å
```

The last point's cell, positions and forces are:

```
  volume of cell :      447.84
      direct lattice vectors                 reciprocal lattice vectors
     3.903790292 -6.374405000  0.000000000     0.128080650 -0.078438693  0.000000000
     3.903790292  6.374405000  0.000000000     0.128080650  0.078438693 -0.000000000
     0.000000000  0.000000000  8.998417664    -0.000000000  0.000000000  0.111130650

 POSITION                                       TOTAL-FORCE (eV/Angst)
 -----------------------------------------------------------------------------------
      5.52247     -1.77502      2.44931        -0.000007      0.001644      0.001385
      5.52247      1.77502      6.54911        -0.000007     -0.001644     -0.001385
      2.28511      1.77502      6.94852         0.000007     -0.001644      0.001385
      2.28511     -1.77502      2.04990         0.000007      0.001644     -0.001385
      1.94784      3.03948      6.48000         0.000222      0.001647      0.002590
      1.94784     -3.03948      2.51841         0.000222     -0.001647     -0.002590
      1.98318     -0.55958      2.76893        -0.000733     -0.003642     -0.005242
      2.78778      1.61845      8.20012         0.000482     -0.000916     -0.002841
      2.78778     -1.61845      0.79829         0.000482      0.000916      0.002841
      1.98318      0.55958      6.22949        -0.000733      0.003642      0.005242
      5.82440      0.55958      7.26814         0.000733      0.003642     -0.005242
      5.01980     -1.61845      3.70092        -0.000482      0.000916     -0.002841
      5.82440     -0.55958      1.73028         0.000733     -0.003642      0.005242
      5.01980      1.61845      5.29750        -0.000482     -0.000916      0.002841
      5.85975     -3.03948      1.98080        -0.000222     -0.001647      0.002590
      5.85975      3.03948      7.01762        -0.000222      0.001647     -0.002590
      2.18806     -0.00000      4.49921        -0.002785      0.000000      0.000000
      2.90065     -0.00000      0.00000        -0.000687      0.000000      0.000000
      5.61952     -0.00000      0.00000         0.002785      0.000000      0.000000
      4.90693     -0.00000      4.49921         0.000687      0.000000      0.000000
      5.69330      1.40221      2.20408         0.000004      0.002099     -0.001067
      5.69330     -1.40221      6.79433         0.000004     -0.002099      0.001067
      2.11428     -1.40221      6.70329        -0.000004     -0.002099     -0.001067
      2.11428      1.40221      2.29512        -0.000004      0.002099      0.001067
      3.80758      3.82923      4.38445        -0.001474      0.003201     -0.001111
      4.00000     -3.82923      8.88366         0.001474     -0.003201     -0.001111
      4.00000      3.82923      0.11475         0.001474      0.003201      0.001111
      3.80758     -3.82923      4.61396        -0.001474     -0.003201      0.001111
 -----------------------------------------------------------------------------------
    total drift:                                0.000000     -0.000002     -0.000000
```

The levels, in eV, are:

```
on the mesh  k = 0.0000 0.0000 0.0000  highest filled 1.9180  lowest empty 3.5338
```

The gap is 3.5338 − 1.9180 = 1.6158 eV.

Step 5:

```
point 1
DAV:  25    -0.285034584039E+03   -0.37001E-06   -0.29865E-06  1488   0.136E-02
   1 F= -.28503458E+03 E0= -.28503458E+03  d E =-.198402E-17
  in kB      -9.64382  -152.01398    -5.77732     0.00000     0.00000     0.00000
  largest force 112.9 meV/Å
point 2
DAV:  13    -0.285085930037E+03   -0.94882E-06   -0.12701E-05  2816   0.352E-02
   1 F= -.28508593E+03 E0= -.28508593E+03  d E =-.315914E-16
  in kB      -8.87029  -150.39803    -6.31741     0.00000     0.00000     0.00000
  largest force 183.0 meV/Å
point 3
DAV:  25    -0.285104983762E+03    0.97610E-06   -0.52055E-07  1152   0.495E-03
   1 F= -.28510498E+03 E0= -.28510498E+03  d E =-.252796E-24
  in kB      -4.66875  -149.45538    -3.12878     0.00000     0.00000     0.00000
  largest force 206.1 meV/Å
point 4
DAV:  14    -0.285121095682E+03   -0.13018E-05   -0.12501E-05  2472   0.238E-02
   1 F= -.28512110E+03 E0= -.28512110E+03  d E =-.106253E-12
  in kB      -5.82434  -155.30985    -4.62931     0.00000     0.00000     0.00000
  largest force 102.2 meV/Å
point 5
DAV:  16    -0.285137024120E+03    0.32556E-06   -0.62041E-06  1912   0.141E-02
   1 F= -.28513702E+03 E0= -.28513702E+03  d E =-.536771E-22
  in kB      -4.97474  -160.24434    -3.16064     0.00000     0.00000     0.00000
  largest force 50.6 meV/Å
point 6
DAV:  15    -0.285149416728E+03    0.26307E-06   -0.11287E-05  2576   0.222E-02
   1 F= -.28514942E+03 E0= -.28514942E+03  d E =-.345728E-12
  in kB      -4.77258  -164.59952    -3.27522     0.00000     0.00000     0.00000
  largest force 42.9 meV/Å
point 7
DAV:  16    -0.285156904409E+03    0.10005E-05   -0.25951E-06  1456   0.131E-02
   1 F= -.28515690E+03 E0= -.28515690E+03  d E =-.124005E-19
  in kB      -4.82894  -167.66377    -2.93633     0.00000     0.00000     0.00000
  largest force 57.9 meV/Å
point 8
DAV:  13    -0.285153015899E+03   -0.12729E-05   -0.56410E-06  2144   0.141E-02
   1 F= -.28515302E+03 E0= -.28515302E+03  d E =-.318685E-24
  in kB      -1.99007  -169.59135    -8.36947     0.00000     0.00000     0.00000
  largest force 376.9 meV/Å
point 9
DAV:  13    -0.285159817725E+03    0.27056E-06   -0.14819E-06  1344   0.138E-02
   1 F= -.28515982E+03 E0= -.28515982E+03  d E =-.122887E-19
  in kB      -5.22187  -168.12224    -4.63928     0.00000     0.00000     0.00000
  largest force 20.0 meV/Å
point 10
DAV:  14    -0.285163245956E+03   -0.35849E-07   -0.26379E-06  1408   0.135E-02
   1 F= -.28516325E+03 E0= -.28516325E+03  d E =-.187768E-22
  in kB      -5.23216  -168.98326    -5.66815     0.00000     0.00000     0.00000
  largest force 43.0 meV/Å
point 11
DAV:  15    -0.285165162259E+03   -0.59808E-07   -0.46802E-06  1928   0.164E-02
   1 F= -.28516516E+03 E0= -.28516516E+03  d E =-.462445E-12
  in kB      -5.20175  -170.96897    -6.27272     0.00000     0.00000     0.00000
  largest force 38.0 meV/Å
point 12
DAV:  12    -0.285164708281E+03   -0.49716E-06   -0.49858E-06  1784   0.147E-02
   1 F= -.28516471E+03 E0= -.28516471E+03  d E =-.335963E-12
  in kB      -4.97368  -171.48948    -5.83261     0.00000     0.00000     0.00000
  largest force 8.9 meV/Å
point 13
DAV:  11    -0.285165682486E+03   -0.54677E-06   -0.12639E-05  2280   0.195E-02
   1 F= -.28516568E+03 E0= -.28516568E+03  d E =-.317223E-12
  in kB      -4.45271  -170.36999    -4.92978     0.00000     0.00000     0.00000
  largest force 8.4 meV/Å
```

The last point's cell, positions and forces are:

```
  volume of cell :      445.37
      direct lattice vectors                 reciprocal lattice vectors
     3.923378141 -6.565637200  0.000000000     0.127441195 -0.076154071  0.000000000
     3.923378141  6.565637200  0.000000000     0.127441195  0.076154071 -0.000000000
     0.000000000  0.000000000  8.644775572    -0.000000000  0.000000000  0.115676803

 POSITION                                       TOTAL-FORCE (eV/Angst)
 -----------------------------------------------------------------------------------
      5.54279     -1.85564      2.40291        -0.002554     -0.001840     -0.001691
      5.54279      1.85564      6.24187        -0.002554      0.001840      0.001691
      2.30397      1.85564      6.72530         0.002554      0.001840     -0.001691
      2.30397     -1.85564      1.91948         0.002554     -0.001840      0.001691
      1.96477      3.13061      6.28132        -0.003267     -0.001605     -0.001106
      1.96477     -3.13061      2.36346        -0.003267      0.001605      0.001106
      1.98280     -0.64304      2.63118         0.003096      0.004829      0.003216
      2.83235      1.67805      7.96957        -0.006144      0.001292      0.005625
      2.83235     -1.67805      0.67521        -0.006144     -0.001292     -0.005625
      1.98280      0.64304      6.01359         0.003096     -0.004829     -0.003216
      5.86396      0.64304      6.95357        -0.003096     -0.004829      0.003216
      5.01441     -1.67805      3.64718         0.006144     -0.001292      0.005625
      5.86396     -0.64304      1.69121        -0.003096      0.004829     -0.003216
      5.01441      1.67805      4.99760         0.006144      0.001292     -0.005625
      5.88199     -3.13061      1.95893         0.003267      0.001605     -0.001106
      5.88199      3.13061      6.68585         0.003267     -0.001605      0.001106
      2.18591     -0.00000      4.32239         0.002240      0.000000     -0.000000
      2.95749      0.00000      0.00000        -0.002044      0.000000     -0.000000
      5.66085     -0.00000      0.00000        -0.002240      0.000000     -0.000000
      4.88927     -0.00000      4.32239         0.002044      0.000000     -0.000000
      5.65300      1.44512      2.14441        -0.002038      0.000954     -0.005094
      5.65300     -1.44512      6.50037        -0.002038     -0.000954      0.005094
      2.19376     -1.44512      6.46680         0.002038     -0.000954     -0.005094
      2.19376      1.44512      2.17798         0.002038      0.000954      0.005094
      3.86928      3.98046      4.24337         0.001818      0.000078     -0.001587
      3.97747     -3.98046      8.56576        -0.001818     -0.000078     -0.001587
      3.97747      3.98046      0.07902        -0.001818      0.000078      0.001587
      3.86928     -3.98046      4.40140         0.001818     -0.000078      0.001587
 -----------------------------------------------------------------------------------
    total drift:                                0.000000     -0.000008      0.000000
```

The levels, in eV, are:

```
on the mesh  k = 0.0000 0.0000 0.0000  highest filled 1.8526  lowest empty 3.3333
```

The gap is 3.3333 − 1.8526 = 1.4807 eV.

Step 6:

```
point 1
DAV:  20    -0.283526951131E+03   -0.10625E-05   -0.12804E-05  2312   0.213E-02
   1 F= -.28352695E+03 E0= -.28352695E+03  d E =-.375729E-18
  in kB     -10.33457  -228.04489   -27.13751     0.00000     0.00000     0.00000
  largest force 926.7 meV/Å
point 2
DAV:  16    -0.283789698427E+03   -0.23722E-06   -0.20617E-06  1440   0.105E-02
   1 F= -.28378970E+03 E0= -.28378970E+03  d E =-.418146E-28
  in kB      -6.45646  -181.37380   -16.09933     0.00000     0.00000     0.00000
  largest force 147.0 meV/Å
point 3
DAV:  16    -0.283890790362E+03    0.59837E-07   -0.13466E-06  1344   0.960E-03
   1 F= -.28389079E+03 E0= -.28389079E+03  d E =-.670318E-25
  in kB      -4.10759  -157.77046   -11.17481     0.00000     0.00000     0.00000
  largest force 110.7 meV/Å
point 4
DAV:  15    -0.283967387964E+03    0.27708E-06   -0.22146E-06  1376   0.151E-02
   1 F= -.28396739E+03 E0= -.28396739E+03  d E =-.780413E-23
  in kB      -2.03003  -137.33071    -9.68350     0.00000     0.00000     0.00000
  largest force 108.0 meV/Å
point 5
DAV:  15    -0.284056123921E+03    0.28676E-06   -0.39237E-06  1656   0.200E-02
   1 F= -.28405612E+03 E0= -.28405612E+03  d E =-.106402E-22
  in kB      -2.48885  -116.60352    -9.60497     0.00000     0.00000     0.00000
  largest force 127.0 meV/Å
point 6
DAV:  15    -0.284149901014E+03    0.15789E-06   -0.11764E-06  1344   0.102E-02
   1 F= -.28414990E+03 E0= -.28414990E+03  d E =-.822562E-11
  in kB      -3.10187   -99.62908   -10.59935     0.00000     0.00000     0.00000
  largest force 135.0 meV/Å
point 7
DAV:  18    -0.284272469791E+03   -0.45868E-06   -0.18091E-06  1352   0.981E-03
   1 F= -.28427247E+03 E0= -.28427247E+03  d E =-.176576E-16
  in kB      -2.52209   -81.16558   -11.27117     0.00000     0.00000     0.00000
  largest force 149.4 meV/Å
point 8
DAV:  15    -0.284407851986E+03    0.13684E-05   -0.11113E-05  2408   0.221E-02
   1 F= -.28440785E+03 E0= -.28440785E+03  d E =-.121310E-19
  in kB      -1.31631   -64.93563   -14.09546     0.00000     0.00000     0.00000
  largest force 106.3 meV/Å
point 9
DAV:  14    -0.284498922890E+03    0.78183E-06   -0.92715E-06  2200   0.276E-02
   1 F= -.28449892E+03 E0= -.28449892E+03  d E =-.100184E-16
  in kB       1.70513   -56.47523   -15.35563     0.00000     0.00000     0.00000
  largest force 162.3 meV/Å
point 10
DAV:  13    -0.284589629036E+03    0.11612E-05   -0.10344E-05  2408   0.302E-02
   1 F= -.28458963E+03 E0= -.28458963E+03  d E =-.111814E-13
  in kB       2.43703   -47.49431   -13.87865     0.00000     0.00000     0.00000
  largest force 212.5 meV/Å
point 11
DAV:  20    -0.284704782568E+03   -0.75087E-06   -0.75504E-06  2088   0.203E-02
   1 F= -.28470478E+03 E0= -.28470478E+03  d E =-.176707E-18
  in kB       0.80215   -42.67649   -16.14923     0.00000     0.00000     0.00000
  largest force 317.0 meV/Å
point 12
DAV:  21    -0.284813466794E+03    0.10882E-05   -0.26639E-06  1296   0.137E-02
   1 F= -.28481347E+03 E0= -.28481347E+03  d E =-.338416E-11
  in kB      -0.50981   -34.75513   -16.90036     0.00000     0.00000     0.00000
  largest force 332.8 meV/Å
point 13
DAV:  16    -0.284940405606E+03    0.11743E-05   -0.37790E-06  1712   0.145E-02
   1 F= -.28494041E+03 E0= -.28494041E+03  d E =-.139791E-19
  in kB       5.67183   -24.69405   -11.24701     0.00000     0.00000     0.00000
  largest force 281.7 meV/Å
point 14
DAV:  20    -0.285017600826E+03   -0.63826E-06   -0.21079E-06  1248   0.102E-02
   1 F= -.28501760E+03 E0= -.28501760E+03  d E =-.765126E-17
  in kB       8.70480   -28.63299    -7.70881     0.00000     0.00000     0.00000
  largest force 597.3 meV/Å
point 15
DAV:  16    -0.285128007627E+03    0.26391E-06   -0.25011E-06  1424   0.801E-03
   1 F= -.28512801E+03 E0= -.28512801E+03  d E =-.960438E-22
  in kB      -5.68016   -38.34080   -23.03908     0.00000     0.00000     0.00000
  largest force 321.9 meV/Å
point 16
DAV:  16    -0.285215090565E+03    0.64922E-06   -0.47734E-06  1832   0.205E-02
   1 F= -.28521509E+03 E0= -.28521509E+03  d E =-.712447E-26
  in kB      -2.31281   -32.62993   -11.43184     0.00000     0.00000     0.00000
  largest force 180.4 meV/Å
point 17
DAV:  14    -0.285291444639E+03    0.73545E-07   -0.92253E-06  2296   0.188E-02
   1 F= -.28529144E+03 E0= -.28529144E+03  d E =-.149632E-20
  in kB      -2.49725   -33.14935   -12.54157     0.00000     0.00000     0.00000
  largest force 142.2 meV/Å
point 18
DAV:  13    -0.285324582699E+03    0.27835E-06   -0.48739E-06  1896   0.276E-02
   1 F= -.28532458E+03 E0= -.28532458E+03  d E =-.841051E-28
  in kB      -7.07201   -36.39878    -4.82537     0.00000     0.00000     0.00000
  largest force 255.9 meV/Å
```

The last point's cell, positions and forces are:

```
  volume of cell :      404.45
      direct lattice vectors                 reciprocal lattice vectors
     4.406919436 -6.762606300  0.000000000     0.113457940 -0.073935991  0.000000000
     4.406919436  6.762606300  0.000000000     0.113457940  0.073935991 -0.000000000
     0.000000000  0.000000000  6.785625527    -0.000000000  0.000000000  0.147370349

 POSITION                                       TOTAL-FORCE (eV/Angst)
 -----------------------------------------------------------------------------------
      6.09874     -2.08810      2.03397         0.156458     -0.194157     -0.009969
      6.09874      2.08810      4.75165         0.156458      0.194157      0.009969
      2.71510      2.08810      5.42679        -0.156458      0.194157     -0.009969
      2.71510     -2.08810      1.35884        -0.156458     -0.194157      0.009969
      2.37943      3.40377      5.28734         0.048815     -0.099249      0.111963
      2.37943     -3.40377      1.49829         0.048815      0.099249     -0.111963
      1.99985     -1.08038      1.96930         0.162300     -0.049198     -0.052784
      3.72538      1.77445      6.37347        -0.084589      0.073401     -0.174131
      3.72538     -1.77445      0.41215        -0.084589     -0.073401      0.174131
      1.99985      1.08038      4.81632         0.162300      0.049198      0.052784
      6.81399      1.08038      5.36211        -0.162300      0.049198     -0.052784
      5.08846     -1.77445      2.98066         0.084589     -0.073401     -0.174131
      6.81399     -1.08038      1.42351        -0.162300     -0.049198      0.052784
      5.08846      1.77445      3.80496         0.084589      0.073401      0.174131
      6.43441     -3.40377      1.89453        -0.048815      0.099249      0.111963
      6.43441      3.40377      4.89110        -0.048815     -0.099249     -0.111963
      2.36239     -0.00000      3.39281         0.012375      0.000000      0.000000
      3.94555      0.00000      0.00000        -0.003757      0.000000      0.000000
      6.45145      0.00000      0.00000        -0.012375      0.000000      0.000000
      4.86829     -0.00000      3.39281         0.003757      0.000000      0.000000
      5.63390      1.87768      1.91320         0.167920      0.183813     -0.059317
      5.63390     -1.87768      4.87243         0.167920     -0.183813      0.059317
      3.17994     -1.87768      5.30601        -0.167920     -0.183813     -0.059317
      3.17994      1.87768      1.47961        -0.167920      0.183813      0.059317
      4.33946      4.49139      3.41438        -0.037163      0.034735      0.021584
      4.47438     -4.49139      0.02157         0.037163     -0.034735      0.021584
      4.47438      4.49139      6.76405         0.037163      0.034735     -0.021584
      4.33946     -4.49139      3.37124        -0.037163     -0.034735     -0.021584
 -----------------------------------------------------------------------------------
    total drift:                                0.000000     -0.000014     -0.000000
```

The levels, in eV, are:

```
on the mesh  k = 0.0000 0.0000 0.0000  highest filled 2.8101  lowest empty 3.6363
on the mesh  k = -0.3333 0.3333 0.0000  highest filled 2.7728  lowest empty 3.4551
```

The gap is 3.4551 − 2.8101 = 0.6450 eV.

The table follows the longest of each kind of bond that the unstrained crystal has, which are the contacts within 1.2 times an atom's nearest distance and under 1 Å longer than the sum of the covalent radii, or else under 1.1 times that sum, counting only a cation's distances to anions. Together, the steps are:

| strain (%) | stress (GPa) | energy (meV/atom) | volume (Å³/atom) | space group | gap on the mesh (eV) | longest B–O (Å) | longest Cu–O (Å) | longest Rb–O (Å) |
| --- | --- | --- | --- | --- | --- | --- | --- | --- |
| 0.00 | -0.032 | 0.00 | 16.026 | C2221 | 1.852 | 1.405 | 1.827 | 2.845 |
| 3.00 | 2.682 | 3.45 | 15.947 | C2221 | 1.920 | 1.412 | 1.843 | 2.885 |
| 6.09 | 7.378 | 17.89 | 15.896 | C2221 | 1.854 | 1.424 | 1.886 | 2.905 |
| 9.27 | 11.908 | 46.22 | 15.960 | C2221 | 1.738 | 1.436 | 1.945 | 2.918 |
| 12.55 | 15.282 | 86.51 | 15.994 | C2221 | 1.616 | 1.444 | 2.022 | 2.928 |
| 15.93 | 16.604 | 134.14 | 15.906 | C2221 | 1.481 | 1.442 | 2.147 | 2.983 |
| 19.41 | 3.163 | 128.47 | 14.445 | C2221 | 0.645 | 1.420 | 3.222 | 3.717 |

At step 6 the atoms were still moving when the relaxation stopped, with a force of 256 meV/Å, so that row is no relaxed state. In the relaxed steps the other five stresses stay within 0.041 GPa of the unstrained cell's. The first step's rise in stress over its strain is 90.5 GPa, where the elastic tensor, calculated separately, gives 58.9 for a very small one. The work of a step is the mean of stress times volume at its two ends, times its logarithmic strain, summed over the components. Up to step 5 that comes to 133.1 meV per atom, against a rise in energy of 134.1.

The stress was at its highest in the last relaxed step, and the next step did not settle, so that stress, 16.60 GPa at a strain of 15.9%, is only a lower bound on this path's strength. By the last relaxed step a new bond has formed, Rb–O, from 3.70 Å at rest to 3.03, so the structure is rearranging and not only stretching. A contact that was no bond at rest counts as a new one once it comes from beyond 1.25 to within 1.15 times its atom's nearest distance at rest, or from beyond 1.5 to within 1.2, if it is then under 1 Å longer than the sum of the covalent radii.

### The pull along [1 0 0]

In Cartesian axes the pull is along (1.00, 0.00, 0.00). Each step adds a strain of 3% to the last cell. Step 4, where the stress falls, started without a guess.

Step 1:

```
point 1
DAV:  16    -0.288860173316E+03   -0.59990E-06   -0.17902E-06  1352   0.115E-02
   1 F= -.28886017E+03 E0= -.28886017E+03  d E =-.253965E-14
  in kB      -9.85708    -2.67081    -4.20441     0.00000     0.00000     0.00000
  largest force 53.6 meV/Å
point 2
DAV:  26    -0.288879411065E+03    0.13272E-05   -0.36929E-06  1360   0.116E-02
   1 F= -.28887941E+03 E0= -.28887941E+03  d E =-.862685E-21
  in kB     -10.84965    -8.46441   -14.52086     0.00000     0.00000     0.00000
  largest force 369.1 meV/Å
point 3
DAV:  13    -0.288888597277E+03    0.79811E-06   -0.26912E-06  1448   0.161E-02
   1 F= -.28888860E+03 E0= -.28888860E+03  d E =-.398745E-17
  in kB     -10.42049    -3.84782    -3.95691     0.00000     0.00000     0.00000
  largest force 39.2 meV/Å
point 4
DAV:  16    -0.288891289426E+03    0.90084E-06   -0.15535E-06  1224   0.706E-03
   1 F= -.28889129E+03 E0= -.28889129E+03  d E =-.117751E-19
  in kB     -11.09080    -4.66058    -5.85013     0.00000     0.00000     0.00000
  largest force 30.0 meV/Å
point 5
DAV:  10    -0.288892119964E+03   -0.75622E-06   -0.28234E-06  1552   0.131E-02
   1 F= -.28889212E+03 E0= -.28889212E+03  d E =-.484919E-18
  in kB     -11.04243    -4.12220    -5.44549     0.00000     0.00000     0.00000
  largest force 28.1 meV/Å
point 6
DAV:  17    -0.288854912243E+03    0.12492E-05   -0.57993E-06  2080   0.277E-02
   1 F= -.28885491E+03 E0= -.28885491E+03  d E =-.212763E-20
  in kB     -12.18566    -7.24727   -13.21038     0.00000     0.00000     0.00000
  largest force 445.9 meV/Å
point 7
DAV:  20    -0.288892089538E+03    0.96525E-06   -0.16247E-06  1256   0.130E-02
   1 F= -.28889209E+03 E0= -.28889209E+03  d E =-.427087E-17
  in kB     -11.49366    -3.60764    -4.42415     0.00000     0.00000     0.00000
  largest force 18.7 meV/Å
point 8
DAV:   9    -0.288892299716E+03    0.34714E-07   -0.54866E-06  1968   0.127E-02
   1 F= -.28889230E+03 E0= -.28889230E+03  d E =-.440319E-18
  in kB     -10.95620    -3.26343    -4.40959     0.00000     0.00000     0.00000
  largest force 10.9 meV/Å
point 9
DAV:  13    -0.288892015796E+03    0.42790E-07   -0.25763E-06  1536   0.145E-02
   1 F= -.28889202E+03 E0= -.28889202E+03  d E =-.296546E-18
  in kB     -10.71298    -4.65608    -5.77424     0.00000     0.00000     0.00000
  largest force 31.0 meV/Å
point 10
DAV:  10    -0.288892547062E+03    0.37633E-06   -0.34137E-06  1600   0.146E-02
   1 F= -.28889255E+03 E0= -.28889255E+03  d E =-.736772E-19
  in kB     -11.22974    -4.04148    -4.97608     0.00000     0.00000     0.00000
  largest force 8.6 meV/Å
```

The last point's cell, positions and forces are:

```
  volume of cell :      457.93
      direct lattice vectors                 reciprocal lattice vectors
     4.103623000 -5.637175375  0.000000000     0.121843551 -0.088696903  0.000000000
     4.103623000  5.637175375  0.000000000     0.121843551  0.088696903 -0.000000000
     0.000000000  0.000000000  9.897843764    -0.000000000  0.000000000  0.101032106

 POSITION                                       TOTAL-FORCE (eV/Angst)
 -----------------------------------------------------------------------------------
      5.81048     -1.47778      2.53317         0.001225      0.000324      0.000662
      5.81048      1.47778      7.36468         0.001225     -0.000324     -0.000662
      2.39677      1.47778      7.48209        -0.001225     -0.000324      0.000662
      2.39677     -1.47778      2.41576        -0.001225      0.000324     -0.000662
      2.06921      2.60608      6.78860        -0.007532     -0.003881      0.001236
      2.06921     -2.60608      3.10924        -0.007532      0.003881     -0.001236
      2.55935     -0.30034      3.16389        -0.002421      0.002390     -0.000491
      2.53067      1.45479      8.83055         0.002873      0.000153     -0.002033
      2.53067     -1.45479      1.06729         0.002873     -0.000153      0.002033
      2.55935      0.30034      6.73395        -0.002421     -0.002390      0.000491
      5.64790      0.30034      8.11281         0.002421     -0.002390     -0.000491
      5.67658     -1.45479      3.88163        -0.002873     -0.000153     -0.002033
      5.64790     -0.30034      1.78503         0.002421      0.002390      0.000491
      5.67658      1.45479      6.01621        -0.002873      0.000153      0.002033
      6.13804     -2.60608      1.83968         0.007532      0.003881      0.001236
      6.13804      2.60608      8.05817         0.007532     -0.003881     -0.001236
      2.72006     -0.00000      4.94892         0.000592      0.000000     -0.000000
      2.71237     -0.00000      0.00000        -0.002255      0.000000     -0.000000
      5.48719      0.00000      0.00000        -0.000592      0.000000     -0.000000
      5.49488      0.00000      4.94892         0.002255      0.000000     -0.000000
      5.81083      1.37770      2.48427         0.001482     -0.002973     -0.000377
      5.81083     -1.37770      7.41357         0.001482      0.002973      0.000377
      2.39641     -1.37770      7.43320        -0.001482      0.002973     -0.000377
      2.39641      1.37770      2.46465        -0.001482     -0.002973      0.000377
      4.08103      3.41033      4.93423        -0.002740      0.000827      0.001177
      4.12622     -3.41033      9.88315         0.002740     -0.000827      0.001177
      4.12622      3.41033      0.01469         0.002740      0.000827     -0.001177
      4.08103     -3.41033      4.96361        -0.002740     -0.000827     -0.001177
 -----------------------------------------------------------------------------------
    total drift:                                0.000000     -0.000002     -0.000000
```

The levels, in eV, are:

```
on the mesh  k = 0.0000 0.0000 0.0000  highest filled 2.1240  lowest empty 3.9057
```

The gap is 3.9057 − 2.1240 = 1.7817 eV.

Step 2:

```
point 1
DAV:  19    -0.288790444441E+03    0.50222E-06   -0.89772E-06  2400   0.194E-02
   1 F= -.28879044E+03 E0= -.28879044E+03  d E =-.572758E-20
  in kB     -15.90915    -2.55826    -3.70809     0.00000     0.00000     0.00000
  largest force 42.3 meV/Å
point 2
DAV:  19    -0.288804898775E+03    0.78811E-06   -0.20901E-06  1288   0.102E-02
   1 F= -.28880490E+03 E0= -.28880490E+03  d E =-.147356E-13
  in kB     -16.81056    -6.55503   -10.28797     0.00000     0.00000     0.00000
  largest force 200.8 meV/Å
point 3
DAV:  10    -0.288808315199E+03    0.13029E-06   -0.96266E-06  2416   0.166E-02
   1 F= -.28880832E+03 E0= -.28880832E+03  d E =-.607937E-14
  in kB     -16.36500    -3.80074    -4.12845     0.00000     0.00000     0.00000
  largest force 19.2 meV/Å
point 4
DAV:  11    -0.288808337962E+03    0.69188E-06   -0.28371E-06  1472   0.196E-02
   1 F= -.28880834E+03 E0= -.28880834E+03  d E =-.533254E-14
  in kB     -16.17279    -3.67458    -4.33538     0.00000     0.00000     0.00000
  largest force 19.0 meV/Å
point 5
DAV:   9    -0.288808568548E+03   -0.22123E-06   -0.17799E-06  1424   0.836E-03
   1 F= -.28880857E+03 E0= -.28880857E+03  d E =-.738869E-14
  in kB     -16.13191    -3.64350    -4.58965     0.00000     0.00000     0.00000
  largest force 9.9 meV/Å
point 6
DAV:  11    -0.288808557759E+03    0.10223E-05   -0.82110E-06  2248   0.184E-02
   1 F= -.28880856E+03 E0= -.28880856E+03  d E =-.752083E-14
  in kB     -16.27268    -3.92645    -5.43970     0.00000     0.00000     0.00000
  largest force 27.4 meV/Å
point 7
DAV:   9    -0.288808658660E+03   -0.78275E-07   -0.16643E-06  1384   0.844E-03
   1 F= -.28880866E+03 E0= -.28880866E+03  d E =-.282858E-14
  in kB     -16.56013    -4.13469    -5.45022     0.00000     0.00000     0.00000
  largest force 18.4 meV/Å
point 8
DAV:   9    -0.288808776876E+03   -0.20432E-06   -0.25789E-06  1432   0.113E-02
   1 F= -.28880878E+03 E0= -.28880878E+03  d E =-.113365E-14
  in kB     -16.40838    -3.62449    -4.38081     0.00000     0.00000     0.00000
  largest force 17.0 meV/Å
point 9
DAV:   8    -0.288808760258E+03   -0.32073E-06   -0.34928E-06  1632   0.135E-02
   1 F= -.28880876E+03 E0= -.28880876E+03  d E =-.185468E-14
  in kB     -16.49338    -3.69654    -4.50914     0.00000     0.00000     0.00000
  largest force 11.5 meV/Å
point 10
DAV:  10    -0.288808325419E+03    0.95400E-06   -0.75945E-06  2368   0.167E-02
   1 F= -.28880833E+03 E0= -.28880833E+03  d E =-.379924E-13
  in kB     -17.22526    -4.32048    -5.50348     0.00000     0.00000     0.00000
  largest force 60.5 meV/Å
point 11
DAV:  10    -0.288808858105E+03   -0.89625E-06   -0.20661E-06  1400   0.109E-02
   1 F= -.28880886E+03 E0= -.28880886E+03  d E =-.376876E-14
  in kB     -17.02895    -4.20699    -5.46467     0.00000     0.00000     0.00000
  largest force 13.5 meV/Å
point 12
DAV:   9    -0.288808969566E+03   -0.46410E-06   -0.25945E-06  1504   0.107E-02
   1 F= -.28880897E+03 E0= -.28880897E+03  d E =-.304634E-14
  in kB     -16.45694    -3.71207    -4.98266     0.00000     0.00000     0.00000
  largest force 17.0 meV/Å
```

The last point's cell, positions and forces are:

```
  volume of cell :      468.18
      direct lattice vectors                 reciprocal lattice vectors
     4.226731700 -5.613872589  0.000000000     0.118294710 -0.089065078  0.000000000
     4.226731700  5.613872589  0.000000000     0.118294710  0.089065078 -0.000000000
     0.000000000  0.000000000  9.865457961    -0.000000000  0.000000000  0.101363769

 POSITION                                       TOTAL-FORCE (eV/Angst)
 -----------------------------------------------------------------------------------
      5.98619     -1.48100      2.52157        -0.003782     -0.005023      0.002680
      5.98619      1.48100      7.34389        -0.003782      0.005023     -0.002680
      2.46728      1.48100      7.45430         0.003782      0.005023      0.002680
      2.46728     -1.48100      2.41116         0.003782     -0.005023     -0.002680
      2.15489      2.60366      6.74470        -0.002884     -0.009780      0.008687
      2.15489     -2.60366      3.12075        -0.002884      0.009780     -0.008687
      2.67561     -0.30401      3.14952        -0.002424     -0.008489     -0.007938
      2.55492      1.46282      8.80710        -0.000139     -0.001493     -0.016894
      2.55492     -1.46282      1.05836        -0.000139      0.001493      0.016894
      2.67561      0.30401      6.71594        -0.002424      0.008489      0.007938
      5.77785      0.30401      8.08225         0.002424      0.008489     -0.007938
      5.89854     -1.46282      3.87437         0.000139      0.001493     -0.016894
      5.77785     -0.30401      1.78321         0.002424     -0.008489      0.007938
      5.89854      1.46282      5.99109         0.000139     -0.001493      0.016894
      6.29857     -2.60366      1.81198         0.002884      0.009780      0.008687
      6.29857      2.60366      8.05348         0.002884     -0.009780     -0.008687
      2.80061      0.00000      4.93273         0.002409      0.000000     -0.000000
      2.72323     -0.00000      0.00000         0.001032      0.000000     -0.000000
      5.65286     -0.00000      0.00000        -0.002409      0.000000     -0.000000
      5.73023     -0.00000      4.93273        -0.001032      0.000000     -0.000000
      6.00349      1.36374      2.48847         0.005305      0.002808      0.002117
      6.00349     -1.36374      7.37699         0.005305     -0.002808     -0.002117
      2.44997     -1.36374      7.42120        -0.005305     -0.002808      0.002117
      2.44997      1.36374      2.44426        -0.005305      0.002808     -0.002117
      4.20628      3.35094      4.90178        -0.002052      0.000731     -0.000467
      4.24718     -3.35094      9.83451         0.002052     -0.000731     -0.000467
      4.24718      3.35094      0.03095         0.002052      0.000731      0.000467
      4.20628     -3.35094      4.96368        -0.002052     -0.000731      0.000467
 -----------------------------------------------------------------------------------
    total drift:                                0.000000     -0.000006      0.000000
```

The levels, in eV, are:

```
on the mesh  k = 0.0000 0.0000 0.0000  highest filled 2.0281  lowest empty 3.7504
```

The gap is 3.7504 − 2.0281 = 1.7223 eV.

Step 3:

```
point 1
DAV:  17    -0.288659647957E+03    0.60500E-06   -0.70596E-06  2064   0.146E-02
   1 F= -.28865965E+03 E0= -.28865965E+03  d E =-.153528E-28
  in kB     -25.77396    -9.67058    -9.25407     0.00000     0.00000     0.00000
  largest force 76.3 meV/Å
point 2
DAV:  17    -0.288682306381E+03   -0.28535E-06   -0.22227E-06  1320   0.150E-02
   1 F= -.28868231E+03 E0= -.28868231E+03  d E =-.460806E-13
  in kB     -20.35666    -4.75533    -6.21577     0.00000     0.00000     0.00000
  largest force 32.2 meV/Å
point 3
DAV:  10    -0.288683314923E+03    0.20211E-06   -0.41327E-06  1816   0.130E-02
   1 F= -.28868331E+03 E0= -.28868331E+03  d E =-.130441E-14
  in kB     -19.92407    -3.61951    -4.63703     0.00000     0.00000     0.00000
  largest force 9.6 meV/Å
point 4
DAV:  12    -0.288682977711E+03    0.56203E-07   -0.38579E-06  1600   0.195E-02
   1 F= -.28868298E+03 E0= -.28868298E+03  d E =-.563042E-16
  in kB     -19.27245    -3.31053    -4.20500     0.00000     0.00000     0.00000
  largest force 13.2 meV/Å
point 5
DAV:   9    -0.288683349347E+03    0.24492E-06   -0.38678E-06  1640   0.156E-02
   1 F= -.28868335E+03 E0= -.28868335E+03  d E =-.668964E-15
  in kB     -19.73690    -3.53595    -4.36138     0.00000     0.00000     0.00000
  largest force 6.7 meV/Å
```

The last point's cell, positions and forces are:

```
  volume of cell :      480.44
      direct lattice vectors                 reciprocal lattice vectors
     4.353533700 -5.608517285  0.000000000     0.114849232 -0.089150122  0.000000000
     4.353533700  5.608517285  0.000000000     0.114849232  0.089150122 -0.000000000
     0.000000000  0.000000000  9.838335326    -0.000000000  0.000000000  0.101643212

 POSITION                                       TOTAL-FORCE (eV/Angst)
 -----------------------------------------------------------------------------------
      6.19145     -1.47719      2.50922        -0.001519      0.000338     -0.001022
      6.19145      1.47719      7.32911        -0.001519     -0.000338      0.001022
      2.51562      1.47719      7.42839         0.001519     -0.000338     -0.001022
      2.51562     -1.47719      2.40994         0.001519      0.000338      0.001022
      2.24081      2.59793      6.70170        -0.002826     -0.001039     -0.001867
      2.24081     -2.59793      3.13664        -0.002826      0.001039      0.001867
      2.74084     -0.29448      3.13527         0.000961      0.001883      0.000015
      2.55978      1.46602      8.78291         0.005807      0.000371      0.002740
      2.55978     -1.46602      1.05542         0.005807     -0.000371     -0.002740
      2.74084      0.29448      6.70306         0.000961     -0.001883     -0.000015
      5.96623      0.29448      8.05444        -0.000961     -0.001883      0.000015
      6.14729     -1.46602      3.86375        -0.005807     -0.000371      0.002740
      5.96623     -0.29448      1.78390        -0.000961      0.001883     -0.000015
      6.14729      1.46602      5.97459        -0.005807      0.000371     -0.002740
      6.46625     -2.59793      1.78253         0.002826      0.001039     -0.001867
      6.46625      2.59793      8.05580         0.002826     -0.001039      0.001867
      2.82122      0.00000      4.91917        -0.002464     -0.000000      0.000000
      2.69939     -0.00000      0.00000        -0.006699     -0.000000      0.000000
      5.88585     -0.00000      0.00000         0.002464     -0.000000      0.000000
      6.00767     -0.00000      4.91917         0.006699      0.000000      0.000000
      6.22868      1.36473      2.49766         0.002418     -0.003484     -0.000997
      6.22868     -1.36473      7.34068         0.002418      0.003484      0.000997
      2.47839     -1.36473      7.41682        -0.002418      0.003484     -0.000997
      2.47839      1.36473      2.42151        -0.002418     -0.003484      0.000997
      4.33753      3.26941      4.87623        -0.001024      0.002500      0.000153
      4.36954     -3.26941      9.79539         0.001024     -0.002500      0.000153
      4.36954      3.26941      0.04294         0.001024      0.002500     -0.000153
      4.33753     -3.26941      4.96211        -0.001024     -0.002500     -0.000153
 -----------------------------------------------------------------------------------
    total drift:                               -0.000000     -0.000006     -0.000000
```

The levels, in eV, are:

```
on the mesh  k = 0.0000 0.0000 0.0000  highest filled 1.8885  lowest empty 3.5843
```

The gap is 3.5843 − 1.8885 = 1.6958 eV.

Step 4:

```
point 1
DAV:  17    -0.288505408467E+03   -0.64396E-06   -0.12507E-05  2552   0.160E-02
   1 F= -.28850541E+03 E0= -.28850541E+03  d E =-.296325E-20
  in kB     -27.86970    -8.99823    -8.09296     0.00000     0.00000     0.00000
  largest force 63.2 meV/Å
point 2
DAV:  14    -0.288535528652E+03    0.46624E-06   -0.83718E-06  2008   0.372E-02
   1 F= -.28853553E+03 E0= -.28853553E+03  d E =-.217628E-20
  in kB     -21.99222    -4.35013    -5.94891     0.00000     0.00000     0.00000
  largest force 37.3 meV/Å
point 3
DAV:  16    -0.288544535725E+03   -0.34350E-06   -0.27816E-06  1504   0.169E-02
   1 F= -.28854454E+03 E0= -.28854454E+03  d E =-.842333E-24
  in kB     -19.65805    -4.11132    -5.22290     0.00000     0.00000     0.00000
  largest force 75.5 meV/Å
point 4
DAV:  21    -0.288549739508E+03    0.68733E-06   -0.42943E-06  1736   0.206E-02
   1 F= -.28854974E+03 E0= -.28854974E+03  d E =-.182455E-29
  in kB     -16.22585    -6.64741    -3.43198     0.00000     0.00000     0.00000
  largest force 138.4 meV/Å
point 5
DAV:  12    -0.288551836045E+03   -0.62435E-07   -0.25160E-06  1472   0.167E-02
   1 F= -.28855184E+03 E0= -.28855184E+03  d E =-.336692E-29
  in kB     -17.61095    -3.48906    -3.00950     0.00000     0.00000     0.00000
  largest force 81.9 meV/Å
point 6
DAV:  11    -0.288552301825E+03    0.69107E-06   -0.57616E-06  1936   0.228E-02
   1 F= -.28855230E+03 E0= -.28855230E+03  d E =-.666069E-29
  in kB     -17.33555    -3.59032    -5.29522     0.00000     0.00000     0.00000
  largest force 42.9 meV/Å
point 7
DAV:   9    -0.288552789057E+03   -0.10644E-05   -0.93676E-06  1912   0.228E-02
   1 F= -.28855279E+03 E0= -.28855279E+03  d E =-.592402E-29
  in kB     -17.51227    -3.95284    -4.72901     0.00000     0.00000     0.00000
  largest force 9.7 meV/Å
point 8
DAV:  13    -0.288552617580E+03    0.10553E-05   -0.87500E-07  1344   0.738E-03
   1 F= -.28855262E+03 E0= -.28855262E+03  d E =-.121439E-28
  in kB     -17.63883    -3.46455    -4.08112     0.00000     0.00000     0.00000
  largest force 11.3 meV/Å
point 9
DAV:  12    -0.288552804634E+03   -0.49728E-06   -0.20945E-06  1392   0.109E-02
   1 F= -.28855280E+03 E0= -.28855280E+03  d E =-.484331E-29
  in kB     -17.28077    -3.40928    -4.31277     0.00000     0.00000     0.00000
  largest force 12.1 meV/Å
```

The last point's cell, positions and forces are:

```
  volume of cell :      499.14
      direct lattice vectors                 reciprocal lattice vectors
     4.484139700 -5.659134267  0.000000000     0.111504109 -0.088352737  0.000000000
     4.484139700  5.659134267  0.000000000     0.111504109  0.088352737 -0.000000000
     0.000000000  0.000000000  9.834686852    -0.000000000  0.000000000  0.101680919

 POSITION                                       TOTAL-FORCE (eV/Angst)
 -----------------------------------------------------------------------------------
      6.53057     -1.47414      2.50175         0.001130     -0.004709     -0.000502
      6.53057      1.47414      7.33294         0.001130      0.004709      0.000502
      2.43771      1.47414      7.41909        -0.001130      0.004709     -0.000502
      2.43771     -1.47414      2.41559        -0.001130     -0.004709      0.000502
      2.31666      2.61105      6.67751         0.001267     -0.010552      0.005859
      2.31666     -2.61105      3.15718         0.001267      0.010552     -0.005859
      2.60692     -0.27644      3.13299        -0.000120     -0.005876      0.000032
      2.39948      1.46263      8.77350         0.000430      0.002344     -0.005875
      2.39948     -1.46263      1.06119         0.000430     -0.002344      0.005875
      2.60692      0.27644      6.70169        -0.000120      0.005876     -0.000032
      6.36136      0.27644      8.05034         0.000120      0.005876      0.000032
      6.56880     -1.46263      3.85615        -0.000430     -0.002344     -0.005875
      6.36136     -0.27644      1.78435         0.000120     -0.005876     -0.000032
      6.56880      1.46263      5.97853        -0.000430      0.002344      0.005875
      6.65162     -2.61105      1.76016        -0.001267      0.010552      0.005859
      6.65162      2.61105      8.07452        -0.001267     -0.010552     -0.005859
      2.62863     -0.00000      4.91734        -0.001043      0.000000     -0.000000
      2.46056      0.00000      0.00000        -0.000731      0.000000     -0.000000
      6.33965     -0.00000      0.00000         0.001043      0.000000     -0.000000
      6.50772      0.00000      4.91734         0.000731      0.000000     -0.000000
      6.56227      1.38402      2.51145        -0.000543     -0.000751      0.001017
      6.56227     -1.38402      7.32324        -0.000543      0.000751     -0.001017
      2.40601     -1.38402      7.42879         0.000543      0.000751      0.001017
      2.40601      1.38402      2.40589         0.000543     -0.000751     -0.001017
      4.50793      3.07248      4.90223        -0.000594      0.001124     -0.000906
      4.46035     -3.07248      9.81957         0.000594     -0.001124     -0.000906
      4.46035      3.07248      0.01512         0.000594      0.001124      0.000906
      4.50793     -3.07248      4.93246        -0.000594     -0.001124      0.000906
 -----------------------------------------------------------------------------------
    total drift:                                0.000000     -0.000000      0.000000
```

The levels, in eV, are:

```
on the mesh  k = 0.0000 0.0000 0.0000  highest filled 1.6154  lowest empty 3.3824
```

The gap is 3.3824 − 1.6154 = 1.7670 eV.

The table follows the longest of each kind of bond that the unstrained crystal has, which are the contacts within 1.2 times an atom's nearest distance and under 1 Å longer than the sum of the covalent radii, or else under 1.1 times that sum, counting only a cation's distances to anions. Together, the steps are:

| strain (%) | stress (GPa) | energy (meV/atom) | volume (Å³/atom) | space group | gap on the mesh (eV) | longest B–O (Å) | longest Cu–O (Å) | longest Rb–O (Å) |
| --- | --- | --- | --- | --- | --- | --- | --- | --- |
| 0.00 | 0.026 | 0.00 | 16.026 | C2221 | 1.852 | 1.405 | 1.827 | 2.845 |
| 3.00 | 0.702 | 1.04 | 16.355 | C2221 | 1.782 | 1.404 | 1.825 | 2.852 |
| 6.09 | 1.234 | 4.03 | 16.721 | C2221 | 1.722 | 1.405 | 1.825 | 2.857 |
| 9.27 | 1.573 | 8.51 | 17.159 | C2221 | 1.696 | 1.406 | 1.825 | 2.874 |
| 12.55 | 1.342 | 13.17 | 17.826 | C2221 | 1.767 | 1.406 | 1.824 | 2.882 |

In the relaxed steps the other five stresses stay within 0.028 GPa of the unstrained cell's. The first step's rise in stress over its strain is 22.6 GPa, where the elastic tensor, calculated separately, gives 20.9 for a very small one. The work of a step is the mean of stress times volume at its two ends, times its logarithmic strain, summed over the components. Up to step 3 that comes to 8.4 meV per atom, against a rise in energy of 8.5.

The highest stress is 1.57 GPa, at step 3, so the peak lies at a strain between 6.1 and 12.6%. If the curve bends downwards, no step rises by more than the one before it, so the peak is at most 2 × 1.573 − 1.234 = 1.91 GPa. The strength is then 1.57 to 1.91 GPa. At step 4 the bond that has stretched most in proportion, which need not be the longest, is Rb–O, from 2.78 Å at rest to 2.88.

### The shear on (0 0 1) along [1 1 0]

In Cartesian axes the plane's normal is (0.00, 0.00, 1.00), and the side that it faces slides along (0.58, 0.82, 0.00). Each step adds a strain of 4% to the last cell.

Step 1:

```
point 1
DAV:  17    -0.288848513461E+03    0.16521E-06   -0.39820E-06  2216   0.219E-02
   1 F= -.28884851E+03 E0= -.28884851E+03  d E =-.217265E-22
  in kB      -5.99997    -3.17301    -5.86439    -0.36500    -1.81330    -2.58958
  largest force 117.9 meV/Å
point 2
DAV:  17    -0.288883460539E+03    0.41297E-06   -0.38192E-06  1960   0.182E-02
   1 F= -.28888346E+03 E0= -.28888346E+03  d E =-.407215E-24
  in kB      -4.52573    -6.86120    -8.70569    -0.02491    -2.74071    -3.15786
  largest force 157.8 meV/Å
point 3
DAV:  14    -0.288892174760E+03    0.12559E-05   -0.91742E-06  2672   0.201E-02
   1 F= -.28889217E+03 E0= -.28889217E+03  d E =-.125954E-29
  in kB      -1.57062    -2.90038    -3.47961     0.25009    -3.59338    -2.43956
  largest force 102.4 meV/Å
point 4
DAV:  15    -0.288893502929E+03   -0.74615E-06   -0.10526E-05  2944   0.292E-02
   1 F= -.28889350E+03 E0= -.28889350E+03  d E =-.388418E-25
  in kB      -5.52087    -5.22022    -5.66545    -0.12091    -3.82236    -2.23070
  largest force 57.6 meV/Å
point 5
DAV:  13    -0.288894911606E+03   -0.73763E-06   -0.81324E-06  2568   0.158E-02
   1 F= -.28889491E+03 E0= -.28889491E+03  d E =-.188717E-27
  in kB      -5.38864    -5.00731    -5.71162     0.05546    -3.64918    -2.48778
  largest force 46.0 meV/Å
point 6
DAV:  13    -0.288896213058E+03   -0.83488E-07   -0.12936E-06  1680   0.872E-03
   1 F= -.28889621E+03 E0= -.28889621E+03  d E =-.610648E-11
  in kB      -5.10712    -4.48806    -5.57879     0.11824    -3.71601    -2.71206
  largest force 52.2 meV/Å
point 7
DAV:  13    -0.288897441588E+03   -0.24935E-06   -0.48336E-06  2248   0.136E-02
   1 F= -.28889744E+03 E0= -.28889744E+03  d E =-.740531E-15
  in kB      -4.41190    -3.77627    -4.76795    -0.00636    -3.50233    -2.58090
  largest force 39.2 meV/Å
point 8
DAV:   9    -0.288897839810E+03   -0.48189E-06   -0.52497E-06  2160   0.195E-02
   1 F= -.28889784E+03 E0= -.28889784E+03  d E =-.162600E-14
  in kB      -4.51218    -3.78594    -4.71120     0.04266    -3.49245    -2.38593
  largest force 15.1 meV/Å
point 9
DAV:  12    -0.288897990550E+03    0.16724E-06   -0.16772E-06  1648   0.147E-02
   1 F= -.28889799E+03 E0= -.28889799E+03  d E =-.275016E-15
  in kB      -4.80934    -4.25780    -5.12852     0.03315    -3.39988    -2.36708
  largest force 7.3 meV/Å
```

The last point's cell, positions and forces are:

```
  volume of cell :      447.15
      direct lattice vectors                 reciprocal lattice vectors
     3.978885326 -5.640778427  0.084739284     0.125752365 -0.088607693 -0.002013310
     3.970196543  5.634524193 -0.000291442     0.125938709  0.088738053 -0.006419540
     0.334232286  0.247593488  9.979491912    -0.001064128  0.000754990  0.100222411

 POSITION                                       TOTAL-FORCE (eV/Angst)
 -----------------------------------------------------------------------------------
      5.75094     -1.38310      2.64428        -0.001791      0.006087      0.000157
      5.92892      1.62016      7.48714        -0.000341      0.002296      0.004090
      2.51156      1.64431      7.51824         0.001673     -0.001339     -0.001556
      2.37053     -1.40246      2.47887         0.000541      0.003451     -0.001507
      2.08653      2.74392      6.83376         0.001778     -0.002597     -0.002659
      2.10492     -2.53639      3.18669        -0.001903     -0.000734      0.006882
      2.58246     -0.22662      3.21787        -0.000832     -0.001580     -0.001416
      2.74825      1.66646      8.85323         0.000342      0.001467      0.000152
      2.41001     -1.38486      1.12387         0.001677      0.000300      0.000155
      2.67362      0.45762      6.78151        -0.000101      0.004641      0.001294
      5.76674      0.45747      8.25865         0.002149     -0.002320      0.000788
      5.71393     -1.30876      3.99730        -0.001262      0.001087     -0.005050
      5.53180     -0.23295      1.86999         0.002731     -0.005307      0.003913
      5.69921      1.58559      6.15164        -0.000539      0.000642     -0.004737
      6.01712     -2.54074      1.97162        -0.001374     -0.004990     -0.002734
      6.34800      2.74391      8.13970        -0.000286      0.002069      0.001615
      2.81987      0.11796      4.99460         0.000609      0.000379      0.002324
      2.94700      0.26417      9.97940         0.000720      0.000532      0.000093
      5.30364     -0.00969      0.07959        -0.000220      0.000693      0.000455
      5.50361      0.13646      5.07436        -0.000496      0.001497     -0.000360
      5.65155      1.45185      2.57573        -0.006122     -0.004050      0.000302
      5.74932     -1.22921      7.54689        -0.001848      0.000565     -0.001026
      2.69566     -1.22819      7.49486         0.001826     -0.002852      0.000901
      2.46049      1.45585      2.50838         0.002343     -0.000591     -0.000799
      4.15040      3.58190      5.09240         0.000811     -0.000563      0.002389
      3.98242     -3.41677      0.14924        -0.000677      0.000401      0.003303
      4.30797      3.67524      9.90296         0.000214      0.001169     -0.003816
      4.14995     -3.32437      4.98238         0.000380     -0.000351     -0.003151
 -----------------------------------------------------------------------------------
    total drift:                                0.003310      0.031897      0.002615
```

The levels, in eV, are:

```
on the mesh  k = 0.0000 0.0000 0.0000  highest filled 2.2231  lowest empty 4.0634
```

The gap is 4.0634 − 2.2231 = 1.8403 eV.

Step 2:

```
point 1
DAV:  17    -0.288758299481E+03   -0.74335E-06   -0.95161E-06  2608   0.246E-02
   1 F= -.28875830E+03 E0= -.28875830E+03  d E =-.508273E-25
  in kB      -6.74099    -3.83378    -6.15416     0.00164    -5.48603    -4.71616
  largest force 120.5 meV/Å
point 2
DAV:  21    -0.288801095889E+03    0.77435E-06   -0.19755E-06  1688   0.181E-02
   1 F= -.28880110E+03 E0= -.28880110E+03  d E =-.252509E-25
  in kB      -4.74563    -8.70992    -9.36206    -0.28295    -7.30045    -5.93799
  largest force 272.6 meV/Å
point 3
DAV:  21    -0.288811439312E+03   -0.27502E-06   -0.23456E-06  1568   0.983E-03
   1 F= -.28881144E+03 E0= -.28881144E+03  d E =-.219488E-11
  in kB      -4.54381    -7.55417    -6.99107    -0.78373    -7.61504    -5.18276
  largest force 336.2 meV/Å
point 4
DAV:  16    -0.288816775341E+03    0.24760E-06   -0.33545E-06  1976   0.217E-02
   1 F= -.28881678E+03 E0= -.28881678E+03  d E =-.293458E-11
  in kB      -3.63739    -1.51099    -2.91724    -0.10786    -8.28367    -5.06939
  largest force 138.3 meV/Å
point 5
DAV:  16    -0.288818971502E+03   -0.79235E-07   -0.98689E-06  2832   0.220E-02
   1 F= -.28881897E+03 E0= -.28881897E+03  d E =-.975292E-31
  in kB      -4.61992    -5.60396    -5.06683    -0.23304    -7.52207    -5.12745
  largest force 225.8 meV/Å
point 6
DAV:  13    -0.288821903681E+03    0.87501E-07   -0.30151E-06  1984   0.138E-02
   1 F= -.28882190E+03 E0= -.28882190E+03  d E =-.407973E-12
  in kB      -4.82299    -5.22690    -5.26361    -0.12697    -7.72348    -5.22668
  largest force 114.5 meV/Å
point 7
DAV:  13    -0.288823459853E+03   -0.43398E-06   -0.95173E-06  3368   0.220E-02
   1 F= -.28882346E+03 E0= -.28882346E+03  d E =-.149747E-14
  in kB      -4.16789    -3.76526    -4.86285    -0.11593    -7.19723    -5.21001
  largest force 57.2 meV/Å
point 8
DAV:  14    -0.288824124087E+03    0.97143E-06   -0.26710E-06  1840   0.193E-02
   1 F= -.28882412E+03 E0= -.28882412E+03  d E =-.322413E-16
  in kB      -5.40797    -4.96730    -5.92826    -0.00034    -7.53023    -5.20739
  largest force 50.4 meV/Å
point 9
DAV:  12    -0.288824898087E+03   -0.53224E-08   -0.20223E-06  1648   0.957E-03
   1 F= -.28882490E+03 E0= -.28882490E+03  d E =-.267937E-17
  in kB      -5.41222    -4.85675    -5.82221     0.02887    -7.33308    -5.22263
  largest force 19.7 meV/Å
point 10
DAV:  13    -0.288825306748E+03   -0.92951E-06   -0.12488E-06  1672   0.992E-03
   1 F= -.28882531E+03 E0= -.28882531E+03  d E =-.439993E-20
  in kB      -4.17483    -3.72307    -4.35739    -0.02201    -7.36111    -5.12402
  largest force 48.0 meV/Å
point 11
DAV:  13    -0.288824986881E+03    0.35809E-06   -0.13354E-06  1568   0.134E-02
   1 F= -.28882499E+03 E0= -.28882499E+03  d E =-.805888E-18
  in kB      -4.88011    -3.97316    -4.86923     0.00211    -7.35202    -5.13406
  largest force 11.5 meV/Å
```

The last point's cell, positions and forces are:

```
  volume of cell :      446.76
      direct lattice vectors                 reciprocal lattice vectors
     4.003190200 -5.643531299  0.155712199     0.125276509 -0.088432715 -0.003715115
     3.970053023  5.624105373 -0.000141783     0.125886463  0.088942546 -0.012827602
     0.654425286  0.509004874  9.951624120    -0.001958397  0.001384966  0.100544058

 POSITION                                       TOTAL-FORCE (eV/Angst)
 -----------------------------------------------------------------------------------
      5.83987     -1.31283      2.72278         0.000458     -0.001922     -0.002547
      6.17178      1.79243      7.50385         0.000086     -0.001345      0.001916
      2.75490      1.84488      7.48303         0.000423     -0.000966     -0.000202
      2.47943     -1.35249      2.50591         0.000287     -0.005912      0.001931
      2.26212      2.91425      6.79833        -0.002959      0.011147      0.000564
      2.29124     -2.48806      3.23367         0.003023      0.002876     -0.007746
      2.69094     -0.16513      3.22759        -0.002420     -0.004200      0.000193
      3.07994      1.91676      8.79840         0.005267      0.000424      0.003510
      2.43703     -1.34791      1.15056        -0.000643     -0.004645      0.000170
      2.88606      0.64008      6.76834        -0.002815      0.000947     -0.000179
      6.05257      0.63257      8.28718         0.001075      0.001275     -0.000625
      5.88577     -1.19172      4.07251        -0.000472     -0.002687      0.002026
      5.60407     -0.17980      1.93049         0.001799      0.001408      0.007744
      5.85946      1.74839      6.18549        -0.002888     -0.000223     -0.007380
      6.03515     -2.49632      2.06826        -0.001049     -0.002574      0.003334
      6.64843      2.91116      8.12761        -0.000813      0.007286      0.002560
      2.98911      0.24253      4.98650         0.000082      0.000123     -0.000988
      3.28177      0.54025      9.95390         0.001232      0.002302     -0.002212
      5.32970     -0.02565      0.14266         0.000253      0.000584      0.001480
      5.66981      0.27421      5.12896         0.000765     -0.002059      0.000716
      5.78489      1.49847      2.64118        -0.000585     -0.006114     -0.001990
      5.99752     -1.05024      7.57421        -0.000076     -0.000810      0.000725
      2.95217     -1.04522      7.47515        -0.000841      0.003228     -0.001859
      2.49955      1.51043      2.52030        -0.001163      0.002197     -0.001549
      4.32102      3.72894      5.07190         0.001250      0.000468     -0.002591
      4.00848     -3.39878      0.19091        -0.000394     -0.000335     -0.001683
      4.64341      3.91844      9.89740        -0.000820      0.001905      0.001847
      4.33117     -3.20552      5.05367         0.001941     -0.002378      0.002834
 -----------------------------------------------------------------------------------
    total drift:                               -0.001876     -0.008081      0.001211
```

The levels, in eV, are:

```
on the mesh  k = 0.0000 0.0000 0.0000  highest filled 2.2228  lowest empty 4.0655
```

The gap is 4.0655 − 2.2228 = 1.8427 eV.

Step 3:

```
point 1
DAV:  18    -0.288612575660E+03   -0.77247E-06   -0.27012E-06  1880   0.157E-02
   1 F= -.28861258E+03 E0= -.28861258E+03  d E =-.185010E-22
  in kB      -7.63449    -3.37107    -6.15694    -0.01299    -9.66307    -7.34558
  largest force 149.1 meV/Å
point 2
DAV:  22    -0.288660135383E+03    0.30268E-07   -0.18174E-06  1536   0.111E-02
   1 F= -.28866014E+03 E0= -.28866014E+03  d E =-.132018E-19
  in kB      -5.16017    -6.84880    -7.09290    -0.38930   -11.07887    -7.87772
  largest force 310.1 meV/Å
point 3
DAV:  17    -0.288675438600E+03   -0.42916E-06   -0.10424E-05  3480   0.240E-02
   1 F= -.28867544E+03 E0= -.28867544E+03  d E =-.383591E-24
  in kB      -4.97926    -7.35207    -7.89370    -0.96155   -11.72026    -7.90360
  largest force 329.9 meV/Å
point 4
DAV:  17    -0.288684160650E+03    0.67325E-06   -0.63187E-06  2640   0.204E-02
   1 F= -.28868416E+03 E0= -.28868416E+03  d E =-.214709E-30
  in kB      -4.19298    -5.47578    -6.17190    -0.60407   -12.30843    -8.51873
  largest force 112.3 meV/Å
point 5
DAV:  17    -0.288685824069E+03    0.56109E-07   -0.45992E-06  1976   0.209E-02
   1 F= -.28868582E+03 E0= -.28868582E+03  d E =-.570923E-14
  in kB      -4.37925    -6.46979    -6.08029    -0.80583   -10.78723    -7.67623
  largest force 513.0 meV/Å
point 6
DAV:  17    -0.288687646515E+03   -0.66619E-06   -0.60064E-06  2656   0.179E-02
   1 F= -.28868765E+03 E0= -.28868765E+03  d E =-.234877E-11
  in kB      -4.25426    -1.45754    -2.93692     0.20328   -11.89572    -7.55118
  largest force 170.2 meV/Å
point 7
DAV:  15    -0.288691609487E+03    0.10279E-05   -0.34392E-06  2232   0.201E-02
   1 F= -.28869161E+03 E0= -.28869161E+03  d E =-.126039E-12
  in kB      -4.56271    -3.90092    -4.28070     0.02280   -11.44250    -7.62533
  largest force 143.8 meV/Å
point 8
DAV:  17    -0.288693819589E+03   -0.47678E-06   -0.83886E-06  2800   0.193E-02
   1 F= -.28869382E+03 E0= -.28869382E+03  d E =-.231334E-12
  in kB      -4.36537    -5.98456    -6.31058    -0.36104   -11.35749    -8.19797
  largest force 274.6 meV/Å
point 9
DAV:  10    -0.288695546506E+03   -0.69182E-06   -0.93166E-06  2640   0.245E-02
   1 F= -.28869555E+03 E0= -.28869555E+03  d E =-.495008E-12
  in kB      -4.99441    -4.80409    -5.52843    -0.13578   -11.73601    -7.98385
  largest force 49.7 meV/Å
point 10
DAV:  10    -0.288696145677E+03   -0.66851E-06   -0.60841E-06  2416   0.121E-02
   1 F= -.28869615E+03 E0= -.28869615E+03  d E =-.128571E-12
  in kB      -5.23797    -4.34220    -5.38281     0.10751   -11.41334    -8.01700
  largest force 21.4 meV/Å
point 11
DAV:  19    -0.288690423484E+03    0.31165E-06   -0.19350E-06  1704   0.847E-03
   1 F= -.28869042E+03 E0= -.28869042E+03  d E =-.121498E-17
  in kB      -3.76007    -3.55915    -3.16745     0.60324   -10.44447    -7.98586
  largest force 168.1 meV/Å
point 12
DAV:  18    -0.288696666437E+03    0.33364E-06   -0.47372E-06  2224   0.104E-02
   1 F= -.28869667E+03 E0= -.28869667E+03  d E =-.196062E-14
  in kB      -4.11906    -2.69779    -3.99220     0.07365   -11.30058    -8.00470
  largest force 57.9 meV/Å
point 13
DAV:  17    -0.288696266968E+03    0.75379E-07   -0.30533E-06  1808   0.141E-02
   1 F= -.28869627E+03 E0= -.28869627E+03  d E =-.197196E-15
  in kB      -4.57493    -4.22484    -4.54049    -0.11775   -11.46859    -7.88258
  largest force 71.8 meV/Å
point 14
DAV:  13    -0.288697278134E+03   -0.73378E-07   -0.50040E-06  2472   0.194E-02
   1 F= -.28869728E+03 E0= -.28869728E+03  d E =-.142984E-14
  in kB      -4.53293    -3.67291    -4.73115     0.02915   -11.35944    -7.99927
  largest force 16.0 meV/Å
```

The last point's cell, positions and forces are:

```
  volume of cell :      445.01
      direct lattice vectors                 reciprocal lattice vectors
     4.029403879 -5.644656291  0.209421030     0.124977776 -0.088129283 -0.004992084
     3.947219574  5.597593621  0.000563711     0.126397472  0.089519216 -0.019106276
     0.948194099  0.781831758  9.935913519    -0.002641350  0.001852438  0.100751301

 POSITION                                       TOTAL-FORCE (eV/Angst)
 -----------------------------------------------------------------------------------
      5.92623     -1.23299      2.78439         0.000475     -0.000063      0.000644
      6.37056      1.94766      7.52452         0.000454     -0.003317      0.001113
      2.95733      2.03831      7.45105        -0.002136      0.003863      0.000277
      2.58281     -1.28995      2.53614         0.003526      0.000735     -0.003866
      6.43353     -2.56455      6.98062         0.002638     -0.006736      0.006031
      2.47589     -2.41932      3.28625        -0.007205     -0.003322      0.006864
      2.78542     -0.08669      3.23484         0.003291      0.007616      0.000955
      3.35437      2.15653      8.74422        -0.002965      0.001734     -0.005698
      2.46005     -1.31198      1.18521         0.002403     -0.000602     -0.002359
      3.07176      0.82040      6.75352        -0.002142     -0.001880      0.000855
      6.27388      0.79581      8.32360         0.001239     -0.005244      0.000172
      6.03739     -1.07990      4.12782         0.001996     -0.002481     -0.002863
      5.66882     -0.11271      1.98159         0.000541     -0.015439     -0.004106
      6.00074      1.88899      6.22156        -0.000558     -0.000896     -0.002566
      6.07217     -2.43231      2.14366         0.001650     -0.000479     -0.000185
      6.89630      3.06315      8.11744         0.000323      0.003526      0.002575
      3.14336      0.37202      4.97657        -0.001138     -0.000406     -0.000839
      3.57467      0.81777      9.93698         0.000738     -0.001058      0.000654
      5.33246     -0.04422      0.20033         0.000485      0.000788     -0.002844
      5.81401      0.39498      5.18012        -0.001035      0.000213      0.000423
      5.89287      1.55384      2.70676         0.003182      0.014858      0.002937
      6.18989     -0.88004      7.59631         0.010035      0.002301      0.001564
      3.19500     -0.86579      7.45042        -0.007598      0.003874     -0.000793
      2.54375      1.58104      2.52861        -0.008781      0.001936      0.000105
      4.46356      3.85731      5.05767         0.000624      0.002783      0.005056
      4.02544     -3.38969      0.23484        -0.000633     -0.002136      0.000377
      4.92913      4.16619      9.87605         0.000343      0.000784     -0.001958
      4.50545     -3.10174      5.11092         0.000247     -0.000952     -0.002526
 -----------------------------------------------------------------------------------
    total drift:                               -0.008717      0.004644      0.023350
```

The levels, in eV, are:

```
on the mesh  k = 0.0000 0.0000 0.0000  highest filled 2.2378  lowest empty 4.0844
```

The gap is 4.0844 − 2.2378 = 1.8466 eV.

Step 4:

```
point 1
DAV:  18    -0.288392319657E+03    0.14249E-06   -0.61606E-06  2288   0.198E-02
   1 F= -.28839232E+03 E0= -.28839232E+03  d E =-.195226E-22
  in kB      -4.86500    -5.72710   -10.00098    -4.19842   -40.21013   -14.03646
  largest force 974.9 meV/Å
point 2
DAV:  14    -0.288510239370E+03   -0.30160E-06   -0.11971E-06  1680   0.129E-02
   1 F= -.28851024E+03 E0= -.28851024E+03  d E =-.741673E-30
  in kB      -4.05674    -2.59019    -4.39759     0.20224   -15.13009   -10.63928
  largest force 86.3 meV/Å
point 3
DAV:  18    -0.288509382687E+03    0.88780E-06   -0.12313E-06  1592   0.782E-03
   1 F= -.28850938E+03 E0= -.28850938E+03  d E =-.739582E-27
  in kB      -5.13497    -3.96934    -4.78017    -0.35064   -14.96481   -10.92818
  largest force 90.8 meV/Å
point 4
DAV:  12    -0.288514551881E+03    0.57328E-06   -0.11444E-05  3264   0.371E-02
   1 F= -.28851455E+03 E0= -.28851455E+03  d E =-.328255E-26
  in kB      -5.02090    -3.83990    -4.81577     0.00045   -15.81516   -10.95070
  largest force 49.4 meV/Å
point 5
DAV:  12    -0.288514555024E+03    0.70333E-06   -0.33415E-06  2000   0.147E-02
   1 F= -.28851456E+03 E0= -.28851456E+03  d E =-.179665E-26
  in kB      -4.77293    -4.24825    -5.14961    -0.09331   -15.59165   -10.87048
  largest force 20.6 meV/Å
point 6
DAV:  10    -0.288514949684E+03    0.15026E-06   -0.16814E-06  1680   0.107E-02
   1 F= -.28851495E+03 E0= -.28851495E+03  d E =-.335769E-27
  in kB      -4.55784    -3.91236    -4.86644    -0.00051   -15.46822   -10.87728
  largest force 4.8 meV/Å
```

The last point's cell, positions and forces are:

```
  volume of cell :      443.30
      direct lattice vectors                 reciprocal lattice vectors
     4.073064614 -5.649311775  0.244129406     0.124431290 -0.087550236 -0.005797172
     3.907347182  5.553300228  0.000604923     0.127170568  0.090597605 -0.025231788
     1.212092958  1.064977866  9.932985920    -0.003065973  0.002146261  0.100818679

 POSITION                                       TOTAL-FORCE (eV/Angst)
 -----------------------------------------------------------------------------------
      6.03635     -1.15524      2.81766         0.000588      0.000591     -0.000095
      6.54075      2.08074      7.54176         0.000842     -0.000017      0.000601
      3.11121      2.22234      7.42979        -0.002648     -0.000225      0.000004
      2.68064     -1.21679      2.57096        -0.001276      0.002878      0.000922
      6.56426     -2.42096      6.99962         0.002564     -0.002599      0.001455
      2.60163     -2.33150      3.34392         0.002279     -0.001254     -0.000396
      2.89681     -0.00095      3.24689        -0.002593     -0.000476      0.000998
      3.57051      2.39436      8.69729         0.001620      0.000549      0.002326
      2.51436     -1.27014      1.22492        -0.004062      0.000975     -0.002371
      3.23500      0.99470      6.74826         0.000106      0.000759     -0.001503
      6.45132      0.93729      8.35494        -0.000230     -0.001941     -0.000946
      6.20074     -0.97057      4.15272         0.000219      0.001056     -0.000336
      5.75113     -0.05260      2.00076        -0.000224      0.002539      0.000990
      6.13747      2.00822      6.24948        -0.001086     -0.001282     -0.001012
      6.14854     -2.37010      2.19687        -0.000882     -0.000409     -0.001076
      7.09925      3.19388      8.11240         0.000062     -0.000235      0.002602
      3.28994      0.50459      4.97527        -0.000774     -0.000057      0.000594
      3.84409      1.10662      9.93214         0.001655     -0.000939      0.000100
      5.33490     -0.08494      0.23358         0.000539     -0.000586     -0.000483
      5.95106      0.50245      5.21290        -0.000489     -0.000645     -0.000464
      5.95014      1.60654      2.76256         0.001204     -0.002608     -0.002175
      6.33581     -0.72919      7.60704         0.000226      0.001128      0.000890
      3.42897     -0.69337      7.42861         0.000089      0.000846     -0.000550
      2.61451      1.65845      2.54213         0.001917     -0.000686     -0.000556
      4.58002      3.98308      5.08794         0.000518      0.000905      0.001818
      4.04746     -3.40079      0.28653         0.000963      0.001678      0.001237
      5.18148      4.41221      9.84955        -0.000889      0.001040     -0.000964
      4.66978     -2.99212      5.12574        -0.000238     -0.000986     -0.001608
 -----------------------------------------------------------------------------------
    total drift:                                0.000377      0.011860     -0.001957
```

The levels, in eV, are:

```
on the mesh  k = 0.0000 0.0000 0.0000  highest filled 2.2553  lowest empty 4.0950
```

The gap is 4.0950 − 2.2553 = 1.8397 eV.

Step 5:

```
point 1
DAV:  17    -0.288155362864E+03    0.14717E-06   -0.12504E-05  2720   0.340E-02
   1 F= -.28815536E+03 E0= -.28815536E+03  d E =-.113197E-24
  in kB      -4.89452    -6.80878   -11.28901    -4.92375   -43.89937   -17.55243
  largest force 960.9 meV/Å
point 2
DAV:  16    -0.288275359507E+03    0.63016E-06   -0.36182E-06  1968   0.202E-02
   1 F= -.28827536E+03 E0= -.28827536E+03  d E =-.973526E-21
  in kB      -4.68789    -3.57615    -4.81420     0.41815   -18.44616   -13.01178
  largest force 79.1 meV/Å
point 3
DAV:  17    -0.288274775105E+03    0.58703E-06   -0.56967E-06  2552   0.161E-02
   1 F= -.28827478E+03 E0= -.28827478E+03  d E =-.190490E-15
  in kB      -4.23549    -3.01854    -4.23394    -0.28564   -18.44943   -13.17213
  largest force 83.3 meV/Å
point 4
DAV:  13    -0.288279754576E+03    0.22028E-06   -0.81878E-06  2592   0.449E-02
   1 F= -.28827975E+03 E0= -.28827975E+03  d E =-.151903E-18
  in kB      -4.86026    -3.66112    -4.81299     0.10355   -19.22032   -13.35367
  largest force 34.8 meV/Å
point 5
DAV:  13    -0.288280703530E+03    0.24961E-06   -0.69984E-06  2560   0.196E-02
   1 F= -.28828070E+03 E0= -.28828070E+03  d E =-.533239E-17
  in kB      -4.72335    -4.28604    -5.03462     0.00378   -19.09409   -13.37127
  largest force 14.7 meV/Å
point 6
DAV:  10    -0.288280926679E+03    0.34512E-06   -0.14094E-06  1712   0.153E-02
   1 F= -.28828093E+03 E0= -.28828093E+03  d E =-.108270E-16
  in kB      -4.59159    -3.96035    -4.89137    -0.02513   -18.96531   -13.42639
  largest force 14.8 meV/Å
point 7
DAV:  13    -0.288280252125E+03    0.47065E-07   -0.51001E-06  2352   0.202E-02
   1 F= -.28828025E+03 E0= -.28828025E+03  d E =-.512190E-19
  in kB      -4.74827    -4.36976    -5.40521    -0.01825   -18.78849   -13.44191
  largest force 46.8 meV/Å
point 8
DAV:  14    -0.288280937581E+03   -0.25942E-06   -0.12734E-06  1720   0.827E-03
   1 F= -.28828094E+03 E0= -.28828094E+03  d E =-.101060E-16
  in kB      -4.44440    -3.77798    -4.78043    -0.03631   -18.96821   -13.35604
  largest force 6.1 meV/Å
point 9
DAV:  12    -0.288280611390E+03    0.19030E-06   -0.43457E-06  2304   0.244E-02
   1 F= -.28828061E+03 E0= -.28828061E+03  d E =-.374968E-18
  in kB      -4.78947    -3.99362    -4.95113     0.00874   -18.89318   -13.30275
  largest force 9.5 meV/Å
```

The last point's cell, positions and forces are:

```
  volume of cell :      441.50
      direct lattice vectors                 reciprocal lattice vectors
     4.123008085 -5.651712059  0.260694970     0.123827826 -0.086887503 -0.006161505
     3.856524956  5.496087976  0.000607371     0.128137611  0.092038748 -0.031208517
     1.447564446  1.357601778  9.947266095    -0.003253067  0.002271502  0.100693519

 POSITION                                       TOTAL-FORCE (eV/Angst)
 -----------------------------------------------------------------------------------
      6.16316     -1.06348      2.83089        -0.005243      0.000050     -0.002907
      6.68989      2.19639      7.57244         0.000271      0.003773     -0.003474
      3.21996      2.39156      7.41484         0.003600     -0.003918     -0.002281
      2.76298     -1.13129      2.60537         0.002992      0.000252     -0.006899
      6.65954     -2.29183      7.00924         0.000430      0.005304     -0.004641
      2.67754     -2.22522      3.40496         0.003738      0.002951      0.002907
      3.01711      0.09286      3.25504        -0.003926     -0.002746      0.002160
      3.73337      2.61821      8.65431         0.004099     -0.000946      0.007703
      2.57473     -1.22231      1.26396        -0.003308      0.000943     -0.002263
      3.36691      1.15800      6.74547         0.004295      0.004437      0.001020
      6.60697      1.05926      8.39779        -0.002559     -0.001076      0.004357
      6.37353     -0.84727      4.15584         0.000368      0.000615      0.003115
      5.83161      0.01485      1.99925         0.001196     -0.006503      0.006422
      6.26782      2.11228      6.28696         0.001406     -0.000129      0.000601
      6.26021     -2.29354      2.23477         0.002551      0.001789     -0.004211
      7.25997      3.31189      8.13007        -0.003370      0.002124     -0.008595
      3.42645      0.63887      4.97427        -0.002876      0.002820      0.001286
      4.07882      1.39466      9.93306        -0.002561      0.000382      0.002152
      5.33730     -0.13596      0.25421        -0.008297      0.001173     -0.002801
      6.08101      0.60660      5.24124         0.003097     -0.002164      0.001609
      5.95337      1.66730      2.80785         0.001068     -0.002030     -0.000896
      6.45145     -0.59413      7.61786        -0.005208     -0.003607     -0.000270
      3.63885     -0.52809      7.41333         0.003175     -0.000490      0.002375
      2.71952      1.75219      2.56386        -0.005824     -0.004045     -0.006152
      4.67827      4.10744      5.15465         0.004370      0.004074      0.004105
      4.07643     -3.41317      0.34796         0.000987      0.000063     -0.000637
      5.38069      4.66424      9.80764         0.000329      0.000270     -0.000040
      4.81493     -2.86432      5.10352         0.005201     -0.003364      0.006255
 -----------------------------------------------------------------------------------
    total drift:                                0.007905     -0.001574     -0.005074
```

The levels, in eV, are:

```
on the mesh  k = 0.0000 0.0000 0.0000  highest filled 2.2766  lowest empty 4.0999
```

The gap is 4.0999 − 2.2766 = 1.8233 eV.

Step 6:

```
point 1
DAV:  18    -0.287876299640E+03    0.19111E-06   -0.32929E-06  2048   0.165E-02
   1 F= -.28787630E+03 E0= -.28787630E+03  d E =-.280338E-16
  in kB      -5.39512    -8.05687   -12.57641    -5.37885   -46.87556   -20.55214
  largest force 973.6 meV/Å
point 2
DAV:  16    -0.288004268376E+03    0.10039E-05   -0.35497E-06  2144   0.291E-02
   1 F= -.28800427E+03 E0= -.28800427E+03  d E =-.171121E-30
  in kB      -4.64969    -3.13092    -4.41016     0.03182   -21.63665   -14.85720
  largest force 90.5 meV/Å
point 3
DAV:  14    -0.288004903816E+03    0.11859E-06   -0.70822E-06  2544   0.292E-02
   1 F= -.28800490E+03 E0= -.28800490E+03  d E =-.956019E-25
  in kB      -4.93392    -3.66849    -4.97920    -0.30120   -21.30444   -15.29997
  largest force 69.2 meV/Å
point 4
DAV:  13    -0.288008315727E+03    0.65778E-06   -0.84626E-06  2640   0.334E-02
   1 F= -.28800832E+03 E0= -.28800832E+03  d E =-.103189E-27
  in kB      -4.06519    -3.28631    -3.97248     0.29108   -21.70467   -15.34334
  largest force 41.8 meV/Å
point 5
DAV:  23    -0.288008560874E+03    0.89750E-06   -0.27061E-06  1512   0.960E-03
   1 F= -.28800856E+03 E0= -.28800856E+03  d E =-.963119E-27
  in kB      -5.77359    -5.58066    -6.24917     0.00238   -21.56412   -15.37570
  largest force 57.7 meV/Å
point 6
DAV:  13    -0.288009740034E+03   -0.51752E-06   -0.12449E-05  3712   0.246E-02
   1 F= -.28800974E+03 E0= -.28800974E+03  d E =-.149637E-26
  in kB      -5.03602    -4.62757    -5.48930    -0.10910   -21.39359   -15.10609
  largest force 28.2 meV/Å
point 7
DAV:  14    -0.288010115981E+03    0.11958E-05   -0.96853E-06  2840   0.171E-02
   1 F= -.28801012E+03 E0= -.28801012E+03  d E =-.133080E-29
  in kB      -5.05097    -5.27015    -6.00710    -0.01984   -21.04690   -14.98062
  largest force 87.9 meV/Å
point 8
DAV:  11    -0.288010432290E+03   -0.80378E-06   -0.42229E-06  2216   0.255E-02
   1 F= -.28801043E+03 E0= -.28801043E+03  d E =-.912263E-30
  in kB      -4.35603    -3.72460    -4.70741    -0.00047   -21.34835   -14.99986
  largest force 29.9 meV/Å
point 9
DAV:  12    -0.288010529064E+03    0.12472E-06   -0.39066E-06  2168   0.171E-02
   1 F= -.28801053E+03 E0= -.28801053E+03  d E =-.286427E-29
  in kB      -4.42443    -3.88956    -4.79757     0.03052   -21.34198   -15.00052
  largest force 33.4 meV/Å
point 10
DAV:   9    -0.288010608018E+03    0.22706E-06   -0.71482E-06  2448   0.342E-02
   1 F= -.28801061E+03 E0= -.28801061E+03  d E =-.212708E-29
  in kB      -5.42587    -5.04275    -5.95814     0.03337   -21.30225   -15.01593
  largest force 10.5 meV/Å
point 11
DAV:   9    -0.288010613190E+03   -0.74536E-06   -0.92064E-06  3032   0.325E-02
   1 F= -.28801061E+03 E0= -.28801061E+03  d E =-.184467E-29
  in kB      -3.71436    -3.01251    -3.89578     0.00414   -21.32709   -14.92210
  largest force 7.0 meV/Å
point 12
DAV:  12    -0.288010464020E+03    0.30836E-07   -0.28594E-06  1712   0.127E-02
   1 F= -.28801046E+03 E0= -.28801046E+03  d E =-.473367E-29
  in kB      -5.01805    -4.62877    -5.38333    -0.03651   -21.27480   -14.88312
  largest force 56.0 meV/Å
point 13
DAV:   8    -0.288010624879E+03   -0.47181E-06   -0.46289E-06  2288   0.120E-02
   1 F= -.28801062E+03 E0= -.28801062E+03  d E =-.313335E-29
  in kB      -4.53614    -4.11111    -4.92033     0.01400   -21.28505   -14.97740
  largest force 9.0 meV/Å
```

The last point's cell, positions and forces are:

```
  volume of cell :      436.93
      direct lattice vectors                 reciprocal lattice vectors
     4.147794349 -5.640208219  0.260105937     0.123911673 -0.086456787 -0.006129871
     3.789747316  5.431501773  0.000610048     0.129663820  0.093644360 -0.037081685
     1.651596296  1.660352426  9.968126341    -0.003241257  0.002250252  0.100481977

 POSITION                                       TOTAL-FORCE (eV/Angst)
 -----------------------------------------------------------------------------------
      6.28203     -0.95318      2.82111         0.001671     -0.002064      0.000388
      6.80687      2.30895      7.60834         0.000879     -0.000096      0.000397
      3.28517      2.55848      7.39658        -0.000440     -0.000218     -0.000231
      2.79493     -1.04067      2.63868        -0.001538     -0.002171      0.001622
      6.69305     -2.15128      6.99886        -0.001669     -0.002325     -0.001140
      2.67466     -2.11094      3.46445        -0.002620      0.007580     -0.003309
      3.09655      0.18662      3.26339         0.002862     -0.000963      0.000145
      3.83140      2.83613      8.61365        -0.000614     -0.001689     -0.000023
      2.61005     -1.16742      1.30005         0.003656      0.000769      0.001396
      3.47948      1.32835      6.73196         0.001069      0.000145     -0.000518
      6.72804      1.18223      8.45226         0.000928     -0.000812     -0.000317
      6.55299     -0.70975      4.13205         0.000698      0.000184      0.003331
      5.84305      0.08991      1.99590        -0.000435      0.007797     -0.004406
      6.39312      2.20209      6.32227         0.001041     -0.000502     -0.000429
      6.39739     -2.18909      2.23838         0.000177     -0.001836      0.000643
      7.35324      3.44152      8.15603        -0.002896     -0.000293      0.000817
      3.56269      0.79052      4.95738        -0.000138     -0.000842     -0.000082
      4.25482      1.69172      9.93855        -0.000565     -0.001420      0.000718
      5.27941     -0.17791      0.27840         0.000201      0.000375      0.001608
      6.19937      0.70657      5.25742         0.000962      0.000588      0.000515
      5.82440      1.73422      2.86119        -0.002651     -0.005033     -0.002205
      6.50491     -0.45374      7.63114         0.000319      0.002021      0.000287
      3.82335     -0.35346      7.39405        -0.001229      0.001299     -0.000205
      2.86542      1.85644      2.57030         0.002279     -0.000317      0.000085
      4.78140      4.26109      5.28583        -0.000771     -0.000653      0.000371
      4.07010     -3.42003      0.43273        -0.000630      0.000456      0.000012
      5.47462      4.95268      9.69561         0.000300     -0.001495      0.000061
      4.93322     -2.71720      5.02733        -0.000847      0.001513      0.000469
 -----------------------------------------------------------------------------------
    total drift:                                0.002329      0.000111      0.015000
```

The levels, in eV, are:

```
on the mesh  k = 0.0000 0.0000 0.0000  highest filled 2.3436  lowest empty 4.1214
```

The gap is 4.1214 − 2.3436 = 1.7778 eV.

Step 7:

```
point 1
DAV:  17    -0.287578533458E+03   -0.53773E-07   -0.10045E-05  2496   0.313E-02
   1 F= -.28757853E+03 E0= -.28757853E+03  d E =-.553283E-14
  in kB      -5.02447    -8.96876   -13.51879    -5.39389   -48.97593   -22.63106
  largest force 988.6 meV/Å
point 2
DAV:  18    -0.287714933183E+03    0.12948E-07   -0.29685E-06  1848   0.175E-02
   1 F= -.28771493E+03 E0= -.28771493E+03  d E =-.316015E-20
  in kB      -4.80573    -3.87533    -5.61322     0.37158   -21.88713   -15.70544
  largest force 148.8 meV/Å
point 3
DAV:  14    -0.287717835314E+03    0.45220E-06   -0.71757E-06  2696   0.340E-02
   1 F= -.28771784E+03 E0= -.28771784E+03  d E =-.127514E-18
  in kB      -5.10262    -3.22067    -4.23064    -0.06863   -21.87808   -15.51595
  largest force 110.2 meV/Å
point 4
DAV:  12    -0.287723298078E+03   -0.50375E-06   -0.11932E-05  2688   0.356E-02
   1 F= -.28772330E+03 E0= -.28772330E+03  d E =-.385680E-19
  in kB      -4.52460    -4.61954    -5.02338    -0.12841   -22.13905   -15.59391
  largest force 37.5 meV/Å
point 5
DAV:  16    -0.287723659791E+03    0.55126E-06   -0.65092E-06  2976   0.186E-02
   1 F= -.28772366E+03 E0= -.28772366E+03  d E =-.349621E-18
  in kB      -4.38250    -5.29194    -7.23735    -0.00931   -21.25144   -15.47469
  largest force 146.1 meV/Å
point 6
DAV:  12    -0.287725628535E+03    0.66706E-07   -0.61291E-06  2784   0.264E-02
   1 F= -.28772563E+03 E0= -.28772563E+03  d E =-.515066E-18
  in kB      -4.98911    -4.83354    -5.65615     0.07378   -21.51558   -15.19298
  largest force 82.2 meV/Å
point 7
DAV:  17    -0.287726452877E+03   -0.51708E-06   -0.17888E-06  1624   0.114E-02
   1 F= -.28772645E+03 E0= -.28772645E+03  d E =-.132869E-18
  in kB      -4.36980    -4.10528    -4.59049    -0.09560   -21.23352   -14.80860
  largest force 33.2 meV/Å
point 8
DAV:  13    -0.287727563790E+03    0.30795E-06   -0.13600E-05  4064   0.284E-02
   1 F= -.28772756E+03 E0= -.28772756E+03  d E =-.597834E-19
  in kB      -4.59087    -4.16456    -4.90421    -0.00401   -20.84830   -14.65285
  largest force 21.8 meV/Å
point 9
DAV:  17    -0.287726074188E+03    0.83945E-06   -0.87526E-06  2480   0.246E-02
   1 F= -.28772607E+03 E0= -.28772607E+03  d E =-.252014E-22
  in kB      -4.04383    -5.01840    -7.26485     0.53517   -18.98774   -14.07921
  largest force 223.5 meV/Å
point 10
DAV:  17    -0.287728797716E+03    0.11685E-05   -0.43455E-06  2488   0.214E-02
   1 F= -.28772880E+03 E0= -.28772880E+03  d E =-.170042E-19
  in kB      -4.87422    -4.01092    -5.09553    -0.05103   -20.34887   -14.38595
  largest force 20.8 meV/Å
point 11
DAV:  15    -0.287730154450E+03    0.27886E-06   -0.53346E-06  2464   0.173E-02
   1 F= -.28773015E+03 E0= -.28773015E+03  d E =-.104787E-19
  in kB      -4.33863    -4.06677    -5.37393     0.09579   -19.51781   -13.94865
  largest force 67.7 meV/Å
point 12
DAV:  14    -0.287731451106E+03   -0.90597E-06   -0.11776E-05  3328   0.315E-02
   1 F= -.28773145E+03 E0= -.28773145E+03  d E =-.119618E-18
  in kB      -3.58155    -3.75152    -5.21339     0.16046   -18.73178   -13.61439
  largest force 89.0 meV/Å
point 13
DAV:  12    -0.287731338552E+03    0.43946E-06   -0.35627E-06  2032   0.197E-02
   1 F= -.28773134E+03 E0= -.28773134E+03  d E =-.806459E-20
  in kB      -5.64547    -5.29581    -6.34395     0.01403   -18.94044   -13.60293
  largest force 34.0 meV/Å
point 14
DAV:  10    -0.287731996108E+03    0.37692E-06   -0.80442E-06  2904   0.179E-02
   1 F= -.28773200E+03 E0= -.28773200E+03  d E =-.419767E-20
  in kB      -5.85073    -5.11799    -5.95526     0.02621   -18.77901   -13.28130
  largest force 27.4 meV/Å
point 15
DAV:  13    -0.287733105797E+03    0.56486E-06   -0.46760E-06  2376   0.182E-02
   1 F= -.28773311E+03 E0= -.28773311E+03  d E =-.180195E-19
  in kB      -4.64648    -3.72879    -4.57707    -0.00076   -17.89323   -12.78420
  largest force 61.1 meV/Å
point 16
DAV:  15    -0.287733481724E+03    0.46779E-06   -0.87640E-06  2680   0.369E-02
   1 F= -.28773348E+03 E0= -.28773348E+03  d E =-.198393E-15
  in kB      -5.01101    -4.72388    -5.72986     0.06801   -17.21889   -12.28778
  largest force 53.7 meV/Å
point 17
DAV:  10    -0.287733900268E+03   -0.52934E-06   -0.30510E-06  2008   0.207E-02
   1 F= -.28773390E+03 E0= -.28773390E+03  d E =-.390180E-16
  in kB      -4.42751    -3.47638    -4.59240    -0.20417   -17.54357   -12.22444
  largest force 59.1 meV/Å
point 18
DAV:  17    -0.287732061800E+03    0.13660E-05   -0.13318E-06  1616   0.929E-03
   1 F= -.28773206E+03 E0= -.28773206E+03  d E =-.990431E-15
  in kB      -5.40526    -4.89797    -6.11888    -0.05681   -17.10767   -11.97451
  largest force 55.4 meV/Å
point 19
DAV:  13    -0.287733900071E+03    0.71005E-06   -0.12831E-05  3560   0.373E-02
   1 F= -.28773390E+03 E0= -.28773390E+03  d E =-.456296E-16
  in kB      -4.87788    -3.91596    -5.03313    -0.21077   -17.55402   -12.22177
  largest force 60.5 meV/Å
```

The last point's cell, positions and forces are:

```
  volume of cell :      440.06
      direct lattice vectors                 reciprocal lattice vectors
     4.256385466 -5.620191969  0.294843068     0.121640710 -0.086168452 -0.006895164
     3.792054006  5.353059147  0.000481693     0.129002361  0.095428969 -0.043259107
     1.929918599  1.924201052  9.999942411    -0.003592727  0.002536035  0.100205960

 POSITION                                       TOTAL-FORCE (eV/Angst)
 -----------------------------------------------------------------------------------
      6.61008     -0.81324      2.86026         0.014027     -0.012784      0.038117
      7.04769      2.39521      7.71920         0.000049      0.006034      0.002296
      3.36441      2.65129      7.42092         0.010639     -0.015709     -0.000696
      3.08734     -0.91997      2.67629        -0.002041      0.001701      0.009257
      6.91303     -2.03634      7.02626         0.000174     -0.001344     -0.008111
      2.86761     -1.97148      3.50197         0.003533     -0.002246      0.001675
      3.26456      0.32752      3.30255         0.001751      0.005484      0.011174
      3.76869      2.88856      8.69886         0.013512     -0.017701     -0.004868
      3.15683     -1.07136      1.32666         0.005959     -0.020241      0.002337
      3.67946      1.45547      6.74980        -0.010054      0.031105      0.019507
      6.98983      1.26909      8.56583         0.005313      0.000616      0.001671
      6.83569     -0.55644      4.18360         0.001075     -0.013691     -0.016476
      5.99888      0.14946      2.05530        -0.033979      0.037258     -0.033350
      6.63888      2.29837      6.42814         0.000948      0.000391     -0.004105
      2.68055      3.61920      1.97049         0.010855     -0.024230      0.004288
      7.55195      3.54582      8.27459         0.002700     -0.002976      0.001616
      3.74844      0.91881      4.98463         0.002545      0.000644     -0.003608
      4.50758      1.87023      9.97795        -0.019535      0.015707     -0.023375
      5.23940     -0.26998      0.39775         0.003115      0.001840      0.006892
      6.43165      0.82384      5.33273         0.000021      0.000791      0.000499
      5.94945      1.80183      2.93310         0.000431      0.004312     -0.006340
      6.72013     -0.33406      7.66944        -0.000874      0.000123      0.000979
      4.04907     -0.20648      7.45298        -0.001969     -0.004556      0.002641
      3.20358      2.01255      2.59790         0.002727      0.008134      0.003238
      4.92986      4.29330      5.27392        -0.000937      0.000706     -0.000696
      3.91952     -3.54190      0.35696        -0.004429      0.006079      0.001135
      5.37782      5.18274      9.38627        -0.001245     -0.005771     -0.003022
      5.16504     -2.58307      5.00939        -0.004311      0.000323     -0.002675
 -----------------------------------------------------------------------------------
    total drift:                                0.017854     -0.002709     -0.012139
```

The levels, in eV, are:

```
on the mesh  k = 0.0000 0.0000 0.0000  highest filled 2.3346  lowest empty 4.0605
```

The gap is 4.0605 − 2.3346 = 1.7259 eV.

The table follows the longest of each kind of bond that the unstrained crystal has, which are the contacts within 1.2 times an atom's nearest distance and under 1 Å longer than the sum of the covalent radii, or else under 1.1 times that sum, counting only a cation's distances to anions. Together, the steps are:

| strain (%) | stress (GPa) | energy (meV/atom) | volume (Å³/atom) | space group | gap on the mesh (eV) | longest B–O (Å) | longest Cu–O (Å) | longest Rb–O (Å) |
| --- | --- | --- | --- | --- | --- | --- | --- | --- |
| 0.00 | 0.000 | 0.00 | 16.026 | C2221 | 1.852 | 1.405 | 1.827 | 2.845 |
| 3.97 | 0.414 | 0.85 | 15.970 | P1 | 1.840 | 1.406 | 1.831 | 2.869 |
| 7.97 | 0.897 | 3.45 | 15.956 | P1 | 1.843 | 1.407 | 1.831 | 2.906 |
| 11.92 | 1.389 | 8.01 | 15.893 | P1 | 1.847 | 1.408 | 1.836 | 2.958 |
| 15.77 | 1.891 | 14.53 | 15.832 | P1 | 1.840 | 1.410 | 1.843 | 3.021 |
| 19.54 | 2.311 | 22.90 | 15.768 | P1 | 1.823 | 1.411 | 1.850 | 3.096 |
| 23.21 | 2.603 | 32.54 | 15.605 | P1 | 1.778 | 1.412 | 1.858 | 3.192 |
| 26.99 | 2.139 | 42.42 | 15.716 | P1 | 1.726 | 1.410 | 1.880 | 4.132 |

At step 7 the atoms were still moving when the relaxation stopped, with a force of 60 meV/Å, so that row is no relaxed state. In the relaxed steps the other five stresses stay within 0.034 GPa of the unstrained cell's. The first step's rise in stress over its strain is 10.4 GPa, where the elastic tensor, calculated separately, gives 10.9 for a very small one. The work of a step is the mean of stress times volume at its two ends, times its logarithmic strain, summed over the components. Up to step 6 that comes to 32.3 meV per atom, against a rise in energy of 32.5.

The stress was at its highest in the last relaxed step, and the next step did not settle, so that stress, 2.60 GPa at a strain of 23.2%, is only a lower bound on this path's strength.

### All the loads

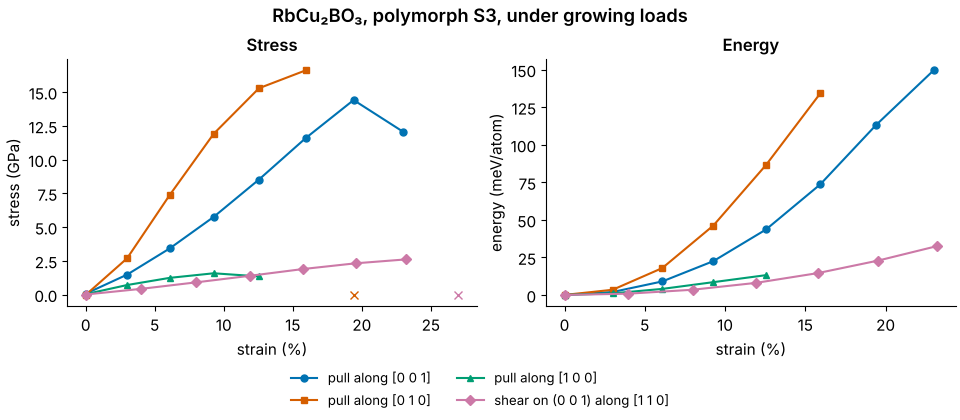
The stress (left) and the energy (right) of polymorph S3 along each load, with the other strains and the atoms relaxed at every step. A curve's peak, which lies near its highest point, is its ideal strength. A curve that ends without a peak gives only a lower bound on its strength. A cross at zero stress marks the strain of a further step, which isn't drawn since its atoms didn't settle.

In the pull along [0 1 0], the atoms were still moving when the last step stopped, with a force of 256 meV/Å. By then the volume had changed by -9.2% in that step and one Rb–O contact had come from 3.78 Å at rest to a bond's 2.78, so the structure may have been changing into another. In the shear on (0 0 1) along [1 1 0], the atoms were still moving when the last step stopped, with a force of 60 meV/Å. By then one Rb–O contact had come from 3.94 Å at rest to a bond's 2.93, so the structure may have been changing into another. These strengths are for a perfect crystal at 0 K, with its symmetry kept, and along these loads alone. The weakest direction may be another, and vibrations and flaws would lower them all. Their ranges come from the steps' size alone, and leave out the k-mesh and the functional's error.

## Vibrations at the zone centre, in DFT: polymorph S3 of RbCu2BO3

### The relaxed cell

Frequencies are curvatures of the energy at its minimum, and a low one moves a lot with a small error in the structure. So the cell and the atoms were relaxed again with the settings that give the forces: r²SCAN+rVV10 in our DFT code, with projector-augmented waves up to 500 eV and a mesh of 5×5×3 k-points through Γ. All the runs here are without spin polarisation or spin–orbit coupling. Our DFT code's steps follow, between which the energy can also shift slightly as the basis follows the cell. The aim was forces under 0.004 eV/Å and stresses under 0.01 GPa.

| Step | Energy above the lowest (meV/atom) | Largest force component (eV/Å) | Pressure (GPa) |
| --- | --- | --- | --- |
| 1 | 0.066 | 0.0754 | -0.109 |
| 2 | 0.014 | 0.0340 | -0.010 |
| 3 | 0.000 | 0.0100 | -0.010 |
| 4 | 0.000 | 0.0042 | -0.003 |
| 5 | 0.001 | 0.0064 | 0.004 |
| 6 | 0.001 | 0.0047 | -0.001 |
| 7 | 0.000 | 0.0012 | 0.002 |
| 8 | 0.021 | 0.0012 | 0.002 |

The volume went from 16.027 to 15.984 Å³ per atom. The total energy at rest is -2628.7009 eV per atom, which compares only with runs of the same build and settings. The space group is C222_1 and the point group 222. The gap on this mesh is 1.85 eV. The primitive cell that it returned, averaged over that symmetry, has these vectors, as rows in Å. They fix the Cartesian axes x, y and z of every tensor below:

```
 3.9753  -5.6584   0.0000
 3.9753   5.6584   0.0000
 0.0000   0.0000   9.9483
```

The conventional cell, to whose axes a, b and c the modes' labels refer, is:

```
 7.9506   0.0000   0.0000
 0.0000  11.3168   0.0000
 0.0000   0.0000   9.9483
```

| Atom | Fractional coordinates in the primitive cell |
| --- | --- |
| B1 | 0.84182 0.58116 0.25594 |
| B2 | 0.58116 0.84182 0.74406 |
| B3 | 0.15818 0.41884 0.75594 |
| B4 | 0.41884 0.15818 0.24406 |
| O1 | 0.01502 0.47713 0.68849 |
| O2 | 0.47713 0.01502 0.31151 |
| O3 | 0.33328 0.27954 0.32067 |
| O4 | 0.18181 0.43601 0.89128 |
| O5 | 0.43601 0.18181 0.10872 |
| O6 | 0.27954 0.33328 0.67933 |
| O7 | 0.66672 0.72046 0.82067 |
| O8 | 0.81819 0.56399 0.39128 |
| O9 | 0.72046 0.66672 0.17933 |
| O10 | 0.56399 0.81819 0.60872 |
| O11 | 0.98498 0.52287 0.18849 |
| O12 | 0.52287 0.98498 0.81151 |
| Cu1 | 0.32916 0.32916 0.50000 |
| Cu2 | 0.33220 0.33220 0.00000 |
| Cu3 | 0.67084 0.67084 0.00000 |
| Cu4 | 0.66780 0.66780 0.50000 |
| Cu5 | 0.58075 0.82527 0.24925 |
| Cu6 | 0.82527 0.58075 0.75075 |
| Cu7 | 0.41925 0.17473 0.74925 |
| Cu8 | 0.17473 0.41925 0.25075 |
| Rb1 | 0.19404 0.80215 0.50335 |
| Rb2 | 0.80596 0.19785 0.00335 |
| Rb3 | 0.19785 0.80596 0.99665 |
| Rb4 | 0.80215 0.19404 0.49665 |

### Displaced cells and force constants

Each atom that symmetry doesn't relate to an earlier one was moved by 0.015 Å, in as many directions as its site's symmetry needs, and in both senses unless symmetry turns one into the other. That takes 42 cells, where there would be 168 without symmetry. Our DFT code returned these energies in eV (at zero smearing) and forces along x, y and z in eV/Å, with the shifts in Å:

```
at rest; energy -73603.623896
B1 0.00019 -0.00011 0.00053
B2 0.00019 0.00011 -0.00053
B3 -0.00019 0.00011 0.00053
B4 -0.00019 -0.00011 -0.00053
O1 0.00122 -0.00107 -0.00038
O2 0.00122 0.00107 0.00038
O3 -0.00012 -0.00077 0.00084
O4 -0.00080 0.00022 -0.00087
O5 -0.00080 -0.00022 0.00087
O6 -0.00012 0.00077 -0.00084
O7 0.00012 0.00077 0.00084
O8 0.00080 -0.00022 -0.00087
O9 0.00012 -0.00077 -0.00084
O10 0.00080 0.00022 0.00087
O11 -0.00122 0.00107 -0.00038
O12 -0.00122 -0.00107 0.00038
Cu1 -0.00037 0.00000 0.00000
Cu2 0.00019 0.00000 0.00000
Cu3 0.00037 0.00000 0.00000
Cu4 -0.00019 0.00000 0.00000
Cu5 -0.00095 -0.00026 0.00027
Cu6 -0.00095 0.00026 -0.00027
Cu7 0.00095 0.00026 0.00027
Cu8 0.00095 -0.00026 -0.00027
Rb1 -0.00018 0.00015 0.00021
Rb2 0.00018 -0.00015 0.00021
Rb3 0.00018 0.00015 -0.00021
Rb4 -0.00018 -0.00015 -0.00021

B1 moved by 0.00862 -0.01227 0.00000; energy -73603.619254
B1 -0.22675 0.59995 0.09974
B2 -0.00112 -0.00635 0.00108
B3 -0.00072 0.00178 -0.00046
B4 0.00319 -0.00341 -0.00390
O1 0.00192 -0.00313 -0.00019
O2 -0.00033 0.00742 0.00149
O3 -0.00496 0.01016 0.00470
O4 -0.00192 0.00223 0.00112
O5 -0.00503 -0.00016 0.00185
O6 -0.00017 0.00041 -0.00118
O7 -0.00117 0.00446 -0.00569
O8 0.04726 -0.06823 -0.03927
O9 0.05083 -0.17857 0.07712
O10 0.00031 0.00102 -0.00020
O11 0.10960 -0.29426 -0.13966
O12 -0.00032 0.00198 0.00164
Cu1 0.00008 -0.00040 0.00027
Cu2 0.00187 -0.00197 0.00038
Cu3 0.00745 -0.00371 0.01985
Cu4 0.00274 -0.00271 -0.01233
Cu5 0.00273 -0.02913 -0.00501
Cu6 -0.00113 0.00204 0.00009
Cu7 0.00092 -0.00007 0.00021
Cu8 0.01290 -0.03929 -0.00182
Rb1 0.00414 -0.00023 0.00672
Rb2 -0.00557 -0.00019 -0.00288
Rb3 0.00614 0.00090 -0.00588
Rb4 -0.00290 -0.00053 0.00221

B1 moved by -0.00862 0.01227 0.00000; energy -73603.619309
B1 0.22062 -0.58994 -0.06418
B2 0.00149 0.00656 -0.00218
B3 0.00033 -0.00153 0.00147
B4 -0.00360 0.00308 0.00285
O1 0.00053 0.00094 -0.00056
O2 0.00276 -0.00516 -0.00065
O3 0.00476 -0.01172 -0.00294
O4 0.00032 -0.00179 -0.00286
O5 0.00343 -0.00027 -0.00009
O6 -0.00007 0.00112 -0.00051
O7 0.00141 -0.00297 0.00730
O8 -0.04488 0.06707 0.03340
O9 -0.05122 0.19360 -0.09134
O10 0.00128 -0.00048 0.00201
O11 -0.10609 0.27008 0.12131
O12 -0.00212 -0.00410 -0.00084
Cu1 -0.00080 0.00041 -0.00023
Cu2 -0.00146 0.00199 -0.00038
Cu3 -0.00672 0.00403 -0.01981
Cu4 -0.00294 0.00265 0.01247
Cu5 -0.00456 0.02904 0.00529
Cu6 -0.00078 -0.00152 -0.00063
Cu7 0.00098 0.00058 0.00032
Cu8 -0.01093 0.03824 0.00093
Rb1 -0.00443 0.00055 -0.00619
Rb2 0.00587 -0.00010 0.00326
Rb3 -0.00572 -0.00060 0.00539
Rb4 0.00254 0.00025 -0.00261

B1 moved by 0.00862 0.01227 0.00000; energy -73603.620607
B1 -0.07030 -0.48740 0.00803
B2 0.00070 0.00529 -0.00386
B3 0.00009 -0.00097 -0.00010
B4 0.00488 0.00199 0.00153
O1 0.00100 -0.00005 0.00034
O2 -0.00169 -0.00329 -0.00015
O3 0.00002 -0.00607 -0.00193
O4 0.00047 -0.00128 -0.00113
O5 -0.00074 0.00139 -0.00208
O6 -0.00009 0.00107 -0.00003
O7 0.00001 -0.00242 0.00599
O8 0.04356 0.06524 -0.01567
O9 0.01784 0.16900 -0.07282
O10 -0.00030 0.00099 0.00425
O11 -0.00025 0.20149 0.08208
O12 -0.00168 -0.00305 0.00040
Cu1 -0.00033 0.00001 -0.00096
Cu2 -0.00097 0.00033 0.00072
Cu3 -0.00122 0.00317 -0.01715
Cu4 0.00288 -0.00024 0.00706
Cu5 -0.00023 0.02559 0.00403
Cu6 -0.00080 -0.00108 -0.00082
Cu7 0.00096 0.00047 0.00016
Cu8 -0.00212 0.02655 0.00166
Rb1 0.00037 -0.00177 0.00116
Rb2 0.00534 0.00290 0.00585
Rb3 -0.00101 -0.00169 -0.00094
Rb4 0.00361 0.00385 -0.00563

B1 moved by -0.00862 -0.01227 0.00000; energy -73603.620625
B1 0.06781 0.48463 0.01258
B2 -0.00031 -0.00508 0.00279
B3 -0.00048 0.00120 0.00113
B4 -0.00525 -0.00216 -0.00253
O1 0.00144 -0.00212 -0.00109
O2 0.00425 0.00547 0.00096
O3 -0.00037 0.00449 0.00364
O4 -0.00209 0.00173 -0.00062
O5 -0.00084 -0.00188 0.00383
O6 -0.00015 0.00046 -0.00166
O7 0.00026 0.00391 -0.00436
O8 -0.04128 -0.06549 0.00981
O9 -0.02078 -0.15972 0.06228
O10 0.00195 -0.00048 -0.00249
O11 0.00324 -0.20797 -0.08934
O12 -0.00075 0.00091 0.00038
Cu1 -0.00041 -0.00001 0.00098
Cu2 0.00140 -0.00031 -0.00072
Cu3 0.00186 -0.00290 0.01728
Cu4 -0.00341 0.00006 -0.00704
Cu5 -0.00195 -0.02583 -0.00364
Cu6 -0.00110 0.00160 0.00027
Cu7 0.00094 0.00005 0.00037
Cu8 0.00442 -0.02718 -0.00239
Rb1 -0.00073 0.00206 -0.00073
Rb2 -0.00503 -0.00323 -0.00556
Rb3 0.00139 0.00198 0.00049
Rb4 -0.00400 -0.00418 0.00536

B1 moved by 0.00000 0.00000 0.01500; energy -73603.618039
B1 0.07231 -0.05344 -0.78917
B2 0.00167 -0.00292 0.01518
B3 0.00119 -0.00011 0.01165
B4 -0.00134 -0.00344 -0.00896
O1 0.00045 0.00176 -0.00724
O2 0.00305 0.00525 0.00808
O3 0.00540 -0.00614 0.01119
O4 -0.00180 0.00033 -0.01031
O5 -0.00444 0.00013 0.00457
O6 0.00100 -0.00021 -0.00690
O7 0.00049 0.00362 -0.00787
O8 -0.04674 0.00976 0.44328
O9 0.01606 -0.09095 0.14836
O10 0.00127 -0.00212 -0.01394
O11 -0.03822 0.13069 0.15532
O12 -0.00225 -0.00288 -0.00676
Cu1 -0.00475 0.00061 -0.00198
Cu2 0.00110 -0.00091 0.00218
Cu3 0.00164 -0.01145 0.02011
Cu4 -0.00653 0.02424 0.03005
Cu5 -0.00025 -0.00917 -0.01356
Cu6 -0.00095 0.00165 0.00227
Cu7 0.00110 -0.00042 0.00150
Cu8 -0.00025 0.01102 -0.00486
Rb1 0.00815 -0.00387 0.00213
Rb2 0.00379 0.00236 0.00680
Rb3 -0.00567 0.00184 0.00702
Rb4 -0.00547 -0.00524 0.00183

B1 moved by 0.00000 0.00000 -0.01500; energy -73603.618245
B1 -0.06637 0.04945 0.74588
B2 -0.00128 0.00313 -0.01619
B3 -0.00156 0.00031 -0.01055
B4 0.00100 0.00317 0.00790
O1 0.00199 -0.00390 0.00642
O2 -0.00058 -0.00301 -0.00721
O3 -0.00563 0.00456 -0.00939
O4 0.00019 0.00014 0.00851
O5 0.00282 -0.00059 -0.00284
O6 -0.00125 0.00176 0.00520
O7 -0.00023 -0.00211 0.00945
O8 0.04131 -0.00761 -0.39558
O9 -0.01690 0.09852 -0.15382
O10 0.00040 0.00273 0.01569
O11 0.03832 -0.13678 -0.15760
O12 -0.00020 0.00073 0.00753
Cu1 0.00406 -0.00062 0.00194
Cu2 -0.00070 0.00091 -0.00216
Cu3 -0.00099 0.01186 -0.02026
Cu4 0.00594 -0.02425 -0.02946
Cu5 -0.00166 0.00851 0.01396
Cu6 -0.00097 -0.00110 -0.00281
Cu7 0.00080 0.00094 -0.00095
Cu8 0.00219 -0.01144 0.00411
Rb1 -0.00834 0.00411 -0.00169
Rb2 -0.00349 -0.00272 -0.00642
Rb3 0.00611 -0.00156 -0.00746
Rb4 0.00501 0.00486 -0.00221

O1 moved by 0.00862 -0.01227 0.00000; energy -73603.619599
B1 0.00114 -0.00196 -0.00225
B2 -0.00072 0.00592 -0.00489
B3 0.11086 -0.29512 0.14133
B4 0.00078 0.00289 -0.00260
O1 -0.16742 0.58785 -0.14025
O2 0.00078 -0.00202 0.00196
O3 0.00038 -0.00208 -0.00005
O4 0.00157 -0.01957 0.06046
O5 -0.00026 -0.00244 0.00304
O6 0.01387 -0.11412 -0.00435
O7 0.00219 -0.00854 0.00165
O8 0.00060 -0.00040 0.00310
O9 0.00047 -0.00019 0.00003
O10 0.00358 -0.00255 0.00139
O11 -0.00208 0.00355 0.00090
O12 -0.00011 -0.00597 0.00066
Cu1 -0.00223 0.00167 0.00767
Cu2 -0.00292 0.00597 -0.00453
Cu3 -0.00113 -0.00055 0.00097
Cu4 -0.00058 -0.00045 0.00131
Cu5 -0.00075 0.00044 -0.00011
Cu6 0.03270 -0.15911 -0.06463
Cu7 0.00162 0.01013 -0.00488
Cu8 0.00104 -0.00131 -0.00057
Rb1 0.00193 -0.00028 -0.00018
Rb2 0.00094 -0.00123 0.00176
Rb3 0.00010 -0.00116 -0.00057
Rb4 0.00364 0.00064 0.00363

O1 moved by -0.00862 0.01227 0.00000; energy -73603.619627
B1 -0.00076 0.00175 0.00326
B2 0.00109 -0.00575 0.00396
B3 -0.10517 0.26901 -0.12200
B4 -0.00116 -0.00309 0.00153
O1 0.16577 -0.57431 0.11517
O2 0.00167 0.00416 -0.00115
O3 -0.00062 0.00054 0.00176
O4 -0.00364 0.02045 -0.06197
O5 -0.00134 0.00198 -0.00127
O6 -0.01406 0.11257 0.00249
O7 -0.00188 0.01058 0.00029
O8 0.00101 -0.00009 -0.00489
O9 -0.00024 -0.00135 -0.00172
O10 -0.00196 0.00303 0.00030
O11 -0.00036 -0.00141 -0.00165
O12 -0.00236 0.00378 0.00013
Cu1 0.00149 -0.00172 -0.00761
Cu2 0.00329 -0.00598 0.00455
Cu3 0.00188 0.00057 -0.00101
Cu4 0.00019 0.00044 -0.00126
Cu5 -0.00116 -0.00096 0.00065
Cu6 -0.03624 0.17263 0.06965
Cu7 0.00034 -0.00960 0.00534
Cu8 0.00086 0.00080 0.00003
Rb1 -0.00229 0.00057 0.00061
Rb2 -0.00064 0.00093 -0.00131
Rb3 0.00029 0.00147 0.00018
Rb4 -0.00402 -0.00099 -0.00408

O1 moved by 0.00862 0.01227 0.00000; energy -73603.621557
B1 -0.00028 0.00111 0.00240
B2 -0.00343 -0.00473 0.00185
B3 0.00062 0.20055 -0.08345
B4 -0.00073 -0.00215 0.00038
O1 0.05840 -0.42188 0.06151
O2 0.00400 0.00191 -0.00054
O3 -0.00024 0.00026 0.00158
O4 -0.02269 0.00245 -0.03465
O5 -0.00038 0.00076 0.00013
O6 -0.02828 0.08184 0.00323
O7 -0.00909 0.01100 0.00263
O8 -0.00075 -0.00062 -0.00368
O9 -0.00006 -0.00112 -0.00143
O10 0.00222 0.00106 0.00001
O11 -0.00103 -0.00068 -0.00120
O12 0.00179 0.00247 0.00037
Cu1 0.00131 -0.00110 -0.00622
Cu2 -0.00098 -0.00371 0.00279
Cu3 0.00105 0.00056 -0.00108
Cu4 -0.00009 0.00056 -0.00062
Cu5 -0.00098 -0.00070 0.00055
Cu6 -0.01040 0.13098 0.05058
Cu7 0.00015 -0.00731 0.00397
Cu8 0.00080 0.00043 -0.00012
Rb1 0.00472 0.00402 -0.00449
Rb2 -0.00121 0.00094 0.00193
Rb3 -0.00063 0.00038 -0.00226
Rb4 0.00621 0.00274 0.00585

O1 moved by -0.00862 -0.01227 0.00000; energy -73603.621562
B1 0.00066 -0.00133 -0.00134
B2 0.00381 0.00495 -0.00282
B3 0.00443 -0.20916 0.09145
B4 0.00033 0.00191 -0.00140
O1 -0.05973 0.42256 -0.07099
O2 -0.00155 0.00025 0.00128
O3 0.00000 -0.00178 0.00010
O4 0.02135 -0.00129 0.03235
O5 -0.00123 -0.00117 0.00157
O6 0.02908 -0.08152 -0.00503
O7 0.00919 -0.00910 -0.00072
O8 0.00236 0.00017 0.00190
O9 0.00029 -0.00042 -0.00026
O10 -0.00063 -0.00061 0.00170
O11 -0.00140 0.00281 0.00042
O12 -0.00425 -0.00462 0.00041
Cu1 -0.00202 0.00106 0.00623
Cu2 0.00142 0.00365 -0.00274
Cu3 -0.00030 -0.00055 0.00106
Cu4 -0.00029 -0.00058 0.00065
Cu5 -0.00093 0.00019 -0.00001
Cu6 0.00549 -0.12435 -0.04837
Cu7 0.00184 0.00779 -0.00345
Cu8 0.00111 -0.00094 -0.00041
Rb1 -0.00478 -0.00363 0.00458
Rb2 0.00154 -0.00125 -0.00152
Rb3 0.00100 -0.00006 0.00186
Rb4 -0.00680 -0.00298 -0.00651

O1 moved by 0.00000 0.00000 0.01500; energy -73603.621923
B1 0.00097 0.00021 -0.00628
B2 -0.00025 -0.00088 0.00708
B3 0.03982 -0.13610 0.15742
B4 0.00089 0.00062 -0.00767
O1 -0.05339 0.12156 -0.26286
O2 0.00065 -0.00043 0.00511
O3 -0.00004 -0.00078 0.00337
O4 0.02337 -0.06360 0.07492
O5 -0.00091 -0.00192 0.00717
O6 -0.00139 0.01105 -0.02338
O7 0.00064 0.00625 -0.01282
O8 0.00083 -0.00234 0.00493
O9 0.00065 -0.00176 0.00306
O10 0.00076 0.00115 -0.00376
O11 -0.00162 0.00235 0.00288
O12 -0.00101 -0.00089 -0.00210
Cu1 -0.00076 -0.00066 0.00084
Cu2 -0.00089 0.00803 -0.00645
Cu3 -0.00109 0.00037 -0.00013
Cu4 -0.00012 0.00021 0.00104
Cu5 -0.00098 -0.00101 -0.00036
Cu6 -0.01197 0.06176 0.04917
Cu7 0.00041 0.00062 0.00131
Cu8 0.00104 -0.00021 -0.00104
Rb1 -0.00410 -0.00340 0.00525
Rb2 0.00342 -0.00089 -0.00268
Rb3 -0.00215 -0.00158 -0.00269
Rb4 0.00720 0.00229 0.00870

O1 moved by 0.00000 0.00000 -0.01500; energy -73603.621937
B1 -0.00059 -0.00044 0.00737
B2 0.00064 0.00110 -0.00821
B3 -0.03769 0.12781 -0.15552
B4 -0.00128 -0.00088 0.00662
O1 0.05327 -0.11534 0.26146
O2 0.00179 0.00258 -0.00436
O3 -0.00019 -0.00074 -0.00166
O4 -0.02425 0.06233 -0.07495
O5 -0.00071 0.00142 -0.00538
O6 0.00101 -0.00888 0.02172
O7 -0.00034 -0.00462 0.01460
O8 0.00077 0.00193 -0.00676
O9 -0.00041 0.00023 -0.00479
O10 0.00083 -0.00070 0.00559
O11 -0.00082 -0.00020 -0.00366
O12 -0.00143 -0.00124 0.00287
Cu1 0.00002 0.00066 -0.00092
Cu2 0.00130 -0.00801 0.00645
Cu3 0.00181 -0.00035 0.00015
Cu4 -0.00026 -0.00024 -0.00104
Cu5 -0.00091 0.00051 0.00090
Cu6 0.00964 -0.06013 -0.05103
Cu7 0.00149 -0.00015 -0.00072
Cu8 0.00086 -0.00030 0.00049
Rb1 0.00411 0.00388 -0.00512
Rb2 -0.00306 0.00058 0.00312
Rb3 0.00250 0.00187 0.00230
Rb4 -0.00810 -0.00269 -0.00954

O3 moved by 0.00862 -0.01227 0.00000; energy -73603.621389
B1 -0.00616 0.00975 0.00802
B2 0.00014 -0.00026 -0.00036
B3 -0.00130 0.00399 0.00267
B4 0.01793 -0.16932 -0.07279
O1 0.00162 -0.00246 -0.00033
O2 -0.02922 -0.08207 -0.00715
O3 0.00447 0.41225 0.09486
O4 -0.00044 -0.00053 -0.00257
O5 -0.01291 -0.00406 -0.04687
O6 -0.00363 0.00644 -0.00857
O7 0.00005 0.00097 0.00036
O8 0.00547 -0.00226 -0.00257
O9 0.00239 -0.00585 -0.00066
O10 0.00000 -0.00031 0.00093
O11 -0.00513 -0.01242 0.00366
O12 -0.00096 -0.00041 -0.00012
Cu1 0.00460 -0.02226 -0.02062
Cu2 -0.00117 -0.00518 0.00508
Cu3 0.00013 -0.00006 0.00057
Cu4 0.00168 0.00045 -0.00028
Cu5 0.00016 0.00843 0.00174
Cu6 -0.00096 0.00056 -0.00028
Cu7 0.00072 -0.00137 0.00053
Cu8 0.02432 -0.13872 0.04630
Rb1 0.00176 -0.00017 -0.00063
Rb2 -0.00212 0.00118 0.00052
Rb3 0.00191 0.00058 -0.00005
Rb4 -0.00335 0.00309 -0.00139

O3 moved by -0.00862 0.01227 0.00000; energy -73603.621368
B1 0.00656 -0.01002 -0.00707
B2 0.00024 0.00046 -0.00068
B3 0.00090 -0.00371 -0.00160
B4 -0.02160 0.15878 0.06337
O1 0.00083 0.00030 -0.00044
O2 0.03056 0.08299 0.00777
O3 -0.00099 -0.41218 -0.07845
O4 -0.00116 0.00096 0.00080
O5 0.01100 0.00399 0.04842
O6 0.00333 -0.00502 0.00701
O7 0.00018 0.00057 0.00133
O8 -0.00377 0.00182 0.00091
O9 -0.00213 0.00430 -0.00108
O10 0.00159 0.00075 0.00082
O11 0.00268 0.01505 -0.00467
O12 -0.00147 -0.00172 0.00089
Cu1 -0.00507 0.02215 0.01898
Cu2 0.00153 0.00519 -0.00503
Cu3 0.00063 0.00005 -0.00054
Cu4 -0.00207 -0.00047 0.00024
Cu5 -0.00218 -0.00893 -0.00119
Cu6 -0.00094 -0.00005 -0.00025
Cu7 0.00118 0.00188 0.00001
Cu8 -0.02160 0.14754 -0.05109
Rb1 -0.00213 0.00045 0.00103
Rb2 0.00249 -0.00148 -0.00008
Rb3 -0.00158 -0.00029 -0.00034
Rb4 0.00300 -0.00338 0.00092

O3 moved by 0.00862 0.01227 0.00000; energy -73603.620896
B1 0.00190 -0.00648 -0.00079
B2 0.00021 0.00040 -0.00198
B3 -0.00052 -0.00289 -0.00202
B4 0.05023 0.17829 0.08018
O1 0.00120 -0.00014 -0.00036
O2 0.01636 0.11201 0.00913
O3 -0.05393 -0.44814 -0.11735
O4 -0.00092 0.00065 0.00051
O5 -0.01138 0.00499 0.04671
O6 -0.00192 -0.00632 0.00184
O7 0.00004 0.00057 0.00178
O8 0.00227 -0.00064 -0.00127
O9 0.00203 0.00451 -0.00333
O10 0.00118 0.00162 0.00179
O11 -0.00455 0.00713 -0.00521
O12 -0.00129 -0.00134 0.00149
Cu1 0.00619 0.02549 0.03946
Cu2 0.00151 0.00512 -0.00512
Cu3 0.00092 -0.00014 0.00016
Cu4 0.00151 -0.00096 0.00076
Cu5 -0.00363 -0.01140 -0.00228
Cu6 -0.00097 0.00021 -0.00046
Cu7 0.00087 0.00130 0.00021
Cu8 -0.00556 0.13975 -0.04704
Rb1 -0.00430 -0.00101 0.00340
Rb2 0.00225 -0.00101 -0.00059
Rb3 -0.00206 -0.00065 -0.00130
Rb4 0.00237 -0.00092 0.00166

O3 moved by -0.00862 -0.01227 0.00000; energy -73603.620868
B1 -0.00149 0.00618 0.00162
B2 0.00017 -0.00020 0.00093
B3 0.00010 0.00317 0.00308
B4 -0.05095 -0.19452 -0.09402
O1 0.00125 -0.00203 -0.00041
O2 -0.01398 -0.11299 -0.00856
O3 0.05568 0.45725 0.13655
O4 -0.00067 -0.00022 -0.00229
O5 0.01020 -0.00502 -0.04498
O6 0.00153 0.00762 -0.00340
O7 0.00019 0.00098 -0.00010
O8 -0.00074 0.00022 -0.00036
O9 -0.00179 -0.00614 0.00161
O10 0.00042 -0.00119 -0.00005
O11 0.00186 -0.00462 0.00425
O12 -0.00115 -0.00078 -0.00074
Cu1 -0.00696 -0.02532 -0.04036
Cu2 -0.00111 -0.00512 0.00519
Cu3 -0.00017 0.00013 -0.00014
Cu4 -0.00192 0.00095 -0.00078
Cu5 0.00173 0.01095 0.00285
Cu6 -0.00094 0.00030 -0.00007
Cu7 0.00103 -0.00079 0.00033
Cu8 0.00599 -0.13236 0.04300
Rb1 0.00394 0.00128 -0.00304
Rb2 -0.00189 0.00071 0.00103
Rb3 0.00240 0.00094 0.00093
Rb4 -0.00273 0.00062 -0.00208

O3 moved by 0.00000 0.00000 0.01500; energy -73603.620535
B1 0.00109 -0.00414 0.01088
B2 -0.00022 0.00083 -0.00659
B3 0.00096 -0.00710 -0.00817
B4 0.01372 0.08786 0.14887
O1 0.00108 -0.00005 0.00213
O2 0.00068 0.00621 -0.02208
O3 -0.03566 -0.12888 -0.45119
O4 -0.00139 0.00106 0.00729
O5 -0.00040 0.05529 0.07963
O6 0.00438 0.00726 0.00946
O7 -0.00028 -0.00011 0.00438
O8 0.00397 -0.00234 -0.00850
O9 -0.00186 0.00088 -0.00419
O10 0.00219 0.00184 0.00579
O11 -0.00330 0.00054 -0.01409
O12 -0.00097 -0.00019 0.00432
Cu1 0.00644 0.02841 0.20322
Cu2 0.00073 0.00875 -0.00325
Cu3 0.00185 0.00053 -0.00127
Cu4 0.00161 0.00053 0.00113
Cu5 -0.00223 -0.00231 0.00034
Cu6 -0.00098 -0.00017 -0.00098
Cu7 0.00101 0.00180 -0.00047
Cu8 0.00775 -0.05505 0.04603
Rb1 0.00007 0.00104 0.00047
Rb2 0.00204 -0.00146 -0.00162
Rb3 -0.00245 -0.00108 -0.00186
Rb4 0.00019 0.00005 0.00030

O3 moved by 0.00000 0.00000 -0.01500; energy -73603.620574
B1 -0.00071 0.00392 -0.00970
B2 0.00061 -0.00057 0.00550
B3 -0.00133 0.00716 0.00913
B4 -0.01518 -0.09744 -0.15331
O1 0.00135 -0.00205 -0.00289
O2 0.00190 -0.00304 0.02301
O3 0.03436 0.13227 0.44002
O4 -0.00022 -0.00057 -0.00892
O5 -0.00110 -0.05752 -0.07999
O6 -0.00461 -0.00546 -0.01047
O7 0.00052 0.00163 -0.00263
O8 -0.00232 0.00184 0.00659
O9 0.00209 -0.00238 0.00248
O10 -0.00055 -0.00136 -0.00400
O11 0.00079 0.00176 0.01334
O12 -0.00148 -0.00198 -0.00353
Cu1 -0.00519 -0.02487 -0.18623
Cu2 -0.00034 -0.00880 0.00312
Cu3 -0.00110 -0.00052 0.00122
Cu4 -0.00207 -0.00051 -0.00113
Cu5 0.00028 0.00170 0.00018
Cu6 -0.00092 0.00067 0.00044
Cu7 0.00090 -0.00125 0.00101
Cu8 -0.00582 0.05592 -0.04601
Rb1 -0.00046 -0.00076 0.00001
Rb2 -0.00169 0.00116 0.00199
Rb3 0.00282 0.00138 0.00140
Rb4 -0.00053 -0.00035 -0.00065

O4 moved by 0.00862 -0.01227 0.00000; energy -73603.622228
B1 -0.00008 0.00248 -0.00015
B2 -0.00069 -0.00220 0.00127
B3 0.04595 -0.06793 0.03443
B4 0.00006 0.00010 -0.00232
O1 0.00459 -0.02073 0.06443
O2 0.00082 -0.00049 0.00184
O3 0.00022 -0.00152 -0.00012
O4 -0.06402 0.22714 -0.13213
O5 -0.00184 0.00209 0.00685
O6 -0.01090 -0.00392 -0.04714
O7 0.00499 -0.00115 -0.00270
O8 0.00112 -0.00127 -0.00003
O9 0.00054 -0.00214 0.00125
O10 0.00080 0.00008 -0.00026
O11 -0.00171 0.00075 -0.00214
O12 -0.00053 -0.00240 0.00111
Cu1 -0.00310 0.00046 0.00283
Cu2 0.01610 -0.13101 0.07978
Cu3 0.00187 -0.00019 0.00063
Cu4 -0.00042 0.00063 0.00010
Cu5 -0.00078 -0.00033 -0.00002
Cu6 -0.00245 0.00837 0.00132
Cu7 0.00108 -0.00001 -0.00127
Cu8 0.00114 -0.00146 0.00042
Rb1 0.00165 0.00020 -0.00068
Rb2 0.00863 -0.00147 -0.00409
Rb3 -0.00129 -0.00371 -0.00203
Rb4 -0.00174 -0.00036 -0.00117

O4 moved by -0.00862 0.01227 0.00000; energy -73603.622274
B1 0.00047 -0.00273 0.00115
B2 0.00109 0.00239 -0.00231
B3 -0.04580 0.06766 -0.03015
B4 -0.00045 -0.00036 0.00115
O1 -0.00181 0.01845 -0.06598
O2 0.00162 0.00260 -0.00100
O3 -0.00046 0.00000 0.00187
O4 0.06258 -0.22004 0.12103
O5 0.00007 -0.00269 -0.00472
O6 0.01044 0.00592 0.04555
O7 -0.00466 0.00265 0.00434
O8 0.00049 0.00084 -0.00167
O9 -0.00030 0.00061 -0.00294
O10 0.00079 0.00036 0.00200
O11 -0.00073 0.00145 0.00140
O12 -0.00194 0.00027 -0.00037
Cu1 0.00236 -0.00047 -0.00294
Cu2 -0.01588 0.12463 -0.07363
Cu3 -0.00114 0.00018 -0.00061
Cu4 0.00004 -0.00064 -0.00011
Cu5 -0.00113 -0.00018 0.00055
Cu6 0.00053 -0.00776 -0.00183
Cu7 0.00085 0.00045 0.00188
Cu8 0.00077 0.00095 -0.00098
Rb1 -0.00199 0.00011 0.00106
Rb2 -0.00890 0.00128 0.00486
Rb3 0.00173 0.00399 0.00168
Rb4 0.00136 0.00007 0.00073

O4 moved by 0.00862 0.01227 0.00000; energy -73603.622607
B1 0.00063 -0.00103 0.00000
B2 -0.00311 -0.00059 0.00188
B3 0.04286 0.06556 0.02054
B4 -0.00205 0.00009 0.00166
O1 -0.02156 0.00096 -0.03811
O2 0.00258 0.00269 -0.00089
O3 -0.00023 -0.00034 0.00120
O4 -0.02420 -0.19281 0.03715
O5 -0.00490 -0.00048 -0.00807
O6 -0.01202 0.00508 0.04506
O7 0.00143 0.00045 0.00073
O8 0.00049 0.00039 -0.00067
O9 -0.00072 -0.00022 -0.00135
O10 0.00057 0.00052 -0.00023
O11 -0.00251 0.00049 0.00137
O12 0.00229 0.00121 -0.00041
Cu1 0.00000 -0.00094 -0.00323
Cu2 0.00533 0.10747 -0.06267
Cu3 0.00103 0.00033 -0.00089
Cu4 0.00000 -0.00012 0.00025
Cu5 -0.00101 -0.00066 0.00029
Cu6 0.00043 -0.00292 -0.00064
Cu7 0.00037 0.00006 0.00213
Cu8 0.00069 0.00085 -0.00097
Rb1 -0.00138 -0.00011 0.00113
Rb2 0.00546 -0.00114 -0.00209
Rb3 0.00913 0.01521 0.00699
Rb4 0.00039 -0.00001 -0.00014

O4 moved by -0.00862 -0.01227 0.00000; energy -73603.622615
B1 -0.00024 0.00080 0.00098
B2 0.00347 0.00084 -0.00289
B3 -0.04239 -0.06490 -0.01576
B4 0.00168 -0.00035 -0.00281
O1 0.02367 -0.00362 0.03755
O2 -0.00015 -0.00057 0.00172
O3 -0.00001 -0.00118 0.00054
O4 0.01908 0.19579 -0.04780
O5 0.00338 -0.00017 0.01019
O6 0.01213 -0.00314 -0.04682
O7 -0.00117 0.00103 0.00092
O8 0.00111 -0.00084 -0.00102
O9 0.00095 -0.00132 -0.00032
O10 0.00103 -0.00008 0.00196
O11 0.00004 0.00168 -0.00210
O12 -0.00469 -0.00335 0.00114
Cu1 -0.00070 0.00093 0.00314
Cu2 -0.00309 -0.11120 0.06674
Cu3 -0.00034 -0.00031 0.00090
Cu4 -0.00039 0.00012 -0.00025
Cu5 -0.00089 0.00015 0.00024
Cu6 -0.00235 0.00355 0.00013
Cu7 0.00154 0.00037 -0.00154
Cu8 0.00122 -0.00136 0.00042
Rb1 0.00104 0.00041 -0.00074
Rb2 -0.00515 0.00091 0.00256
Rb3 -0.00801 -0.01390 -0.00675
Rb4 -0.00077 -0.00029 -0.00031

O4 moved by 0.00000 0.00000 0.01500; energy -73603.618976
B1 0.00170 -0.00149 -0.00885
B2 0.00193 -0.00227 0.00313
B3 0.03924 -0.01333 0.39534
B4 0.00178 -0.00283 -0.01533
O1 0.02492 -0.05807 0.07367
O2 -0.00003 -0.00068 0.00664
O3 -0.00037 0.00111 0.00890
O4 -0.07050 0.10519 -0.64716
O5 0.00208 -0.00957 0.00952
O6 0.00140 0.05711 0.07799
O7 0.00201 0.00001 -0.00667
O8 -0.00006 0.00018 0.00760
O9 0.00097 -0.00129 0.00404
O10 -0.00112 0.00019 -0.00118
O11 -0.00228 0.00525 0.00547
O12 -0.00149 -0.00025 -0.00426
Cu1 0.00219 -0.00227 -0.01184
Cu2 0.00339 -0.09300 0.08885
Cu3 -0.00138 -0.00071 0.00297
Cu4 0.00027 -0.00065 -0.00178
Cu5 -0.00078 -0.00058 -0.00069
Cu6 -0.00303 0.01262 0.00276
Cu7 0.00113 -0.00647 0.00603
Cu8 0.00083 0.00104 0.00008
Rb1 0.00193 0.00051 -0.00406
Rb2 -0.00675 0.00152 0.00714
Rb3 0.00504 0.00844 0.00619
Rb4 -0.00301 0.00031 -0.00449

O4 moved by 0.00000 0.00000 -0.01500; energy -73603.618750
B1 -0.00132 0.00125 0.00997
B2 -0.00152 0.00253 -0.00428
B3 -0.04644 0.01557 -0.44354
B4 -0.00216 0.00263 0.01430
O1 -0.02330 0.05771 -0.07620
O2 0.00247 0.00282 -0.00590
O3 0.00013 -0.00266 -0.00731
O4 0.07606 -0.10146 0.69572
O5 -0.00375 0.00866 -0.00778
O6 -0.00173 -0.05717 -0.08163
O7 -0.00182 0.00159 0.00842
O8 0.00167 -0.00061 -0.00939
O9 -0.00072 -0.00024 -0.00575
O10 0.00275 0.00025 0.00299
O11 -0.00018 -0.00305 -0.00622
O12 -0.00097 -0.00195 0.00508
Cu1 -0.00296 0.00227 0.01195
Cu2 -0.00221 0.08775 -0.08612
Cu3 0.00208 0.00071 -0.00299
Cu4 -0.00067 0.00065 0.00178
Cu5 -0.00111 0.00008 0.00124
Cu6 0.00114 -0.01229 -0.00339
Cu7 0.00076 0.00707 -0.00554
Cu8 0.00108 -0.00157 -0.00062
Rb1 -0.00230 -0.00020 0.00449
Rb2 0.00691 -0.00172 -0.00674
Rb3 -0.00457 -0.00799 -0.00664
Rb4 0.00269 -0.00062 0.00409

Cu1 moved by 0.00862 -0.01227 0.00000; energy -73603.623419
B1 0.00070 -0.00045 -0.00258
B2 0.00015 0.00003 0.00153
B3 0.00322 -0.00658 -0.00967
B4 0.00193 -0.00032 -0.00932
O1 0.00067 0.00159 -0.00009
O2 0.00156 0.00117 0.00117
O3 0.00310 -0.02375 -0.01730
O4 -0.00165 0.00207 0.00256
O5 -0.00230 -0.00067 0.00117
O6 0.00778 -0.02363 -0.02591
O7 0.00041 0.00109 0.00043
O8 0.00180 -0.00076 -0.00042
O9 0.00014 -0.00102 0.00044
O10 0.00199 0.00024 -0.00074
O11 -0.00164 0.00129 0.00077
O12 -0.00163 -0.00240 -0.00017
Cu1 -0.02493 0.05980 0.05746
Cu2 0.00015 0.00069 0.00016
Cu3 0.00020 0.00015 -0.00062
Cu4 0.00156 -0.00086 0.00130
Cu5 -0.00104 -0.00049 0.00000
Cu6 -0.00110 -0.00077 -0.00027
Cu7 0.00135 0.00377 -0.00071
Cu8 0.00195 -0.00048 -0.00002
Rb1 -0.00160 -0.00166 0.00119
Rb2 0.00047 -0.00030 -0.00028
Rb3 -0.00008 -0.00007 -0.00073
Rb4 0.00684 -0.00770 0.00065

Cu1 moved by -0.00862 0.01227 0.00000; energy -73603.623423
B1 -0.00033 0.00025 0.00351
B2 0.00023 0.00017 -0.00252
B3 -0.00351 0.00638 0.01091
B4 -0.00244 0.00053 0.00823
O1 0.00175 -0.00368 -0.00073
O2 0.00088 0.00087 -0.00036
O3 -0.00374 0.02264 0.01955
O4 0.00007 -0.00149 -0.00412
O5 0.00074 0.00009 0.00042
O6 -0.00817 0.02520 0.02423
O7 -0.00016 0.00047 0.00128
O8 -0.00020 0.00032 -0.00125
O9 0.00010 -0.00054 -0.00212
O10 -0.00040 0.00017 0.00241
O11 -0.00081 0.00087 -0.00149
O12 -0.00080 0.00024 0.00091
Cu1 0.02455 -0.06035 -0.05811
Cu2 0.00022 -0.00069 -0.00016
Cu3 0.00055 -0.00014 0.00062
Cu4 -0.00166 0.00087 -0.00128
Cu5 -0.00086 -0.00001 0.00053
Cu6 -0.00083 0.00129 -0.00027
Cu7 0.00055 -0.00311 0.00113
Cu8 -0.00003 -0.00017 -0.00048
Rb1 0.00132 0.00202 -0.00077
Rb2 -0.00011 0.00000 0.00069
Rb3 0.00044 0.00037 0.00032
Rb4 -0.00734 0.00744 -0.00106

Cu1 moved by 0.00000 0.00000 0.01500; energy -73603.620726
B1 -0.00042 -0.00088 -0.00144
B2 0.00083 -0.00062 -0.00248
B3 -0.00250 0.02285 0.02094
B4 0.00204 0.02243 0.01944
O1 0.00245 -0.00956 0.00050
O2 -0.00001 -0.00738 0.00125
O3 0.01636 0.03385 0.18694
O4 -0.00105 -0.00347 -0.01275
O5 -0.00053 -0.00395 -0.01104
O6 -0.01870 0.03925 0.20253
O7 -0.00050 0.00101 -0.00039
O8 0.00105 0.00070 0.00211
O9 0.00073 -0.00051 -0.00209
O10 0.00057 0.00116 0.00386
O11 -0.00116 0.00237 -0.00055
O12 -0.00131 0.00015 0.00026
Cu1 0.00182 -0.07075 -0.42291
Cu2 0.00019 -0.00308 0.00393
Cu3 0.00037 -0.00076 0.00258
Cu4 -0.00020 -0.00239 -0.00242
Cu5 -0.00083 0.00121 0.00027
Cu6 -0.00107 0.00172 -0.00026
Cu7 0.00067 -0.01281 0.00804
Cu8 0.00122 -0.01303 0.00721
Rb1 0.00085 0.00100 -0.00423
Rb2 -0.00005 0.00025 0.00287
Rb3 0.00040 0.00055 0.00246
Rb4 -0.00120 0.00069 -0.00464

Cu2 moved by 0.00862 -0.01227 0.00000; energy -73603.622196
B1 0.00161 -0.00226 0.00180
B2 -0.00075 -0.00002 -0.00031
B3 0.00478 -0.00095 0.02396
B4 0.00078 -0.00157 0.01566
O1 -0.00257 0.00445 -0.00765
O2 0.00068 0.00520 -0.00548
O3 -0.00009 -0.00494 -0.00603
O4 0.02244 -0.11906 0.07140
O5 -0.00489 -0.11666 0.07551
O6 -0.00018 -0.00535 -0.00833
O7 0.00225 0.00142 0.00024
O8 0.00043 0.00030 -0.00168
O9 0.00157 0.00001 0.00065
O10 0.00115 0.00045 0.00062
O11 -0.00145 0.00074 -0.00024
O12 -0.00128 -0.00176 0.00061
Cu1 -0.00041 0.00069 0.00252
Cu2 -0.03248 0.25359 -0.16206
Cu3 0.00213 -0.00088 -0.00197
Cu4 -0.00023 0.00011 0.00045
Cu5 -0.00116 -0.00121 0.00058
Cu6 -0.00087 -0.00178 -0.00023
Cu7 0.00209 0.00213 0.00114
Cu8 0.00136 0.00153 0.00136
Rb1 -0.00093 -0.00006 0.00114
Rb2 0.01018 -0.00993 -0.00196
Rb3 -0.00467 -0.00391 -0.00235
Rb4 0.00051 -0.00029 0.00066

Cu2 moved by -0.00862 0.01227 0.00000; energy -73603.622175
B1 -0.00123 0.00204 -0.00073
B2 0.00113 0.00028 -0.00076
B3 -0.00523 0.00136 -0.02288
B4 -0.00117 0.00117 -0.01684
O1 0.00500 -0.00654 0.00674
O2 0.00171 -0.00312 0.00638
O3 -0.00014 0.00349 0.00772
O4 -0.02403 0.12640 -0.07978
O5 0.00119 0.11218 -0.06917
O6 -0.00003 0.00683 0.00664
O7 -0.00204 0.00012 0.00150
O8 0.00118 -0.00075 -0.00008
O9 -0.00131 -0.00152 -0.00232
O10 0.00046 -0.00001 0.00114
O11 -0.00099 0.00142 -0.00053
O12 -0.00117 -0.00040 0.00016
Cu1 -0.00034 -0.00069 -0.00252
Cu2 0.03492 -0.25666 0.16410
Cu3 -0.00109 0.00086 0.00194
Cu4 -0.00016 -0.00011 -0.00045
Cu5 -0.00073 0.00072 -0.00004
Cu6 -0.00104 0.00226 -0.00030
Cu7 -0.00017 -0.00164 -0.00065
Cu8 0.00052 -0.00201 -0.00181
Rb1 0.00058 0.00036 -0.00073
Rb2 -0.01004 0.00970 0.00239
Rb3 0.00508 0.00428 0.00193
Rb4 -0.00087 -0.00001 -0.00107

Cu2 moved by 0.00000 0.00000 0.01500; energy -73603.622286
B1 0.00115 0.00010 0.00270
B2 -0.00077 0.00032 0.00165
B3 0.00441 -0.01150 0.03027
B4 -0.00489 -0.01228 0.02924
O1 -0.00035 0.00342 -0.00692
O2 0.00274 0.00550 -0.00598
O3 -0.00020 -0.00701 -0.00221
O4 0.00920 -0.08315 0.08510
O5 -0.01163 -0.08965 0.08986
O6 -0.00001 -0.00547 -0.00416
O7 -0.00032 0.00014 0.00199
O8 0.00050 -0.00031 -0.00267
O9 0.00057 -0.00140 0.00028
O10 0.00111 0.00014 -0.00090
O11 -0.00179 0.00224 0.00066
O12 -0.00065 0.00010 0.00142
Cu1 -0.00037 -0.00020 0.00393
Cu2 0.00114 0.19928 -0.21474
Cu3 0.00036 0.00158 -0.00242
Cu4 -0.00019 0.00055 0.00118
Cu5 -0.00134 -0.00157 0.00038
Cu6 -0.00056 -0.00109 -0.00015
Cu7 0.00115 0.00273 -0.00230
Cu8 0.00072 0.00239 -0.00264
Rb1 -0.00049 0.00001 0.00214
Rb2 0.00339 -0.00246 -0.00351
Rb3 -0.00301 -0.00213 -0.00394
Rb4 0.00013 -0.00029 0.00173

Cu5 moved by 0.00862 -0.01227 0.00000; energy -73603.622082
B1 0.00483 -0.02870 0.00809
B2 0.00049 0.00156 -0.00165
B3 -0.00012 -0.00014 -0.00011
B4 -0.00426 -0.02748 0.00803
O1 0.00112 -0.00058 0.00021
O2 -0.01108 -0.12749 -0.04182
O3 0.00092 0.00787 0.00177
O4 -0.00041 0.00030 -0.00052
O5 0.00259 0.00444 -0.00813
O6 0.00006 0.00095 -0.00050
O7 0.00037 -0.00051 0.00206
O8 0.00082 -0.00055 -0.00650
O9 0.00290 -0.13446 -0.04441
O10 0.00070 -0.00077 0.00186
O11 -0.00297 0.00923 0.00025
O12 -0.00152 -0.00186 0.00047
Cu1 -0.00105 -0.00065 -0.00113
Cu2 -0.00062 -0.00138 0.00086
Cu3 -0.00149 0.00184 -0.01041
Cu4 0.00050 0.00157 0.00200
Cu5 0.00811 0.30144 0.09114
Cu6 -0.00092 -0.00031 -0.00027
Cu7 0.00098 0.00038 0.00027
Cu8 -0.00467 -0.00320 0.00046
Rb1 0.00310 -0.00149 -0.00332
Rb2 0.00029 0.00091 -0.00028
Rb3 0.00269 -0.00154 0.00228
Rb4 -0.00134 0.00065 -0.00071

Cu5 moved by -0.00862 0.01227 0.00000; energy -73603.622105
B1 -0.00448 0.02805 -0.00718
B2 -0.00011 -0.00134 0.00061
B3 -0.00027 0.00037 0.00117
B4 0.00403 0.02748 -0.00895
O1 0.00131 -0.00155 -0.00099
O2 0.01667 0.13616 0.04555
O3 -0.00112 -0.00927 -0.00008
O4 -0.00120 0.00013 -0.00123
O5 -0.00419 -0.00483 0.00985
O6 -0.00029 0.00059 -0.00121
O7 -0.00014 0.00205 -0.00039
O8 0.00074 0.00002 0.00481
O9 -0.00423 0.12453 0.03870
O10 0.00091 0.00122 -0.00014
O11 0.00053 -0.00715 -0.00099
O12 -0.00092 -0.00029 0.00030
Cu1 0.00030 0.00065 0.00113
Cu2 0.00101 0.00138 -0.00086
Cu3 0.00223 -0.00186 0.01041
Cu4 -0.00089 -0.00159 -0.00194
Cu5 -0.01165 -0.29995 -0.08962
Cu6 -0.00098 0.00082 -0.00026
Cu7 0.00093 0.00013 0.00027
Cu8 0.00661 0.00271 -0.00099
Rb1 -0.00348 0.00183 0.00379
Rb2 0.00006 -0.00120 0.00070
Rb3 -0.00236 0.00188 -0.00274
Rb4 0.00097 -0.00095 0.00029

Cu5 moved by 0.00862 0.01227 0.00000; energy -73603.621434
B1 0.00010 0.02610 -0.00640
B2 -0.00013 -0.00156 0.00061
B3 -0.00028 0.00040 0.00100
B4 0.01264 0.03836 -0.01034
O1 0.00149 -0.00172 -0.00103
O2 0.04251 0.16952 0.05934
O3 -0.00266 -0.01202 -0.00151
O4 -0.00109 -0.00002 -0.00105
O5 -0.00428 -0.00687 0.01226
O6 -0.00031 0.00059 -0.00118
O7 -0.00045 0.00216 -0.00045
O8 0.00028 -0.00047 0.00458
O9 0.01416 0.14407 0.04618
O10 0.00084 0.00154 -0.00029
O11 0.00035 -0.00819 -0.00037
O12 -0.00099 -0.00012 0.00040
Cu1 0.00008 0.00062 0.00127
Cu2 0.00088 0.00161 -0.00131
Cu3 0.00362 -0.00146 0.01070
Cu4 0.00065 -0.00209 -0.00217
Cu5 -0.06633 -0.35483 -0.11193
Cu6 -0.00105 0.00090 -0.00032
Cu7 0.00096 0.00012 0.00021
Cu8 -0.00318 0.00164 -0.00077
Rb1 -0.00364 0.00070 0.00255
Rb2 0.00336 -0.00003 -0.00313
Rb3 -0.00219 0.00082 -0.00152
Rb4 0.00467 0.00024 0.00466

Cu5 moved by -0.00862 -0.01227 0.00000; energy -73603.621481
B1 0.00040 -0.02674 0.00725
B2 0.00052 0.00179 -0.00163
B3 -0.00010 -0.00016 0.00006
B4 -0.01294 -0.03795 0.00943
O1 0.00095 -0.00042 0.00025
O2 -0.03828 -0.15391 -0.05299
O3 0.00240 0.01054 0.00321
O4 -0.00052 0.00047 -0.00071
O5 0.00269 0.00646 -0.01051
O6 0.00008 0.00094 -0.00052
O7 0.00069 -0.00061 0.00211
O8 0.00131 -0.00005 -0.00628
O9 -0.01306 -0.15532 -0.05253
O10 0.00077 -0.00109 0.00199
O11 -0.00274 0.01027 -0.00036
O12 -0.00145 -0.00203 0.00036
Cu1 -0.00083 -0.00062 -0.00127
Cu2 -0.00049 -0.00159 0.00131
Cu3 -0.00289 0.00141 -0.01076
Cu4 -0.00106 0.00206 0.00227
Cu5 0.06149 0.35045 0.11146
Cu6 -0.00086 -0.00039 -0.00021
Cu7 0.00094 0.00039 0.00033
Cu8 0.00509 -0.00215 0.00023
Rb1 0.00327 -0.00040 -0.00213
Rb2 -0.00297 -0.00026 0.00350
Rb3 0.00254 -0.00053 0.00111
Rb4 -0.00496 -0.00054 -0.00499

Cu5 moved by 0.00000 0.00000 0.01500; energy -73603.623117
B1 -0.00095 0.00552 -0.01344
B2 0.00036 -0.00044 0.00204
B3 -0.00005 0.00014 0.00176
B4 0.00034 -0.00233 -0.00482
O1 0.00113 -0.00066 -0.00101
O2 0.01681 0.07325 0.04999
O3 -0.00105 -0.00310 0.00093
O4 -0.00103 0.00041 -0.00185
O5 -0.00185 -0.00143 0.00391
O6 0.00007 0.00066 -0.00157
O7 -0.00005 0.00096 0.00006
O8 0.00056 -0.00225 0.00498
O9 0.00328 0.05523 0.04519
O10 0.00081 0.00108 0.00124
O11 0.00003 -0.00442 0.00066
O12 -0.00136 -0.00135 -0.00039
Cu1 -0.00060 0.00016 -0.00001
Cu2 0.00043 -0.00022 0.00012
Cu3 0.00137 -0.00048 0.00759
Cu4 0.00041 0.00145 -0.00240
Cu5 -0.01971 -0.12342 -0.10399
Cu6 -0.00090 0.00023 0.00007
Cu7 0.00100 0.00030 0.00041
Cu8 0.00113 0.00049 0.00034
Rb1 -0.00184 0.00194 0.00204
Rb2 -0.00260 -0.00148 0.00335
Rb3 0.00092 -0.00109 0.00204
Rb4 0.00336 0.00085 0.00275

Cu5 moved by 0.00000 0.00000 -0.01500; energy -73603.623105
B1 0.00133 -0.00545 0.01408
B2 0.00004 0.00067 -0.00304
B3 -0.00033 0.00008 -0.00069
B4 -0.00079 0.00183 0.00415
O1 0.00131 -0.00147 0.00024
O2 -0.01383 -0.06913 -0.05020
O3 0.00086 0.00182 0.00077
O4 -0.00058 0.00004 0.00008
O5 0.00023 0.00097 -0.00225
O6 -0.00030 0.00088 -0.00014
O7 0.00029 0.00056 0.00155
O8 0.00102 0.00190 -0.00659
O9 -0.00309 -0.05918 -0.04686
O10 0.00080 -0.00063 0.00054
O11 -0.00241 0.00636 -0.00137
O12 -0.00108 -0.00081 0.00114
Cu1 -0.00015 -0.00016 -0.00002
Cu2 -0.00005 0.00021 -0.00011
Cu3 -0.00064 0.00036 -0.00766
Cu4 -0.00079 -0.00158 0.00254
Cu5 0.01725 0.12329 0.10534
Cu6 -0.00100 0.00028 -0.00059
Cu7 0.00090 0.00022 0.00013
Cu8 0.00074 -0.00101 -0.00086
Rb1 0.00148 -0.00159 -0.00162
Rb2 0.00304 0.00122 -0.00297
Rb3 -0.00061 0.00144 -0.00247
Rb4 -0.00364 -0.00112 -0.00313

Rb1 moved by 0.00862 -0.01227 0.00000; energy -73603.623464
B1 0.00422 -0.00069 0.00849
B2 0.00336 -0.00441 0.00669
B3 -0.00261 0.00241 0.00049
B4 0.00139 0.00368 -0.00251
O1 0.00223 -0.00225 0.00023
O2 0.00913 -0.00088 -0.00619
O3 -0.00015 -0.00247 0.00026
O4 -0.00034 -0.00070 0.00007
O5 -0.00134 -0.00114 0.00212
O6 0.00133 0.00076 -0.00122
O7 -0.00034 0.00340 -0.00131
O8 0.00925 -0.00156 0.00422
O9 -0.00038 0.00126 -0.00336
O10 0.01237 -0.01304 0.01069
O11 -0.00153 -0.00076 -0.00284
O12 -0.00247 -0.00161 -0.00239
Cu1 -0.00166 -0.00173 -0.00011
Cu2 0.00021 0.00033 -0.00006
Cu3 0.00033 -0.00038 0.00045
Cu4 0.00639 -0.01220 -0.00372
Cu5 -0.00023 -0.00374 -0.00216
Cu6 0.00170 -0.00165 -0.00306
Cu7 0.00175 0.00180 0.00077
Cu8 0.00029 0.00027 -0.00086
Rb1 -0.04834 0.03642 -0.00465
Rb2 0.00076 -0.00020 0.00023
Rb3 -0.00050 0.00037 0.00001
Rb4 0.00517 -0.00128 -0.00027

Rb1 moved by -0.00862 0.01227 0.00000; energy -73603.623476
B1 -0.00390 0.00041 -0.00751
B2 -0.00289 0.00458 -0.00759
B3 0.00223 -0.00214 0.00052
B4 -0.00179 -0.00391 0.00148
O1 0.00021 0.00014 -0.00101
O2 -0.00644 0.00305 0.00668
O3 -0.00005 0.00096 0.00143
O4 -0.00126 0.00113 -0.00179
O5 -0.00026 0.00071 -0.00039
O6 -0.00155 0.00077 -0.00048
O7 0.00057 -0.00186 0.00297
O8 -0.00824 0.00123 -0.00629
O9 0.00062 -0.00277 0.00168
O10 -0.00992 0.01244 -0.00829
O11 -0.00093 0.00293 0.00209
O12 0.00001 -0.00057 0.00310
Cu1 0.00086 0.00167 0.00010
Cu2 0.00017 -0.00033 0.00006
Cu3 0.00040 0.00038 -0.00045
Cu4 -0.00698 0.01224 0.00371
Cu5 -0.00165 0.00321 0.00264
Cu6 -0.00365 0.00213 0.00258
Cu7 0.00014 -0.00128 -0.00026
Cu8 0.00161 -0.00078 0.00033
Rb1 0.04766 -0.03516 0.00505
Rb2 -0.00040 -0.00009 0.00018
Rb3 0.00085 -0.00007 -0.00041
Rb4 -0.00544 0.00100 -0.00014

Rb1 moved by 0.00862 0.01227 0.00000; energy -73603.623691
B1 0.00099 -0.00219 0.00201
B2 -0.00185 0.00004 -0.00167
B3 0.00167 0.00552 -0.00359
B4 0.00295 0.00107 -0.00532
O1 0.00692 0.00193 -0.00555
O2 0.00377 0.00115 -0.00198
O3 -0.00224 -0.00331 0.00173
O4 -0.00065 -0.00100 0.00063
O5 -0.00123 -0.00078 0.00289
O6 -0.00220 -0.00323 -0.00091
O7 0.00034 0.00120 0.00085
O8 0.00611 -0.00122 0.00173
O9 0.00013 0.00002 -0.00136
O10 -0.00324 0.00589 -0.00307
O11 -0.00151 0.00139 -0.00165
O12 -0.00089 -0.00004 0.00047
Cu1 0.00663 0.00773 0.00128
Cu2 0.00011 0.00068 -0.00029
Cu3 0.00044 -0.00001 -0.00020
Cu4 -0.00162 0.00166 0.00004
Cu5 -0.00182 -0.00151 0.00076
Cu6 0.00004 -0.00205 -0.00148
Cu7 0.00345 0.00083 0.00304
Cu8 0.00175 0.00265 0.00117
Rb1 -0.02252 -0.01762 0.01084
Rb2 0.00060 -0.00021 -0.00003
Rb3 -0.00032 -0.00019 -0.00063
Rb4 0.00423 0.00161 0.00028

Rb1 moved by -0.00862 -0.01227 0.00000; energy -73603.623690
B1 -0.00057 0.00196 -0.00093
B2 0.00223 0.00021 0.00057
B3 -0.00210 -0.00526 0.00475
B4 -0.00332 -0.00135 0.00423
O1 -0.00479 -0.00417 0.00512
O2 -0.00133 0.00098 0.00274
O3 0.00200 0.00179 -0.00005
O4 -0.00095 0.00143 -0.00239
O5 -0.00037 0.00035 -0.00115
O6 0.00194 0.00479 -0.00082
O7 -0.00011 0.00032 0.00086
O8 -0.00454 0.00087 -0.00347
O9 0.00010 -0.00154 -0.00034
O10 0.00494 -0.00543 0.00484
O11 -0.00094 0.00073 0.00087
O12 -0.00154 -0.00208 0.00031
Cu1 -0.00716 -0.00769 -0.00128
Cu2 0.00028 -0.00068 0.00030
Cu3 0.00031 0.00001 0.00020
Cu4 0.00130 -0.00172 -0.00004
Cu5 -0.00008 0.00101 -0.00022
Cu6 -0.00193 0.00256 0.00093
Cu7 -0.00149 -0.00036 -0.00242
Cu8 0.00011 -0.00318 -0.00178
Rb1 0.02221 0.01794 -0.01078
Rb2 -0.00024 -0.00009 0.00044
Rb3 0.00068 0.00049 0.00023
Rb4 -0.00464 -0.00189 -0.00070

Rb1 moved by 0.00000 0.00000 0.01500; energy -73603.623612
B1 0.00656 -0.00346 0.00245
B2 0.00291 -0.00474 0.00148
B3 -0.00253 -0.00527 0.00713
B4 -0.00566 -0.00312 0.00671
O1 -0.00323 -0.00369 0.00494
O2 -0.00723 0.00245 0.00929
O3 0.00196 0.00169 0.00107
O4 -0.00074 0.00133 -0.00515
O5 -0.00006 0.00041 -0.00342
O6 -0.00074 0.00262 -0.00036
O7 0.00056 0.00144 -0.00094
O8 0.00664 -0.00151 0.00604
O9 -0.00072 0.00000 -0.00249
O10 0.00521 -0.00516 0.00730
O11 -0.00404 0.00097 -0.00329
O12 -0.00336 -0.00005 -0.00211
Cu1 -0.00028 -0.00113 -0.00443
Cu2 0.00025 -0.00110 0.00193
Cu3 0.00034 -0.00062 0.00266
Cu4 -0.00015 -0.00264 -0.00373
Cu5 -0.00199 0.00333 0.00208
Cu6 -0.00476 0.00352 0.00270
Cu7 0.00431 0.00201 0.00345
Cu8 0.00197 0.00204 0.00197
Rb1 0.00496 0.00993 -0.03816
Rb2 0.00036 0.00001 0.00261
Rb3 -0.00001 0.00054 0.00402
Rb4 -0.00054 0.00019 -0.00374

Rb1 moved by 0.00000 0.00000 -0.01500; energy -73603.623604
B1 -0.00632 0.00327 -0.00137
B2 -0.00246 0.00491 -0.00256
B3 0.00205 0.00545 -0.00609
B4 0.00539 0.00289 -0.00777
O1 0.00534 0.00137 -0.00544
O2 0.01022 -0.00038 -0.00895
O3 -0.00221 -0.00326 0.00060
O4 -0.00085 -0.00087 0.00341
O5 -0.00157 -0.00085 0.00516
O6 0.00050 -0.00107 -0.00132
O7 -0.00033 0.00009 0.00266
O8 -0.00518 0.00112 -0.00785
O9 0.00096 -0.00153 0.00077
O10 -0.00351 0.00549 -0.00553
O11 0.00164 0.00120 0.00252
O12 0.00087 -0.00211 0.00288
Cu1 -0.00049 0.00112 0.00443
Cu2 0.00013 0.00110 -0.00193
Cu3 0.00041 0.00062 -0.00266
Cu4 -0.00021 0.00263 0.00372
Cu5 0.00013 -0.00389 -0.00158
Cu6 0.00275 -0.00298 -0.00318
Cu7 -0.00231 -0.00145 -0.00287
Cu8 -0.00011 -0.00262 -0.00254
Rb1 -0.00543 -0.00920 0.03878
Rb2 0.00000 -0.00030 -0.00220
Rb3 0.00037 -0.00024 -0.00443
Rb4 0.00019 -0.00049 0.00333
```

The force constants are Φ(iα, jβ) = −ΔF(jβ)/Δu(iα), with the forces at rest taken off. In the first cell the force on B1 changes by -0.62146 eV/Å along its shift, so its spring that way is 0.62146/0.015 = 41.431 eV/Å² from this one sense. The two senses are averaged, and symmetry supplies the other atoms.

An exact Φ is symmetric, and each row sums to zero over the atoms, since moving the whole crystal costs nothing. The raw one is asymmetric by 0.0017 eV/Å² in root mean square and 0.019 at most, and its sums miss zero by up to 0.00019. Both faults were taken out. That repair, weighted by the masses and applied to a mode's eigenvector, measures the mode's noise, which is taken as no less than the root-mean-square asymmetry divided by the mode's mean mass, weighted by the squared displacements. For the lowest mode its size is 9.29e-05 eV/Å²/amu, which is worth 521.47 × √9.29e-05 = 5.0 cm⁻¹. A mode whose frequency is under its own noise can't be told from zero.

Each site's own block of Φ gives the springs that hold it when all other atoms stand still, and the frequencies at which it would rattle alone:

| Site | Atoms | Principal springs (eV/Å²) | Lone frequencies (cm⁻¹) |
| --- | --- | --- | --- |
| B1 | 4 | 15.17 43.20 53.80 | 618 1042 1163 |
| O1 | 4 | 3.74 15.10 45.74 | 252 507 882 |
| O3 | 4 | 2.73 23.35 41.88 | 215 630 844 |
| O4 | 4 | 4.27 15.43 47.01 | 269 512 894 |
| Cu1 | 2 | 2.87 3.98 29.11 | 111 130 353 |
| Cu2 | 2 | 3.88 3.91 31.23 | 129 129 366 |
| Cu5 | 4 | 2.73 4.00 30.00 | 108 131 358 |
| Rb1 | 4 | 1.30 2.98 4.54 | 64 97 120 |

### The modes

Dividing Φ by the square roots of the two masses gives the dynamical matrix, whose eigenvalues are the squared frequencies. Three are the crystal's rigid translations, which leaves 81 optical modes. The matrix was first split by the point group's representations, so that each mode has a label however close two frequencies lie. By symmetry the optical modes are 20A, allowed in Raman spectra alone; 21B1 + 21B2 + 19B3, allowed in both Raman and infrared spectra.

For the highest mode the eigenvalue is 6.9407 eV/Å²/amu, and 521.47 × √6.9407 = 1373.8 cm⁻¹. These are transverse frequencies, without the field of a long polar wave. The number of atoms that take part is the inverse of the sum of the squares of their shares of the kinetic energy.

| Mode | cm⁻¹ | THz | Symmetry | Allowed in | Atoms taking part | Kinetic energy and motion |
| --- | --- | --- | --- | --- | --- | --- |
| 1 | 26.0 | 0.78 | A | Raman | 10.7 | Rb 48%, Cu 40% |
| 2 | 35.9 | 1.08 | A | Raman | 14.9 | Rb 39%, Cu 39%, O 21% |
| 3 | 43.1 | 1.29 | B3 | Raman and infrared | 8.3 | Rb 67%, O 20% |
| 4 | 44.1 | 1.32 | B1 | Raman and infrared | 6.2 | Rb 79% |
| 5 | 51.0 | 1.53 | B2 | Raman and infrared | 17.2 | Cu 57%, Rb 24%, O 19% |
| 6 | 55.3 | 1.66 | B2 | Raman and infrared | 15.5 | Cu 55%, O 25%, Rb 18% |
| 7 | 58.3 | 1.75 | B1 | Raman and infrared | 9.8 | Cu 54%, O 40% |
| 8 | 59.2 | 1.78 | A | Raman | 13.0 | Rb 43%, Cu 36%, O 18% |
| 9 | 60.7 | 1.82 | B3 | Raman and infrared | 5.1 | Rb 88% |
| 10 | 62.7 | 1.88 | B2 | Raman and infrared | 8.2 | Rb 68%, Cu 18% |
| 11 | 65.4 | 1.96 | A | Raman | 14.0 | Rb 42%, Cu 39%, O 16% |
| 12 | 73.4 | 2.20 | B1 | Raman and infrared | 9.8 | Rb 42%, Cu 38%, O 18% |
| 13 | 79.2 | 2.38 | B2 | Raman and infrared | 12.3 | Cu 68%, Rb 18% |
| 14 | 85.4 | 2.56 | A | Raman | 11.9 | Cu 54%, Rb 32% |
| 15 | 89.2 | 2.67 | B3 | Raman and infrared | 9.5 | Cu 47%, Rb 31%, O 22% |
| 16 | 103.5 | 3.10 | B1 | Raman and infrared | 7.9 | Rb 69%, Cu 24% |
| 17 | 109.9 | 3.29 | B3 | Raman and infrared | 11.0 | Cu 78%, Rb 19% |
| 18 | 111.6 | 3.35 | B2 | Raman and infrared | 9.2 | Cu 52%, Rb 45% |
| 19 | 111.8 | 3.35 | A | Raman | 8.6 | Cu 74%, Rb 25% |
| 20 | 117.0 | 3.51 | B1 | Raman and infrared | 12.8 | Cu 57%, O 36% |
| 21 | 120.0 | 3.60 | B3 | Raman and infrared | 4.4 | Cu 96% |
| 22 | 120.8 | 3.62 | B2 | Raman and infrared | 19.0 | Cu 38%, O 37%, Rb 22% |
| 23 | 121.3 | 3.64 | A | Raman | 7.1 | Cu 76%, Rb 21% |
| 24 | 127.7 | 3.83 | B3 | Raman and infrared | 6.7 | Cu 63%, Rb 35% |
| 25 | 128.3 | 3.85 | B1 | Raman and infrared | 9.3 | Cu 78%, Rb 19% |
| 26 | 129.2 | 3.87 | A | Raman | 5.4 | Cu 66%, Rb 32% |
| 27 | 130.1 | 3.90 | B2 | Raman and infrared | 8.1 | Cu 50%, Rb 39% |
| 28 | 130.5 | 3.91 | B1 | Raman and infrared | 7.5 | Cu 62%, O 29% |
| 29 | 141.8 | 4.25 | B2 | Raman and infrared | 17.4 | O 49%, Cu 41% |
| 30 | 150.1 | 4.50 | B2 | Raman and infrared | 6.9 | Cu 70%, Rb 18% |
| 31 | 151.0 | 4.53 | B1 | Raman and infrared | 14.1 | Cu 51%, Rb 30%, O 16% |
| 32 | 168.4 | 5.05 | B3 | Raman and infrared | 13.7 | O 64%, Cu 21%; turns BO₃ groups |
| 33 | 169.7 | 5.09 | A | Raman | 14.2 | O 69%; shifts BO₃ groups |
| 34 | 170.9 | 5.12 | B1 | Raman and infrared | 10.9 | Cu 71%, O 21% |
| 35 | 186.4 | 5.59 | B2 | Raman and infrared | 7.7 | O 76% |
| 36 | 189.0 | 5.67 | B1 | Raman and infrared | 11.7 | O 72%; shifts BO₃ groups |
| 37 | 191.4 | 5.74 | B2 | Raman and infrared | 15.1 | Cu 57%, O 32% |
| 38 | 205.9 | 6.17 | B3 | Raman and infrared | 13.4 | O 61%, Cu 25% |
| 39 | 215.3 | 6.45 | B1 | Raman and infrared | 11.6 | O 84%; turns BO₃ groups |
| 40 | 224.4 | 6.73 | A | Raman | 14.4 | O 84%; turns BO₃ groups |
| 41 | 227.3 | 6.82 | B2 | Raman and infrared | 8.6 | O 85%; turns BO₃ groups |
| 42 | 237.8 | 7.13 | A | Raman | 9.4 | O 79%; turns BO₃ groups |
| 43 | 238.6 | 7.15 | B3 | Raman and infrared | 8.3 | O 74%, Cu 16% |
| 44 | 265.8 | 7.97 | B3 | Raman and infrared | 9.6 | Cu 61%, O 38% |
| 45 | 282.5 | 8.47 | B1 | Raman and infrared | 7.6 | Cu 80%, O 18% |
| 46 | 310.0 | 9.29 | A | Raman | 15.0 | O 79%, B 18%; shifts BO₃ groups |
| 47 | 334.7 | 10.03 | B3 | Raman and infrared | 12.1 | O 73%, B 19%; shifts BO₃ groups |
| 48 | 373.3 | 11.19 | B3 | Raman and infrared | 12.8 | O 80% |
| 49 | 389.4 | 11.67 | A | Raman | 10.6 | O 89% |
| 50 | 394.4 | 11.82 | B1 | Raman and infrared | 15.6 | O 60%, Cu 29% |
| 51 | 397.6 | 11.92 | B2 | Raman and infrared | 14.9 | O 54%, Cu 35% |
| 52 | 461.5 | 13.84 | B1 | Raman and infrared | 16.8 | O 51%, Cu 34%, B 15% |
| 53 | 469.2 | 14.07 | B2 | Raman and infrared | 14.0 | O 59%, Cu 34% |
| 54 | 486.5 | 14.59 | B3 | Raman and infrared | 10.8 | O 87%; stretches Cu–O |
| 55 | 503.2 | 15.08 | B1 | Raman and infrared | 13.9 | O 85%; turns BO₃ groups, stretching Cu–O |
| 56 | 585.6 | 17.56 | A | Raman | 14.1 | O 57%, Cu 35%; stretches Cu–O |
| 57 | 591.4 | 17.73 | B2 | Raman and infrared | 14.7 | O 57%, Cu 34%; stretches Cu–O |
| 58 | 653.1 | 19.58 | B3 | Raman and infrared | 9.9 | B 59%, O 41%; bends BO₃ groups |
| 59 | 659.6 | 19.77 | B1 | Raman and infrared | 6.4 | B 78%, O 21%; bends BO₃ groups |
| 60 | 669.9 | 20.08 | A | Raman | 14.6 | O 66%, B 33%; bends BO₃ groups |
| 61 | 679.6 | 20.37 | B3 | Raman and infrared | 14.3 | O 69%, B 31%; bends BO₃ groups |
| 62 | 683.8 | 20.50 | B2 | Raman and infrared | 7.6 | B 71%, O 28%; bends BO₃ groups |
| 63 | 687.8 | 20.62 | A | Raman | 13.9 | O 61%, B 39%; bends BO₃ groups |
| 64 | 711.8 | 21.34 | A | Raman | 11.7 | O 75%, B 25%; bends BO₃ groups |
| 65 | 715.8 | 21.46 | B1 | Raman and infrared | 14.5 | O 76%; bends BO₃ groups |
| 66 | 718.6 | 21.54 | B2 | Raman and infrared | 14.8 | O 79%; bends BO₃ groups |
| 67 | 732.7 | 21.97 | B2 | Raman and infrared | 10.3 | O 80%; bends BO₃ groups |
| 68 | 741.9 | 22.24 | B3 | Raman and infrared | 13.5 | O 85%; bends BO₃ groups |
| 69 | 754.3 | 22.61 | B1 | Raman and infrared | 13.0 | O 82%; bends BO₃ groups |
| 70 | 977.4 | 29.30 | A | Raman | 11.9 | O 98%; stretches B–O symmetrically |
| 71 | 982.5 | 29.45 | B3 | Raman and infrared | 12.2 | O 97%; stretches B–O symmetrically |
| 72 | 985.6 | 29.55 | B2 | Raman and infrared | 12.2 | O 96%; stretches B–O symmetrically |
| 73 | 991.5 | 29.73 | B1 | Raman and infrared | 12.4 | O 95%; stretches B–O symmetrically |
| 74 | 1187.3 | 35.59 | B2 | Raman and infrared | 8.0 | B 68%, O 32%; stretches B–O out of phase |
| 75 | 1203.3 | 36.07 | B1 | Raman and infrared | 8.1 | B 68%, O 32%; stretches B–O out of phase |
| 76 | 1204.9 | 36.12 | A | Raman | 7.9 | B 69%, O 31%; stretches B–O out of phase |
| 77 | 1232.5 | 36.95 | B3 | Raman and infrared | 8.0 | B 68%, O 32%; stretches B–O out of phase |
| 78 | 1323.1 | 39.66 | B1 | Raman and infrared | 7.1 | B 72%, O 28%; stretches B–O out of phase |
| 79 | 1336.4 | 40.06 | B2 | Raman and infrared | 7.2 | B 72%, O 28%; stretches B–O out of phase |
| 80 | 1340.9 | 40.20 | A | Raman | 7.2 | B 72%, O 28%; stretches B–O out of phase |
| 81 | 1373.8 | 41.19 | B3 | Raman and infrared | 7.3 | B 71%, O 29%; stretches B–O out of phase |

The eigenvectors of the lowest and highest modes follow, weighted by mass and of unit length, with one partner of any degenerate set:

| Atom | 26 cm⁻¹ (A) | 36 cm⁻¹ (A) | 43 cm⁻¹ (B3) | 1341 cm⁻¹ (A) | 1374 cm⁻¹ (B3) |
| --- | --- | --- | --- | --- | --- |
| B1 | 0.055 0.021 -0.004 | -0.014 -0.041 0.000 | 0.008 0.009 0.009 | -0.080 0.173 0.378 | 0.072 -0.141 -0.390 |
| B2 | 0.055 -0.021 0.004 | -0.014 0.041 0.000 | 0.008 -0.009 -0.009 | -0.080 -0.173 -0.378 | 0.072 0.141 0.390 |
| B3 | -0.055 -0.021 -0.004 | 0.014 0.041 0.000 | 0.008 0.009 -0.009 | 0.080 -0.173 0.378 | 0.072 -0.141 0.390 |
| B4 | -0.055 0.021 0.004 | 0.014 -0.041 0.000 | 0.008 -0.009 0.009 | 0.080 0.173 -0.378 | 0.072 0.141 -0.390 |
| O1 | -0.122 -0.044 -0.011 | 0.125 0.081 -0.001 | 0.182 0.050 -0.029 | -0.040 0.137 -0.076 | -0.035 0.122 -0.082 |
| O2 | -0.122 0.044 0.011 | 0.125 -0.081 0.001 | 0.182 -0.050 0.029 | -0.040 -0.137 0.076 | -0.035 -0.122 0.082 |
| O3 | 0.041 0.022 -0.005 | 0.083 -0.064 0.011 | -0.086 0.004 0.002 | -0.002 0.011 0.027 | 0.006 0.010 0.049 |
| O4 | -0.084 -0.008 -0.002 | -0.140 0.009 0.018 | -0.081 -0.006 -0.001 | -0.026 0.031 -0.205 | -0.026 0.028 -0.213 |
| O5 | -0.084 0.008 0.002 | -0.140 -0.009 -0.018 | -0.081 0.006 0.001 | -0.026 -0.031 0.205 | -0.026 -0.028 0.213 |
| O6 | 0.041 -0.022 0.005 | 0.083 0.064 -0.011 | -0.086 -0.004 -0.002 | -0.002 -0.011 -0.027 | 0.006 -0.010 -0.049 |
| O7 | -0.041 -0.022 -0.005 | -0.083 0.064 0.011 | -0.086 0.004 -0.002 | 0.002 -0.011 0.027 | 0.006 0.010 -0.049 |
| O8 | 0.084 0.008 -0.002 | 0.140 -0.009 0.018 | -0.081 -0.006 0.001 | 0.026 -0.031 -0.205 | -0.026 0.028 0.213 |
| O9 | -0.041 0.022 0.005 | -0.083 -0.064 -0.011 | -0.086 -0.004 0.002 | 0.002 0.011 -0.027 | 0.006 -0.010 0.049 |
| O10 | 0.084 -0.008 0.002 | 0.140 0.009 -0.018 | -0.081 0.006 -0.001 | 0.026 0.031 0.205 | -0.026 -0.028 -0.213 |
| O11 | 0.122 0.044 -0.011 | -0.125 -0.081 -0.001 | 0.182 0.050 0.029 | 0.040 -0.137 -0.076 | -0.035 0.122 0.082 |
| O12 | 0.122 -0.044 0.011 | -0.125 0.081 0.001 | 0.182 -0.050 -0.029 | 0.040 0.137 0.076 | -0.035 -0.122 -0.082 |
| Cu1 | 0.079 0.000 0.000 | 0.254 0.000 0.000 | -0.089 0.000 0.000 | 0.001 0.000 0.000 | -0.002 0.000 0.000 |
| Cu2 | -0.093 0.000 0.000 | -0.292 0.000 0.000 | -0.178 0.000 0.000 | -0.002 0.000 0.000 | -0.002 0.000 0.000 |
| Cu3 | -0.079 0.000 0.000 | -0.254 0.000 0.000 | -0.089 0.000 0.000 | -0.001 0.000 0.000 | -0.002 0.000 0.000 |
| Cu4 | 0.093 0.000 0.000 | 0.292 0.000 0.000 | -0.178 0.000 0.000 | 0.002 0.000 0.000 | -0.002 0.000 0.000 |
| Cu5 | -0.295 0.072 0.028 | 0.069 -0.132 0.003 | 0.096 -0.034 0.037 | 0.000 0.000 0.003 | 0.000 0.001 -0.002 |
| Cu6 | -0.295 -0.072 -0.028 | 0.069 0.132 -0.003 | 0.096 0.034 -0.037 | 0.000 0.000 -0.003 | 0.000 -0.001 0.002 |
| Cu7 | 0.295 -0.072 0.028 | -0.069 0.132 0.003 | 0.096 -0.034 -0.037 | 0.000 0.000 0.003 | 0.000 0.001 0.002 |
| Cu8 | 0.295 0.072 -0.028 | -0.069 -0.132 -0.003 | 0.096 0.034 0.037 | 0.000 0.000 -0.003 | 0.000 -0.001 -0.002 |
| Rb1 | 0.038 0.042 0.341 | 0.312 0.012 0.002 | 0.023 0.038 -0.407 | -0.001 0.000 0.000 | 0.000 0.000 0.000 |
| Rb2 | -0.038 -0.042 0.341 | -0.312 -0.012 0.002 | 0.023 0.038 0.407 | 0.001 0.000 0.000 | 0.000 0.000 0.000 |
| Rb3 | -0.038 0.042 -0.341 | -0.312 0.012 -0.002 | 0.023 -0.038 -0.407 | 0.001 0.000 0.000 | 0.000 0.000 0.000 |
| Rb4 | 0.038 -0.042 -0.341 | 0.312 -0.012 -0.002 | 0.023 -0.038 0.407 | -0.001 0.000 0.000 | 0.000 0.000 0.000 |

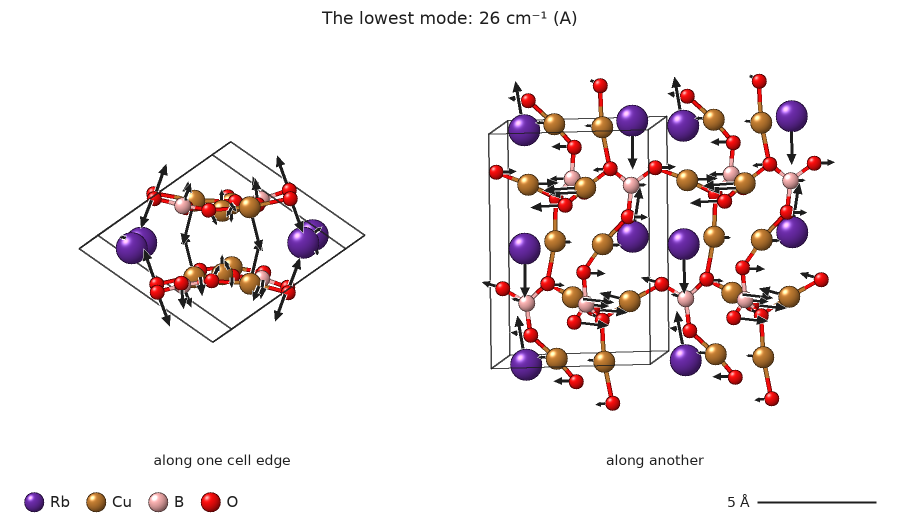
The lowest mode of polymorph S3 of RbCu2BO3, at 26 cm⁻¹ (A). Its kinetic energy and motion: Rb 48%, Cu 40%. The arrows give the atoms' displacements, much enlarged and seen along two edges of the cell. Those under 15% of the largest are left out.

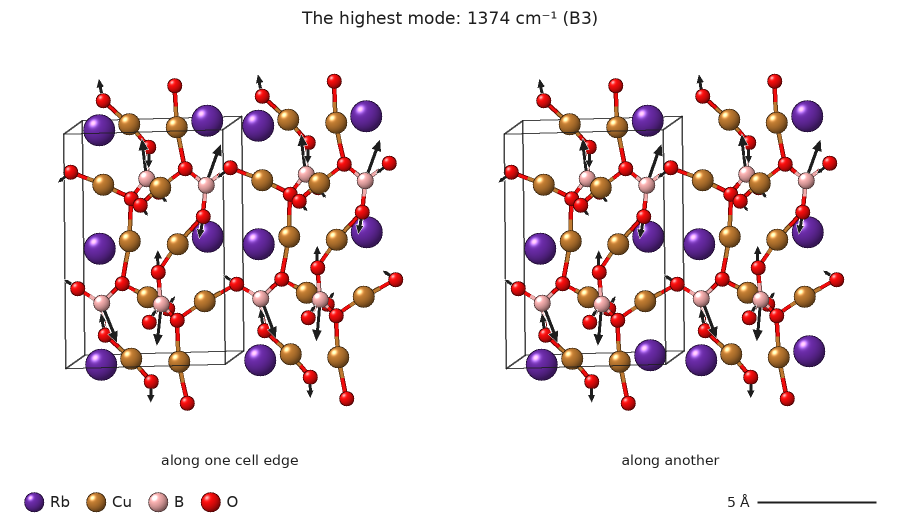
The highest mode of polymorph S3 of RbCu2BO3, at 1374 cm⁻¹ (B3). Its kinetic energy and motion: B 71%, O 29%; stretches B–O out of phase. The arrows give the atoms' displacements, much enlarged and seen along two edges of the cell. Those under 15% of the largest are left out.

### Convergence and error bars

To test the settings, a mode was frozen in, by 0.03 Å for the atom that moves most, in both senses. The table has its normal coordinate Q in Å √amu, and the returned forces projected on it, in eV/(Å √amu). The frequency is 521.47 times the root of (F₋ − F₊)/2Q.

| Mode | k-mesh | Cutoff (eV) | Q | F₊ | F₋ | cm⁻¹ |
| --- | --- | --- | --- | --- | --- | --- |
| 63 cm⁻¹ (B2) | 5×5×3 | 500 | 0.67206 | -0.009728 | 0.009728 | 62.74 |
| 63 cm⁻¹ (B2) | 7×7×5 | 500 | 0.67206 | -0.009728 | 0.009728 | 62.74 |
| 63 cm⁻¹ (B2) | 5×5×3 | 650 | 0.67206 | -0.009718 | 0.009718 | 62.71 |
| 1374 cm⁻¹ (B3) | 5×5×3 | 500 | 0.23415 | -1.635123 | 1.635123 | 1378.02 |
| 1374 cm⁻¹ (B3) | 7×7×5 | 500 | 0.23415 | -1.635124 | 1.635124 | 1378.02 |
| 1374 cm⁻¹ (B3) | 5×5×3 | 650 | 0.23415 | -1.635348 | 1.635348 | 1378.12 |

So the mode at 63 cm⁻¹ (B2) moves by 0.00 for the finer mesh, 0.03 for the higher cutoff, 0.09 for freezing the mode in place of single atoms and 0.13 for the noise in the force constants, which add in quadrature to ±0.2 cm⁻¹.

So the mode at 1374 cm⁻¹ (B3) moves by 0.00 for the finer mesh, 0.09 for the higher cutoff, 4.19 for freezing the mode in place of single atoms and 0.09 for the noise in the force constants, which add in quadrature to ±4.2 cm⁻¹.

A frozen mode moves its atoms further than the force constants' step does, so in a stiff bond the change from freezing it is largely that longer step's anharmonicity, and overstates the error.

The error bars are numerical, and rounded up. They leave out the functional's own error, which is usually the larger, and all effects of temperature.

### Against the learned potential

The search kept no frequencies for this cell, so they can't be compared.


```
Our DFT code, r²SCAN+rVV10, a relaxation of the cell and the atoms: 28 atoms (C222_1 at rest), 5×5×3 k-points, 500 eV, 28 s on one NVIDIA H100 GPU
Our DFT code, r²SCAN+rVV10, the forces and stress at rest: 28 atoms (C222_1 at rest), 5×5×3 k-points, 500 eV, 6 s on one NVIDIA H100 GPU
Our DFT code, r²SCAN+rVV10, the forces of a displaced cell: 28 atoms (C222_1 at rest), 5×5×3 k-points, 500 eV, 7 s (median of 42 runs) on one NVIDIA H100 GPU
Our DFT code, r²SCAN+rVV10, the forces of a frozen mode: 28 atoms (C222_1 at rest), 5×5×3 k-points, 500 eV, 6 s (median of 4 runs) on one NVIDIA H100 GPU
Our DFT code, r²SCAN+rVV10, the forces of a frozen mode: 28 atoms (C222_1 at rest), 7×7×5 k-points, 500 eV, 10 s (median of 4 runs) on one NVIDIA H100 GPU
Our DFT code, r²SCAN+rVV10, the forces of a frozen mode: 28 atoms (C222_1 at rest), 5×5×3 k-points, 650 eV, 8 s (median of 4 runs) on one NVIDIA H100 GPU
```

### Limits

Only Γ was calculated, so these modes say nothing of distortions that enlarge the cell. They are harmonic, at 0 K.

## The vibrations under pressure: polymorph S3 of RbCu2BO3

The modes are from r²SCAN+rVV10, in our DFT code.

Pressure shortens bonds and usually raises their frequencies, and a mode that falls instead may point to a coming distortion. The elastic constants and the atoms' shifts under strain, from strained cells, gave the cell and the atoms for a small pressure of each sign. Each of those cells then had its force constants calculated as the relaxed one had, by displacements of 0.015 Å in r²SCAN+rVV10, in our DFT code.

### The squeezed cell

Its vectors, as rows in Å, are:

```
 3.9330  -5.6494   0.0000
 3.9330   5.6494   0.0000
 0.0000   0.0000   9.9504
```

It returned this stress in GPa, positive in tension:

```
-0.3170   0.0000   0.0000
 0.0000  -0.2974   0.0000
 0.0000   0.0000  -0.3104
```

So its pressure is +0.3061 GPa from the relaxed cell's 0.0021, at a volume -1.20% from it. The largest force left on an atom is 7.2 meV/Å. Its displaced cells returned these forces in eV/Å, with the shifts in Å:

```
at rest
B1 0.00054 0.00167 -0.00255
B2 0.00054 -0.00167 0.00255
B3 -0.00054 -0.00167 -0.00255
B4 -0.00054 0.00167 0.00255
O1 0.00399 -0.00577 -0.00143
O2 0.00399 0.00577 0.00143
O3 -0.00415 -0.00208 -0.00324
O4 -0.00148 0.00007 -0.00142
O5 -0.00148 -0.00007 0.00142
O6 -0.00415 0.00208 0.00324
O7 0.00415 0.00208 -0.00324
O8 0.00148 -0.00007 -0.00142
O9 0.00415 -0.00208 0.00324
O10 0.00148 0.00007 0.00142
O11 -0.00399 0.00577 -0.00143
O12 -0.00399 -0.00577 0.00143
Cu1 -0.00328 0.00000 0.00000
Cu2 -0.00251 0.00000 0.00000
Cu3 0.00328 0.00000 0.00000
Cu4 0.00251 0.00000 0.00000
Cu5 -0.00336 -0.00537 -0.00079
Cu6 -0.00336 0.00537 0.00079
Cu7 0.00336 0.00537 -0.00079
Cu8 0.00336 -0.00537 0.00079
Rb1 0.00058 -0.00113 0.00184
Rb2 -0.00058 0.00113 0.00184
Rb3 -0.00058 -0.00113 -0.00184
Rb4 0.00058 0.00113 -0.00184

B1 moved by 0.00857 -0.01231 0.00000
B1 -0.23201 0.60549 0.09571
B2 -0.00083 -0.00801 0.00423
B3 -0.00106 -0.00011 -0.00338
B4 0.00295 -0.00079 -0.00105
O1 0.00463 -0.00768 -0.00129
O2 0.00190 0.01149 0.00256
O3 -0.00900 0.00827 0.00073
O4 -0.00259 0.00218 0.00043
O5 -0.00587 -0.00027 0.00264
O6 -0.00421 0.00176 0.00288
O7 0.00290 0.00564 -0.00978
O8 0.04740 -0.06793 -0.03858
O9 0.05767 -0.18184 0.08244
O10 0.00111 0.00078 0.00024
O11 0.11007 -0.29041 -0.14232
O12 -0.00312 -0.00285 0.00268
Cu1 -0.00290 -0.00039 0.00018
Cu2 -0.00072 -0.00195 0.00038
Cu3 0.01034 -0.00365 0.02003
Cu4 0.00526 -0.00261 -0.01229
Cu5 0.00119 -0.03463 -0.00608
Cu6 -0.00347 0.00714 0.00116
Cu7 0.00337 0.00509 -0.00085
Cu8 0.01576 -0.04462 -0.00078
Rb1 0.00462 -0.00139 0.00824
Rb2 -0.00635 0.00103 -0.00122
Rb3 0.00520 -0.00034 -0.00757
Rb4 -0.00225 0.00060 0.00068

B1 moved by -0.00857 0.01231 0.00000
B1 0.22662 -0.59231 -0.06553
B2 0.00189 0.00465 0.00080
B3 -0.00002 -0.00321 -0.00175
B4 -0.00405 0.00403 0.00614
O1 0.00336 -0.00390 -0.00154
O2 0.00608 0.00016 0.00037
O3 0.00073 -0.01246 -0.00712
O4 -0.00036 -0.00203 -0.00325
O5 0.00292 0.00014 0.00021
O6 -0.00410 0.00239 0.00359
O7 0.00542 -0.00153 0.00323
O8 -0.04370 0.06711 0.03154
O9 -0.05047 0.19479 -0.08893
O10 0.00182 -0.00054 0.00267
O11 -0.11164 0.27541 0.12161
O12 -0.00485 -0.00867 0.00021
Cu1 -0.00365 0.00041 -0.00014
Cu2 -0.00427 0.00197 -0.00037
Cu3 -0.00379 0.00398 -0.01999
Cu4 -0.00008 0.00255 0.01243
Cu5 -0.00787 0.02432 0.00425
Cu6 -0.00326 0.00362 0.00041
Cu7 0.00336 0.00566 -0.00073
Cu8 -0.00894 0.03332 0.00202
Rb1 -0.00341 -0.00085 -0.00446
Rb2 0.00515 0.00123 0.00486
Rb3 -0.00630 -0.00191 0.00381
Rb4 0.00340 0.00166 -0.00434

B1 moved by 0.00857 0.01231 0.00000
B1 -0.06488 -0.48309 0.00464
B2 0.00109 0.00332 -0.00078
B3 -0.00025 -0.00266 -0.00328
B4 0.00446 0.00307 0.00481
O1 0.00380 -0.00485 -0.00068
O2 0.00153 0.00224 0.00091
O3 -0.00394 -0.00670 -0.00613
O4 -0.00022 -0.00149 -0.00153
O5 -0.00126 0.00176 -0.00166
O6 -0.00412 0.00235 0.00405
O7 0.00403 -0.00100 0.00176
O8 0.04381 0.06534 -0.01644
O9 0.01938 0.16590 -0.06799
O10 0.00031 0.00088 0.00484
O11 -0.00471 0.20449 0.08075
O12 -0.00440 -0.00761 0.00145
Cu1 -0.00319 0.00002 -0.00088
Cu2 -0.00374 0.00032 0.00069
Cu3 0.00170 0.00314 -0.01683
Cu4 0.00560 -0.00015 0.00702
Cu5 -0.00349 0.02008 0.00298
Cu6 -0.00326 0.00409 0.00025
Cu7 0.00335 0.00554 -0.00090
Cu8 -0.00015 0.02115 0.00268
Rb1 0.00116 -0.00301 0.00276
Rb2 0.00468 0.00439 0.00750
Rb3 -0.00177 -0.00295 -0.00259
Rb4 0.00446 0.00541 -0.00739

B1 moved by -0.00857 -0.01231 0.00000
B1 0.06327 0.48402 0.00943
B2 -0.00002 -0.00667 0.00586
B3 -0.00082 -0.00068 -0.00183
B4 -0.00552 0.00032 0.00033
O1 0.00417 -0.00671 -0.00217
O2 0.00657 0.00933 0.00200
O3 -0.00448 0.00250 -0.00032
O4 -0.00276 0.00164 -0.00131
O5 -0.00167 -0.00195 0.00450
O6 -0.00418 0.00181 0.00242
O7 0.00430 0.00512 -0.00829
O8 -0.04019 -0.06527 0.00949
O9 -0.01445 -0.15965 0.06587
O10 0.00268 -0.00068 -0.00199
O11 0.00219 -0.20130 -0.08995
O12 -0.00356 -0.00392 0.00142
Cu1 -0.00338 -0.00002 0.00089
Cu2 -0.00123 -0.00031 -0.00068
Cu3 0.00476 -0.00287 0.01696
Cu4 -0.00074 -0.00004 -0.00699
Cu5 -0.00353 -0.03057 -0.00470
Cu6 -0.00346 0.00667 0.00132
Cu7 0.00337 0.00521 -0.00068
Cu8 0.00728 -0.03202 -0.00130
Rb1 0.00000 0.00074 0.00094
Rb2 -0.00589 -0.00218 -0.00395
Rb3 0.00062 0.00068 -0.00113
Rb4 -0.00334 -0.00320 0.00386

B1 moved by 0.00000 0.00000 0.01500
B1 0.07178 -0.05066 -0.79471
B2 0.00194 -0.00475 0.01823
B3 0.00082 -0.00174 0.00874
B4 -0.00170 -0.00190 -0.00597
O1 0.00328 -0.00300 -0.00832
O2 0.00589 0.01011 0.00924
O3 0.00136 -0.00746 0.00751
O4 -0.00247 0.00013 -0.01099
O5 -0.00510 0.00033 0.00521
O6 -0.00298 0.00101 -0.00302
O7 0.00453 0.00495 -0.01196
O8 -0.04521 0.00890 0.44391
O9 0.02194 -0.09272 0.15263
O10 0.00200 -0.00216 -0.01337
O11 -0.04284 0.13575 0.15484
O12 -0.00501 -0.00750 -0.00579
Cu1 -0.00785 0.00065 -0.00199
Cu2 -0.00155 -0.00090 0.00222
Cu3 0.00476 -0.01149 0.02016
Cu4 -0.00408 0.02413 0.03004
Cu5 -0.00238 -0.01409 -0.01465
Cu6 -0.00335 0.00676 0.00335
Cu7 0.00353 0.00467 0.00046
Cu8 0.00209 0.00589 -0.00390
Rb1 0.00877 -0.00520 0.00396
Rb2 0.00303 0.00362 0.00834
Rb3 -0.00646 0.00059 0.00573
Rb4 -0.00474 -0.00393 0.00008

B1 moved by 0.00000 0.00000 -0.01500
B1 -0.06519 0.05043 0.74516
B2 -0.00087 0.00139 -0.01311
B3 -0.00188 -0.00163 -0.01378
B4 0.00067 0.00521 0.01105
O1 0.00470 -0.00854 0.00542
O2 0.00212 0.00153 -0.00628
O3 -0.00966 0.00325 -0.01386
O4 -0.00050 0.00003 0.00810
O5 0.00213 -0.00048 -0.00239
O6 -0.00534 0.00316 0.00948
O7 0.00379 -0.00082 0.00538
O8 0.04123 -0.00659 -0.39716
O9 -0.01490 0.09764 -0.14992
O10 0.00102 0.00247 0.01620
O11 0.03752 -0.13248 -0.15924
O12 -0.00297 -0.00404 0.00864
Cu1 0.00133 -0.00066 0.00195
Cu2 -0.00345 0.00090 -0.00220
Cu3 0.00171 0.01190 -0.02032
Cu4 0.00889 -0.02414 -0.02944
Cu5 -0.00435 0.00321 0.01294
Cu6 -0.00338 0.00403 -0.00177
Cu7 0.00320 0.00608 -0.00203
Cu8 0.00468 -0.01655 0.00527
Rb1 -0.00744 0.00290 -0.00025
Rb2 -0.00425 -0.00142 -0.00469
Rb3 0.00539 -0.00287 -0.00943
Rb4 0.00580 0.00611 -0.00373

O1 moved by 0.00857 -0.01231 0.00000
B1 0.00145 -0.00002 -0.00524
B2 -0.00026 0.00305 -0.00199
B3 0.11374 -0.29777 0.14000
B4 0.00046 0.00451 0.00053
O1 -0.17058 0.58416 -0.14317
O2 0.00352 0.00284 0.00297
O3 -0.00366 -0.00329 -0.00410
O4 0.00135 -0.01963 0.06008
O5 -0.00098 -0.00221 0.00350
O6 0.01242 -0.11429 -0.00017
O7 0.00691 -0.00633 -0.00241
O8 0.00130 -0.00029 0.00247
O9 0.00451 -0.00158 0.00416
O10 0.00418 -0.00241 0.00214
O11 -0.00479 0.00810 -0.00017
O12 -0.00237 -0.00965 0.00169
Cu1 -0.00515 0.00165 0.00764
Cu2 -0.00562 0.00596 -0.00450
Cu3 0.00178 -0.00053 0.00090
Cu4 0.00202 -0.00049 0.00126
Cu5 -0.00319 -0.00472 -0.00117
Cu6 0.02942 -0.15399 -0.06380
Cu7 0.00369 0.01523 -0.00602
Cu8 0.00342 -0.00640 0.00050
Rb1 0.00260 -0.00150 0.00149
Rb2 0.00024 0.00000 0.00337
Rb3 -0.00075 -0.00243 -0.00220
Rb4 0.00434 0.00202 0.00222

O1 moved by -0.00857 0.01231 0.00000
B1 -0.00038 0.00337 0.00011
B2 0.00131 -0.00646 0.00722
B3 -0.10828 0.26786 -0.12653
B4 -0.00152 -0.00114 0.00454
O1 0.17403 -0.57983 0.11567
O2 0.00446 0.00870 -0.00007
O3 -0.00464 -0.00088 -0.00236
O4 -0.00476 0.02021 -0.06268
O5 -0.00198 0.00205 -0.00064
O6 -0.02059 0.11530 0.00646
O7 0.00148 0.01099 -0.00382
O8 0.00167 0.00011 -0.00534
O9 0.00378 -0.00259 0.00232
O10 -0.00121 0.00259 0.00063
O11 -0.00319 0.00344 -0.00267
O12 -0.00564 -0.00194 0.00119
Cu1 -0.00140 -0.00170 -0.00759
Cu2 0.00059 -0.00597 0.00452
Cu3 0.00480 0.00054 -0.00094
Cu4 0.00298 0.00049 -0.00121
Cu5 -0.00354 -0.00605 -0.00041
Cu6 -0.03794 0.17783 0.07098
Cu7 0.00311 -0.00446 0.00435
Cu8 0.00331 -0.00435 0.00108
Rb1 -0.00144 -0.00077 0.00220
Rb2 -0.00145 0.00226 0.00035
Rb3 -0.00038 0.00019 -0.00145
Rb4 -0.00318 0.00019 -0.00592

O1 moved by 0.00857 0.01231 0.00000
B1 0.00007 0.00280 -0.00067
B2 -0.00329 -0.00613 0.00503
B3 -0.00140 0.19706 -0.08628
B4 -0.00108 -0.00027 0.00340
O1 0.06393 -0.42315 0.06006
O2 0.00679 0.00643 0.00040
O3 -0.00428 -0.00111 -0.00253
O4 -0.02348 0.00207 -0.03507
O5 -0.00103 0.00087 0.00073
O6 -0.03376 0.08228 0.00717
O7 -0.00521 0.01247 -0.00121
O8 -0.00010 -0.00041 -0.00422
O9 0.00397 -0.00238 0.00259
O10 0.00291 0.00078 0.00054
O11 -0.00382 0.00410 -0.00222
O12 -0.00111 -0.00279 0.00139
Cu1 -0.00159 -0.00109 -0.00612
Cu2 -0.00364 -0.00371 0.00275
Cu3 0.00398 0.00057 -0.00105
Cu4 0.00267 0.00054 -0.00065
Cu5 -0.00337 -0.00577 -0.00051
Cu6 -0.01327 0.13521 0.05122
Cu7 0.00309 -0.00208 0.00289
Cu8 0.00324 -0.00472 0.00092
Rb1 0.00596 0.00304 -0.00300
Rb2 -0.00190 0.00222 0.00347
Rb3 -0.00139 -0.00097 -0.00395
Rb4 0.00713 0.00415 0.00491

O1 moved by -0.00857 -0.01231 0.00000
B1 0.00099 0.00055 -0.00441
B2 0.00436 0.00279 0.00014
B3 0.00580 -0.20896 0.08799
B4 0.00000 0.00359 0.00173
O1 -0.05978 0.41412 -0.07143
O2 0.00120 0.00512 0.00242
O3 -0.00402 -0.00304 -0.00393
O4 0.02079 -0.00120 0.03168
O5 -0.00193 -0.00098 0.00207
O6 0.02650 -0.07924 -0.00083
O7 0.01339 -0.00795 -0.00501
O8 0.00305 0.00026 0.00134
O9 0.00433 -0.00178 0.00386
O10 0.00003 -0.00063 0.00227
O11 -0.00415 0.00742 -0.00064
O12 -0.00690 -0.00877 0.00148
Cu1 -0.00495 0.00105 0.00612
Cu2 -0.00131 0.00365 -0.00270
Cu3 0.00259 -0.00055 0.00103
Cu4 0.00235 -0.00056 0.00068
Cu5 -0.00336 -0.00497 -0.00107
Cu6 0.00349 -0.11843 -0.04694
Cu7 0.00373 0.01280 -0.00449
Cu8 0.00349 -0.00603 0.00067
Rb1 -0.00447 -0.00518 0.00634
Rb2 0.00071 0.00003 0.00019
Rb3 0.00025 -0.00126 0.00028
Rb4 -0.00619 -0.00183 -0.00885

O1 moved by 0.00000 0.00000 0.01500
B1 0.00129 0.00205 -0.00939
B2 0.00006 -0.00268 0.01027
B3 0.04139 -0.13819 0.15494
B4 0.00056 0.00240 -0.00467
O1 -0.05292 0.11729 -0.26556
O2 0.00354 0.00422 0.00622
O3 -0.00408 -0.00208 -0.00068
O4 0.02334 -0.06363 0.07487
O5 -0.00154 -0.00172 0.00775
O6 -0.00561 0.01212 -0.01938
O7 0.00464 0.00766 -0.01685
O8 0.00143 -0.00221 0.00440
O9 0.00473 -0.00308 0.00722
O10 0.00151 0.00100 -0.00332
O11 -0.00439 0.00701 0.00187
O12 -0.00381 -0.00557 -0.00111
Cu1 -0.00365 -0.00067 0.00087
Cu2 -0.00371 0.00803 -0.00646
Cu3 0.00176 0.00038 -0.00017
Cu4 0.00254 0.00021 0.00104
Cu5 -0.00338 -0.00615 -0.00142
Cu6 -0.01460 0.06659 0.04976
Cu7 0.00278 0.00579 0.00023
Cu8 0.00345 -0.00533 -0.00001
Rb1 -0.00359 -0.00487 0.00683
Rb2 0.00259 0.00039 -0.00117
Rb3 -0.00296 -0.00290 -0.00433
Rb4 0.00864 0.00396 0.00825

O1 moved by 0.00000 0.00000 -0.01500
B1 -0.00023 0.00129 0.00434
B2 0.00102 -0.00068 -0.00525
B3 -0.03981 0.12630 -0.15915
B4 -0.00163 0.00091 0.00976
O1 0.05827 -0.12039 0.26209
O2 0.00443 0.00731 -0.00339
O3 -0.00422 -0.00207 -0.00577
O4 -0.02555 0.06205 -0.07596
O5 -0.00142 0.00154 -0.00488
O6 -0.00285 -0.00733 0.02589
O7 0.00373 -0.00341 0.01045
O8 0.00152 0.00211 -0.00732
O9 0.00358 -0.00107 -0.00078
O10 0.00142 -0.00085 0.00622
O11 -0.00358 0.00453 -0.00474
O12 -0.00416 -0.00594 0.00397
Cu1 -0.00291 0.00067 -0.00095
Cu2 -0.00128 -0.00800 0.00646
Cu3 0.00478 -0.00037 0.00019
Cu4 0.00248 -0.00024 -0.00104
Cu5 -0.00334 -0.00459 -0.00016
Cu6 0.00743 -0.05472 -0.04950
Cu7 0.00396 0.00491 -0.00176
Cu8 0.00328 -0.00541 0.00158
Rb1 0.00511 0.00280 -0.00342
Rb2 -0.00374 0.00186 0.00487
Rb3 0.00179 0.00064 0.00068
Rb4 -0.00807 -0.00183 -0.01241

O3 moved by 0.00857 -0.01231 0.00000
B1 -0.00590 0.01092 0.00495
B2 0.00049 -0.00200 0.00276
B3 -0.00162 0.00207 -0.00038
B4 0.01494 -0.16587 -0.06912
O1 0.00435 -0.00709 -0.00138
O2 -0.02781 -0.07634 -0.00584
O3 0.00810 0.40462 0.08928
O4 -0.00111 -0.00066 -0.00314
O5 -0.01402 -0.00372 -0.04571
O6 -0.00762 0.00786 -0.00447
O7 0.00409 0.00226 -0.00373
O8 0.00628 -0.00197 -0.00302
O9 0.00653 -0.00648 0.00339
O10 0.00070 -0.00048 0.00141
O11 -0.00840 -0.00761 0.00274
O12 -0.00374 -0.00517 0.00092
Cu1 0.00124 -0.02189 -0.02011
Cu2 -0.00386 -0.00508 0.00502
Cu3 0.00299 -0.00006 0.00054
Cu4 0.00445 0.00046 -0.00025
Cu5 -0.00198 0.00312 0.00066
Cu6 -0.00335 0.00565 0.00078
Cu7 0.00321 0.00378 -0.00054
Cu8 0.02402 -0.14120 0.04675
Rb1 0.00246 -0.00145 0.00094
Rb2 -0.00284 0.00249 0.00211
Rb3 0.00104 -0.00071 -0.00166
Rb4 -0.00264 0.00454 -0.00291

O3 moved by -0.00857 0.01231 0.00000
B1 0.00698 -0.00762 -0.01014
B2 0.00058 -0.00136 0.00234
B3 0.00053 -0.00536 -0.00469
B4 -0.01949 0.15928 0.06612
O1 0.00364 -0.00447 -0.00147
O2 0.03468 0.08674 0.00855
O3 -0.01277 -0.40722 -0.08145
O4 -0.00183 0.00079 0.00028
O5 0.01077 0.00396 0.04837
O6 -0.00076 -0.00382 0.01108
O7 0.00421 0.00191 -0.00274
O8 -0.00323 0.00186 0.00029
O9 0.00179 0.00230 0.00303
O10 0.00224 0.00060 0.00141
O11 0.00042 0.01963 -0.00583
O12 -0.00422 -0.00635 0.00192
Cu1 -0.00753 0.02176 0.01845
Cu2 -0.00116 0.00509 -0.00497
Cu3 0.00359 0.00005 -0.00051
Cu4 0.00055 -0.00048 0.00021
Cu5 -0.00488 -0.01386 -0.00222
Cu6 -0.00338 0.00510 0.00080
Cu7 0.00352 0.00697 -0.00105
Cu8 -0.01619 0.13939 -0.04928
Rb1 -0.00132 -0.00082 0.00272
Rb2 0.00169 -0.00023 0.00158
Rb3 -0.00222 -0.00155 -0.00199
Rb4 0.00381 -0.00227 -0.00082

O3 moved by 0.00857 0.01231 0.00000
B1 0.00239 -0.00407 -0.00390
B2 0.00055 -0.00142 0.00099
B3 -0.00087 -0.00457 -0.00511
B4 0.05285 0.18193 0.08470
O1 0.00400 -0.00491 -0.00139
O2 0.02153 0.11820 0.01010
O3 -0.06714 -0.45457 -0.12269
O4 -0.00162 0.00048 -0.00001
O5 -0.01146 0.00571 0.04818
O6 -0.00586 -0.00513 0.00578
O7 0.00406 0.00189 -0.00227
O8 0.00303 -0.00070 -0.00191
O9 0.00625 0.00246 0.00054
O10 0.00186 0.00153 0.00244
O11 -0.00629 0.01120 -0.00632
O12 -0.00404 -0.00596 0.00257
Cu1 0.00332 0.02544 0.03992
Cu2 -0.00113 0.00517 -0.00522
Cu3 0.00394 -0.00015 0.00026
Cu4 0.00422 -0.00098 0.00084
Cu5 -0.00597 -0.01641 -0.00341
Cu6 -0.00339 0.00536 0.00059
Cu7 0.00325 0.00638 -0.00084
Cu8 -0.00180 0.13665 -0.04709
Rb1 -0.00347 -0.00222 0.00514
Rb2 0.00147 0.00025 0.00103
Rb3 -0.00275 -0.00189 -0.00292
Rb4 0.00309 0.00035 0.00002

O3 moved by -0.00857 -0.01231 0.00000
B1 -0.00129 0.00733 -0.00142
B2 0.00051 -0.00195 0.00411
B3 -0.00024 0.00129 0.00004
B4 -0.05472 -0.19512 -0.09281
O1 0.00399 -0.00665 -0.00146
O2 -0.01370 -0.10984 -0.00745
O3 0.06111 0.46126 0.13438
O4 -0.00132 -0.00035 -0.00286
O5 0.00893 -0.00545 -0.04539
O6 -0.00259 0.00905 0.00082
O7 0.00424 0.00228 -0.00420
O8 -0.00016 0.00058 -0.00080
O9 0.00206 -0.00671 0.00589
O10 0.00109 -0.00141 0.00039
O11 -0.00194 0.00070 0.00328
O12 -0.00393 -0.00554 0.00027
Cu1 -0.00990 -0.02528 -0.04083
Cu2 -0.00387 -0.00517 0.00529
Cu3 0.00265 0.00014 -0.00023
Cu4 0.00076 0.00097 -0.00086
Cu5 -0.00077 0.00573 0.00187
Cu6 -0.00334 0.00539 0.00099
Cu7 0.00348 0.00437 -0.00074
Cu8 0.00730 -0.13910 0.04498
Rb1 0.00464 -0.00006 -0.00151
Rb2 -0.00263 0.00200 0.00266
Rb3 0.00158 -0.00037 -0.00071
Rb4 -0.00194 0.00191 -0.00371

O3 moved by 0.00000 0.00000 0.01500
B1 0.00142 -0.00249 0.00820
B2 0.00014 -0.00094 -0.00372
B3 0.00077 -0.00878 -0.01126
B4 0.01517 0.08989 0.15213
O1 0.00383 -0.00480 0.00112
O2 0.00347 0.01075 -0.02114
O3 -0.04238 -0.12998 -0.45658
O4 -0.00214 0.00091 0.00676
O5 0.00023 0.05555 0.08040
O6 0.00048 0.00846 0.01362
O7 0.00374 0.00118 0.00040
O8 0.00483 -0.00231 -0.00936
O9 0.00196 -0.00032 -0.00014
O10 0.00291 0.00174 0.00651
O11 -0.00632 0.00512 -0.01506
O12 -0.00375 -0.00484 0.00543
Cu1 0.00390 0.02810 0.20423
Cu2 -0.00183 0.00873 -0.00328
Cu3 0.00479 0.00056 -0.00133
Cu4 0.00428 0.00056 0.00121
Cu5 -0.00472 -0.00746 -0.00076
Cu6 -0.00340 0.00496 0.00007
Cu7 0.00337 0.00693 -0.00157
Cu8 0.00940 -0.06009 0.04684
Rb1 0.00080 -0.00021 0.00202
Rb2 0.00124 -0.00013 0.00001
Rb3 -0.00319 -0.00238 -0.00353
Rb4 0.00097 0.00128 -0.00124

O3 moved by 0.00000 0.00000 -0.01500
B1 -0.00035 0.00583 -0.01316
B2 0.00094 -0.00236 0.00878
B3 -0.00182 0.00527 0.00608
B4 -0.01751 -0.09587 -0.15041
O1 0.00414 -0.00670 -0.00397
O2 0.00466 0.00182 0.02414
O3 0.03311 0.13075 0.43721
O4 -0.00082 -0.00073 -0.00949
O5 -0.00312 -0.05748 -0.07968
O6 -0.00878 -0.00404 -0.00646
O7 0.00456 0.00297 -0.00681
O8 -0.00183 0.00211 0.00636
O9 0.00634 -0.00379 0.00660
O10 0.00009 -0.00157 -0.00363
O11 -0.00174 0.00658 0.01223
O12 -0.00424 -0.00673 -0.00255
Cu1 -0.00839 -0.02459 -0.18718
Cu2 -0.00318 -0.00877 0.00315
Cu3 0.00177 -0.00056 0.00128
Cu4 0.00065 -0.00055 -0.00120
Cu5 -0.00205 -0.00339 -0.00084
Cu6 -0.00332 0.00578 0.00151
Cu7 0.00335 0.00387 0.00000
Cu8 -0.00258 0.05075 -0.04474
Rb1 0.00032 -0.00206 0.00173
Rb2 -0.00241 0.00238 0.00362
Rb3 0.00203 0.00013 -0.00018
Rb4 0.00020 0.00097 -0.00237

O4 moved by 0.00857 -0.01231 0.00000
B1 0.00023 0.00433 -0.00318
B2 -0.00036 -0.00432 0.00429
B3 0.04510 -0.06955 0.03002
B4 -0.00028 0.00188 0.00086
O1 0.00775 -0.02539 0.06371
O2 0.00360 0.00424 0.00284
O3 -0.00382 -0.00282 -0.00425
O4 -0.06629 0.22843 -0.13115
O5 -0.00230 0.00233 0.00729
O6 -0.01431 -0.00317 -0.04406
O7 0.00920 0.00033 -0.00698
O8 0.00178 -0.00114 -0.00060
O9 0.00462 -0.00348 0.00540
O10 0.00149 0.00001 0.00030
O11 -0.00448 0.00538 -0.00316
O12 -0.00322 -0.00693 0.00219
Cu1 -0.00599 0.00044 0.00288
Cu2 0.01370 -0.13185 0.08099
Cu3 0.00480 -0.00021 0.00069
Cu4 0.00227 0.00062 0.00011
Cu5 -0.00317 -0.00548 -0.00106
Cu6 -0.00495 0.01352 0.00236
Cu7 0.00351 0.00516 -0.00234
Cu8 0.00356 -0.00656 0.00152
Rb1 0.00240 -0.00107 0.00096
Rb2 0.00846 -0.00022 -0.00315
Rb3 -0.00236 -0.00542 -0.00370
Rb4 -0.00093 0.00092 -0.00277

O4 moved by -0.00857 0.01231 0.00000
B1 0.00084 -0.00100 -0.00197
B2 0.00146 0.00095 0.00082
B3 -0.04564 0.06575 -0.03184
B4 -0.00080 0.00142 0.00410
O1 0.00056 0.01371 -0.06735
O2 0.00437 0.00727 0.00008
O3 -0.00448 -0.00133 -0.00215
O4 0.06343 -0.22158 0.11881
O5 -0.00081 -0.00263 -0.00407
O6 0.00578 0.00778 0.05059
O7 -0.00082 0.00380 0.00045
O8 0.00117 0.00100 -0.00218
O9 0.00368 -0.00067 0.00107
O10 0.00144 0.00013 0.00253
O11 -0.00350 0.00621 0.00034
O12 -0.00478 -0.00460 0.00063
Cu1 -0.00057 -0.00045 -0.00300
Cu2 -0.01881 0.12540 -0.07473
Cu3 0.00176 0.00021 -0.00067
Cu4 0.00274 -0.00063 -0.00011
Cu5 -0.00355 -0.00526 -0.00052
Cu6 -0.00180 -0.00267 -0.00076
Cu7 0.00324 0.00552 0.00084
Cu8 0.00317 -0.00420 0.00004
Rb1 -0.00122 -0.00118 0.00267
Rb2 -0.01024 0.00256 0.00721
Rb3 0.00130 0.00316 0.00009
Rb4 0.00207 0.00134 -0.00093

O4 moved by 0.00857 0.01231 0.00000
B1 0.00100 0.00066 -0.00310
B2 -0.00276 -0.00223 0.00496
B3 0.04207 0.06373 0.01761
B4 -0.00233 0.00200 0.00467
O1 -0.01885 -0.00402 -0.03891
O2 0.00532 0.00731 0.00015
O3 -0.00427 -0.00168 -0.00291
O4 -0.02375 -0.19282 0.03736
O5 -0.00555 -0.00031 -0.00749
O6 -0.01652 0.00623 0.04861
O7 0.00550 0.00159 -0.00335
O8 0.00117 0.00057 -0.00117
O9 0.00330 -0.00148 0.00269
O10 0.00122 0.00031 0.00030
O11 -0.00527 0.00523 0.00039
O12 -0.00061 -0.00373 0.00068
Cu1 -0.00292 -0.00093 -0.00316
Cu2 0.00184 0.10724 -0.06303
Cu3 0.00396 0.00031 -0.00091
Cu4 0.00271 -0.00012 0.00024
Cu5 -0.00342 -0.00576 -0.00076
Cu6 -0.00187 0.00223 0.00046
Cu7 0.00279 0.00518 0.00104
Cu8 0.00309 -0.00427 0.00013
Rb1 -0.00063 -0.00142 0.00281
Rb2 0.00491 0.00004 -0.00076
Rb3 0.00876 0.01489 0.00524
Rb4 0.00112 0.00125 -0.00178

O4 moved by -0.00857 -0.01231 0.00000
B1 0.00008 0.00267 -0.00206
B2 0.00381 -0.00109 0.00016
B3 -0.04230 -0.06663 -0.01896
B4 0.00128 0.00131 0.00031
O1 0.02650 -0.00804 0.03628
O2 0.00265 0.00421 0.00276
O3 -0.00404 -0.00246 -0.00350
O4 0.01725 0.19536 -0.04913
O5 0.00268 -0.00004 0.01070
O6 0.00856 -0.00166 -0.04220
O7 0.00282 0.00252 -0.00316
O8 0.00178 -0.00072 -0.00161
O9 0.00501 -0.00268 0.00380
O10 0.00172 -0.00018 0.00252
O11 -0.00274 0.00633 -0.00320
O12 -0.00733 -0.00780 0.00214
Cu1 -0.00361 0.00092 0.00307
Cu2 -0.00497 -0.11091 0.06708
Cu3 0.00256 -0.00029 0.00093
Cu4 0.00230 0.00012 -0.00025
Cu5 -0.00330 -0.00499 -0.00083
Cu6 -0.00487 0.00864 0.00115
Cu7 0.00394 0.00548 -0.00258
Cu8 0.00364 -0.00648 0.00143
Rb1 0.00181 -0.00084 0.00085
Rb2 -0.00611 0.00228 0.00450
Rb3 -0.00912 -0.01607 -0.00827
Rb4 0.00001 0.00100 -0.00193

O4 moved by 0.00000 0.00000 0.01500
B1 0.00205 0.00047 -0.01206
B2 0.00218 -0.00427 0.00630
B3 0.03829 -0.01423 0.39332
B4 0.00139 -0.00114 -0.01223
O1 0.02808 -0.06263 0.07310
O2 0.00276 0.00410 0.00774
O3 -0.00440 -0.00018 0.00485
O4 -0.06961 0.10433 -0.65033
O5 0.00148 -0.00931 0.01012
O6 -0.00395 0.05845 0.08229
O7 0.00606 0.00144 -0.01105
O8 0.00060 0.00028 0.00715
O9 0.00505 -0.00270 0.00829
O10 -0.00046 0.00006 -0.00073
O11 -0.00497 0.00988 0.00443
O12 -0.00409 -0.00481 -0.00331
Cu1 -0.00067 -0.00223 -0.01184
Cu2 0.00113 -0.09375 0.08956
Cu3 0.00145 -0.00074 0.00302
Cu4 0.00301 -0.00064 -0.00181
Cu5 -0.00318 -0.00572 -0.00174
Cu6 -0.00547 0.01775 0.00385
Cu7 0.00362 -0.00134 0.00496
Cu8 0.00330 -0.00409 0.00113
Rb1 0.00268 -0.00079 -0.00241
Rb2 -0.00834 0.00288 0.00925
Rb3 0.00427 0.00729 0.00442
Rb4 -0.00224 0.00161 -0.00625

O4 moved by 0.00000 0.00000 -0.01500
B1 -0.00098 0.00285 0.00704
B2 -0.00109 0.00096 -0.00130
B3 -0.04606 0.01276 -0.44778
B4 -0.00245 0.00450 0.01734
O1 -0.02094 0.05286 -0.07773
O2 0.00522 0.00743 -0.00490
O3 -0.00390 -0.00399 -0.01140
O4 0.07368 -0.10070 0.69790
O5 -0.00450 0.00870 -0.00729
O6 -0.00440 -0.05589 -0.07778
O7 0.00218 0.00278 0.00466
O8 0.00236 -0.00041 -0.01004
O9 0.00326 -0.00145 -0.00186
O10 0.00344 0.00007 0.00362
O11 -0.00302 0.00172 -0.00728
O12 -0.00391 -0.00678 0.00622
Cu1 -0.00593 0.00224 0.01194
Cu2 -0.00529 0.08846 -0.08679
Cu3 0.00508 0.00073 -0.00304
Cu4 0.00199 0.00064 0.00181
Cu5 -0.00353 -0.00502 0.00017
Cu6 -0.00124 -0.00717 -0.00236
Cu7 0.00308 0.01218 -0.00659
Cu8 0.00343 -0.00668 0.00045
Rb1 -0.00153 -0.00146 0.00610
Rb2 0.00695 -0.00053 -0.00557
Rb3 -0.00534 -0.00942 -0.00814
Rb4 0.00343 0.00063 0.00259

Cu1 moved by 0.00857 -0.01231 0.00000
B1 0.00104 0.00137 -0.00577
B2 0.00049 -0.00179 0.00466
B3 0.00286 -0.00829 -0.01292
B4 0.00159 0.00147 -0.00620
O1 0.00344 -0.00313 -0.00111
O2 0.00433 0.00586 0.00221
O3 -0.00140 -0.02468 -0.02102
O4 -0.00230 0.00189 0.00201
O5 -0.00298 -0.00051 0.00168
O6 0.00381 -0.02226 -0.02183
O7 0.00447 0.00246 -0.00363
O8 0.00251 -0.00060 -0.00094
O9 0.00418 -0.00237 0.00456
O10 0.00264 0.00008 -0.00026
O11 -0.00441 0.00600 -0.00023
O12 -0.00437 -0.00709 0.00086
Cu1 -0.02935 0.05954 0.05722
Cu2 -0.00255 0.00068 0.00015
Cu3 0.00311 0.00015 -0.00064
Cu4 0.00601 -0.00075 0.00135
Cu5 -0.00346 -0.00559 -0.00107
Cu6 -0.00355 0.00436 0.00071
Cu7 0.00351 0.00887 -0.00174
Cu8 0.00434 -0.00567 0.00105
Rb1 -0.00091 -0.00289 0.00284
Rb2 -0.00030 0.00098 0.00134
Rb3 -0.00083 -0.00134 -0.00237
Rb4 0.00808 -0.00674 -0.00090

Cu1 moved by -0.00857 0.01231 0.00000
B1 0.00002 0.00199 0.00055
B2 0.00057 -0.00157 0.00049
B3 -0.00383 0.00451 0.00801
B4 -0.00278 0.00230 0.01125
O1 0.00451 -0.00836 -0.00180
O2 0.00365 0.00558 0.00068
O3 -0.00731 0.02095 0.01514
O4 -0.00063 -0.00161 -0.00466
O5 0.00007 0.00024 0.00101
O6 -0.01227 0.02647 0.02830
O7 0.00384 0.00172 -0.00282
O8 0.00043 0.00047 -0.00182
O9 0.00413 -0.00181 0.00192
O10 0.00029 0.00002 0.00302
O11 -0.00357 0.00556 -0.00257
O12 -0.00360 -0.00446 0.00197
Cu1 0.02311 -0.06013 -0.05788
Cu2 -0.00247 -0.00068 -0.00016
Cu3 0.00346 -0.00015 0.00064
Cu4 -0.00065 0.00078 -0.00133
Cu5 -0.00326 -0.00515 -0.00052
Cu6 -0.00320 0.00640 0.00085
Cu7 0.00320 0.00203 0.00005
Cu8 0.00240 -0.00521 0.00056
Rb1 0.00214 0.00070 0.00084
Rb2 -0.00086 0.00127 0.00233
Rb3 -0.00033 -0.00091 -0.00131
Rb4 -0.00708 0.00904 -0.00278

Cu1 moved by 0.00000 0.00000 0.01500
B1 -0.00008 0.00102 -0.00452
B2 0.00118 -0.00229 0.00059
B3 -0.00330 0.02092 0.01792
B4 0.00215 0.02406 0.02256
O1 0.00530 -0.01415 -0.00050
O2 0.00268 -0.00258 0.00233
O3 0.01325 0.03241 0.18381
O4 -0.00162 -0.00360 -0.01329
O5 -0.00131 -0.00378 -0.01049
O6 -0.02375 0.04040 0.20762
O7 0.00347 0.00225 -0.00453
O8 0.00169 0.00090 0.00161
O9 0.00482 -0.00191 0.00192
O10 0.00127 0.00105 0.00446
O11 -0.00390 0.00701 -0.00162
O12 -0.00411 -0.00462 0.00127
Cu1 -0.00100 -0.07025 -0.42445
Cu2 -0.00251 -0.00305 0.00393
Cu3 0.00329 -0.00078 0.00265
Cu4 0.00249 -0.00247 -0.00272
Cu5 -0.00332 -0.00393 -0.00079
Cu6 -0.00340 0.00682 0.00080
Cu7 0.00350 -0.00763 0.00698
Cu8 0.00322 -0.01809 0.00827
Rb1 0.00148 -0.00036 -0.00273
Rb2 -0.00079 0.00151 0.00452
Rb3 -0.00037 -0.00075 0.00084
Rb4 -0.00031 0.00189 -0.00640

Cu2 moved by 0.00857 -0.01231 0.00000
B1 0.00197 -0.00052 -0.00125
B2 -0.00039 -0.00174 0.00273
B3 0.00424 -0.00267 0.02099
B4 0.00049 0.00015 0.01858
O1 0.00021 -0.00024 -0.00877
O2 0.00347 0.00989 -0.00438
O3 -0.00420 -0.00622 -0.01003
O4 0.02234 -0.11978 0.07185
O5 -0.00674 -0.11642 0.07664
O6 -0.00407 -0.00402 -0.00434
O7 0.00633 0.00273 -0.00378
O8 0.00110 0.00045 -0.00224
O9 0.00564 -0.00126 0.00474
O10 0.00183 0.00029 0.00119
O11 -0.00419 0.00548 -0.00126
O12 -0.00411 -0.00652 0.00163
Cu1 -0.00332 0.00068 0.00250
Cu2 -0.03666 0.25425 -0.16337
Cu3 0.00679 -0.00077 -0.00205
Cu4 0.00247 0.00011 0.00045
Cu5 -0.00360 -0.00628 -0.00045
Cu6 -0.00329 0.00332 0.00086
Cu7 0.00437 0.00723 0.00008
Cu8 0.00380 -0.00363 0.00230
Rb1 -0.00017 -0.00134 0.00278
Rb2 0.00993 -0.00900 -0.00044
Rb3 -0.00552 -0.00514 -0.00399
Rb4 0.00126 0.00099 -0.00097

Cu2 moved by -0.00857 0.01231 0.00000
B1 -0.00091 0.00387 -0.00382
B2 0.00145 -0.00157 0.00234
B3 -0.00538 -0.00049 -0.02604
B4 -0.00157 0.00302 -0.01362
O1 0.00776 -0.01124 0.00578
O2 0.00446 0.00159 0.00738
O3 -0.00410 0.00214 0.00356
O4 -0.02535 0.12690 -0.08143
O5 0.00164 0.11230 -0.06923
O6 -0.00420 0.00813 0.01080
O7 0.00194 0.00144 -0.00262
O8 0.00186 -0.00060 -0.00061
O9 0.00268 -0.00286 0.00175
O10 0.00113 -0.00015 0.00166
O11 -0.00379 0.00607 -0.00159
O12 -0.00387 -0.00504 0.00122
Cu1 -0.00325 -0.00068 -0.00250
Cu2 0.03379 -0.25750 0.16552
Cu3 0.00014 0.00076 0.00201
Cu4 0.00255 -0.00011 -0.00045
Cu5 -0.00312 -0.00445 -0.00112
Cu6 -0.00345 0.00740 0.00073
Cu7 0.00236 0.00350 -0.00171
Cu8 0.00290 -0.00709 -0.00063
Rb1 0.00133 -0.00092 0.00090
Rb2 -0.01133 0.01134 0.00413
Rb3 0.00442 0.00296 0.00031
Rb4 -0.00010 0.00127 -0.00270

Cu2 moved by 0.00000 0.00000 0.01500
B1 0.00147 0.00186 -0.00033
B2 -0.00040 -0.00148 0.00475
B3 0.00410 -0.01320 0.02718
B4 -0.00528 -0.01041 0.03230
O1 0.00240 -0.00134 -0.00797
O2 0.00553 0.01015 -0.00494
O3 -0.00436 -0.00833 -0.00631
O4 0.00926 -0.08393 0.08523
O5 -0.01309 -0.09018 0.09112
O6 -0.00391 -0.00416 -0.00012
O7 0.00361 0.00142 -0.00201
O8 0.00117 -0.00016 -0.00324
O9 0.00470 -0.00274 0.00443
O10 0.00179 -0.00001 -0.00038
O11 -0.00449 0.00693 -0.00038
O12 -0.00349 -0.00461 0.00247
Cu1 -0.00329 -0.00019 0.00393
Cu2 -0.00150 0.20034 -0.21601
Cu3 0.00326 0.00163 -0.00272
Cu4 0.00251 0.00055 0.00120
Cu5 -0.00374 -0.00668 -0.00068
Cu6 -0.00298 0.00404 0.00091
Cu7 0.00357 0.00794 -0.00322
Cu8 0.00312 -0.00264 -0.00143
Rb1 0.00027 -0.00127 0.00380
Rb2 0.00254 -0.00115 -0.00200
Rb3 -0.00368 -0.00337 -0.00568
Rb4 0.00089 0.00098 0.00012

Cu5 moved by 0.00857 -0.01231 0.00000
B1 0.00579 -0.02752 0.00504
B2 0.00087 -0.00022 0.00142
B3 -0.00045 -0.00190 -0.00322
B4 -0.00503 -0.02542 0.01108
O1 0.00388 -0.00530 -0.00081
O2 -0.00977 -0.12270 -0.04062
O3 -0.00285 0.00636 -0.00232
O4 -0.00106 0.00012 -0.00104
O5 0.00200 0.00454 -0.00762
O6 -0.00397 0.00224 0.00358
O7 0.00444 0.00080 -0.00199
O8 0.00147 -0.00039 -0.00709
O9 0.00955 -0.13698 -0.04098
O10 0.00138 -0.00091 0.00244
O11 -0.00574 0.01417 -0.00072
O12 -0.00429 -0.00655 0.00151
Cu1 -0.00401 -0.00065 -0.00116
Cu2 -0.00339 -0.00137 0.00087
Cu3 0.00122 0.00187 -0.01064
Cu4 0.00313 0.00159 0.00208
Cu5 0.00457 0.29738 0.09087
Cu6 -0.00335 0.00480 0.00078
Cu7 0.00338 0.00550 -0.00079
Cu8 -0.00249 -0.00833 0.00153
Rb1 0.00372 -0.00272 -0.00171
Rb2 -0.00032 0.00231 0.00128
Rb3 0.00176 -0.00270 0.00046
Rb4 -0.00046 0.00197 -0.00224

Cu5 moved by -0.00857 0.01231 0.00000
B1 -0.00474 0.03043 -0.01028
B2 0.00020 -0.00312 0.00368
B3 -0.00062 -0.00144 -0.00187
B4 0.00411 0.02896 -0.00585
O1 0.00409 -0.00624 -0.00205
O2 0.02096 0.14067 0.04641
O3 -0.00541 -0.01037 -0.00415
O4 -0.00190 0.00002 -0.00180
O5 -0.00495 -0.00463 0.01042
O6 -0.00433 0.00192 0.00287
O7 0.00386 0.00337 -0.00450
O8 0.00143 0.00015 0.00431
O9 -0.00255 0.12403 0.04326
O10 0.00157 0.00104 0.00037
O11 -0.00224 -0.00271 -0.00211
O12 -0.00369 -0.00499 0.00134
Cu1 -0.00257 0.00064 0.00117
Cu2 -0.00161 0.00137 -0.00087
Cu3 0.00534 -0.00189 0.01063
Cu4 0.00188 -0.00162 -0.00201
Cu5 -0.01327 -0.30560 -0.09126
Cu6 -0.00338 0.00595 0.00081
Cu7 0.00334 0.00524 -0.00079
Cu8 0.00923 -0.00239 0.00006
Rb1 -0.00258 0.00051 0.00545
Rb2 -0.00085 -0.00005 0.00240
Rb3 -0.00295 0.00048 -0.00419
Rb4 0.00161 0.00029 -0.00145

Cu5 moved by 0.00857 0.01231 0.00000
B1 -0.00011 0.02731 -0.00919
B2 0.00020 -0.00327 0.00367
B3 -0.00063 -0.00145 -0.00205
B4 0.01272 0.04036 -0.00733
O1 0.00427 -0.00637 -0.00208
O2 0.04563 0.17361 0.06040
O3 -0.00659 -0.01324 -0.00565
O4 -0.00177 -0.00015 -0.00161
O5 -0.00502 -0.00678 0.01286
O6 -0.00434 0.00195 0.00290
O7 0.00359 0.00340 -0.00451
O8 0.00101 -0.00034 0.00399
O9 0.01424 0.14094 0.04993
O10 0.00149 0.00138 0.00030
O11 -0.00226 -0.00312 -0.00143
O12 -0.00377 -0.00487 0.00144
Cu1 -0.00285 0.00059 0.00121
Cu2 -0.00177 0.00160 -0.00130
Cu3 0.00646 -0.00133 0.01044
Cu4 0.00332 -0.00201 -0.00225
Cu5 -0.06572 -0.35760 -0.11251
Cu6 -0.00344 0.00602 0.00075
Cu7 0.00338 0.00524 -0.00084
Cu8 -0.00081 -0.00359 0.00032
Rb1 -0.00286 -0.00055 0.00432
Rb2 0.00284 0.00120 -0.00172
Rb3 -0.00286 -0.00043 -0.00313
Rb4 0.00563 0.00149 0.00308

Cu5 moved by -0.00857 -0.01231 0.00000
B1 0.00130 -0.02436 0.00389
B2 0.00088 -0.00008 0.00145
B3 -0.00045 -0.00189 -0.00302
B4 -0.01370 -0.03639 0.01256
O1 0.00371 -0.00517 -0.00078
O2 -0.03570 -0.14851 -0.05192
O3 -0.00174 0.00914 -0.00079
O4 -0.00119 0.00030 -0.00124
O5 0.00208 0.00667 -0.01001
O6 -0.00395 0.00221 0.00354
O7 0.00471 0.00078 -0.00198
O8 0.00193 0.00012 -0.00678
O9 -0.00478 -0.15441 -0.04799
O10 0.00146 -0.00124 0.00250
O11 -0.00568 0.01459 -0.00138
O12 -0.00421 -0.00667 0.00141
Cu1 -0.00373 -0.00059 -0.00121
Cu2 -0.00323 -0.00158 0.00130
Cu3 0.00010 0.00129 -0.01050
Cu4 0.00167 0.00197 0.00235
Cu5 0.05560 0.34247 0.10976
Cu6 -0.00328 0.00473 0.00084
Cu7 0.00335 0.00551 -0.00074
Cu8 0.00752 -0.00716 0.00125
Rb1 0.00401 -0.00170 -0.00063
Rb2 -0.00397 0.00105 0.00535
Rb3 0.00169 -0.00183 -0.00055
Rb4 -0.00440 0.00076 -0.00667

Cu5 moved by 0.00000 0.00000 0.01500
B1 -0.00063 0.00730 -0.01655
B2 0.00068 -0.00222 0.00513
B3 -0.00039 -0.00164 -0.00129
B4 -0.00005 -0.00053 -0.00185
O1 0.00390 -0.00536 -0.00206
O2 0.02025 0.07764 0.05057
O3 -0.00517 -0.00444 -0.00319
O4 -0.00169 0.00026 -0.00239
O5 -0.00255 -0.00124 0.00448
O6 -0.00396 0.00197 0.00250
O7 0.00397 0.00226 -0.00405
O8 0.00127 -0.00209 0.00443
O9 0.00589 0.05395 0.04903
O10 0.00155 0.00091 0.00177
O11 -0.00265 0.00026 -0.00041
O12 -0.00413 -0.00603 0.00062
Cu1 -0.00347 0.00021 -0.00001
Cu2 -0.00227 -0.00025 0.00012
Cu3 0.00428 -0.00045 0.00759
Cu4 0.00301 0.00137 -0.00225
Cu5 -0.02122 -0.12823 -0.10475
Cu6 -0.00331 0.00536 0.00113
Cu7 0.00341 0.00541 -0.00066
Cu8 0.00358 -0.00465 0.00170
Rb1 -0.00101 0.00067 0.00374
Rb2 -0.00367 -0.00031 0.00515
Rb3 0.00008 -0.00226 0.00038
Rb4 0.00430 0.00214 0.00112

Cu5 moved by 0.00000 0.00000 -0.01500
B1 0.00169 -0.00367 0.01105
B2 0.00040 -0.00111 0.00001
B3 -0.00068 -0.00171 -0.00378
B4 -0.00108 0.00360 0.00732
O1 0.00407 -0.00616 -0.00080
O2 -0.01170 -0.06414 -0.04870
O3 -0.00307 0.00054 -0.00327
O4 -0.00127 -0.00011 -0.00048
O5 -0.00042 0.00108 -0.00173
O6 -0.00433 0.00220 0.00394
O7 0.00433 0.00189 -0.00248
O8 0.00166 0.00205 -0.00713
O9 0.00244 -0.06054 -0.04256
O10 0.00140 -0.00077 0.00109
O11 -0.00526 0.01107 -0.00239
O12 -0.00385 -0.00552 0.00221
Cu1 -0.00311 -0.00021 -0.00002
Cu2 -0.00274 0.00024 -0.00011
Cu3 0.00228 0.00034 -0.00766
Cu4 0.00201 -0.00150 0.00240
Cu5 0.01381 0.11790 0.10400
Cu6 -0.00341 0.00539 0.00047
Cu7 0.00331 0.00535 -0.00092
Cu8 0.00311 -0.00611 -0.00009
Rb1 0.00216 -0.00287 -0.00005
Rb2 0.00259 0.00260 -0.00150
Rb3 -0.00128 0.00004 -0.00407
Rb4 -0.00306 0.00014 -0.00477

Rb1 moved by 0.00857 -0.01231 0.00000
B1 0.00434 0.00125 0.00538
B2 0.00383 -0.00646 0.00975
B3 -0.00305 0.00050 -0.00258
B4 0.00100 0.00539 0.00059
O1 0.00491 -0.00688 -0.00078
O2 0.01212 0.00373 -0.00587
O3 -0.00422 -0.00375 -0.00386
O4 -0.00101 -0.00082 -0.00048
O5 -0.00201 -0.00095 0.00262
O6 -0.00261 0.00217 0.00288
O7 0.00369 0.00470 -0.00532
O8 0.01041 -0.00148 0.00418
O9 0.00365 -0.00016 0.00072
O10 0.01350 -0.01412 0.01136
O11 -0.00420 0.00392 -0.00383
O12 -0.00534 -0.00630 -0.00141
Cu1 -0.00466 -0.00170 -0.00012
Cu2 -0.00249 0.00032 -0.00006
Cu3 0.00325 -0.00036 0.00044
Cu4 0.00962 -0.01251 -0.00364
Cu5 -0.00274 -0.00877 -0.00318
Cu6 -0.00052 0.00349 -0.00210
Cu7 0.00429 0.00703 -0.00021
Cu8 0.00276 -0.00490 0.00024
Rb1 -0.04926 0.03664 -0.00303
Rb2 -0.00002 0.00107 0.00187
Rb3 -0.00124 -0.00090 -0.00165
Rb4 0.00599 -0.00014 -0.00191

Rb1 moved by -0.00857 0.01231 0.00000
B1 -0.00333 0.00203 -0.01053
B2 -0.00267 0.00307 -0.00451
B3 0.00199 -0.00380 -0.00255
B4 -0.00208 -0.00205 0.00453
O1 0.00307 -0.00463 -0.00210
O2 -0.00391 0.00783 0.00843
O3 -0.00405 -0.00038 -0.00261
O4 -0.00194 0.00095 -0.00234
O5 -0.00094 0.00081 0.00019
O6 -0.00567 0.00198 0.00358
O7 0.00460 -0.00054 -0.00117
O8 -0.00806 0.00145 -0.00737
O9 0.00466 -0.00398 0.00576
O10 -0.00967 0.01315 -0.00787
O11 -0.00379 0.00764 0.00099
O12 -0.00266 -0.00528 0.00421
Cu1 -0.00196 0.00164 0.00012
Cu2 -0.00252 -0.00032 0.00006
Cu3 0.00331 0.00036 -0.00043
Cu4 -0.00484 0.01257 0.00362
Cu5 -0.00396 -0.00200 0.00154
Cu6 -0.00625 0.00722 0.00375
Cu7 0.00242 0.00373 -0.00140
Cu8 0.00396 -0.00584 0.00135
Rb1 0.05010 -0.03788 0.00674
Rb2 -0.00114 0.00119 0.00181
Rb3 0.00008 -0.00136 -0.00202
Rb4 -0.00475 0.00242 -0.00177

Rb1 moved by 0.00857 0.01231 0.00000
B1 0.00131 -0.00033 -0.00122
B2 -0.00164 -0.00158 0.00141
B3 0.00150 0.00388 -0.00664
B4 0.00249 0.00276 -0.00228
O1 0.01013 -0.00248 -0.00688
O2 0.00639 0.00580 -0.00096
O3 -0.00624 -0.00452 -0.00234
O4 -0.00135 -0.00116 0.00005
O5 -0.00189 -0.00062 0.00344
O6 -0.00641 -0.00200 0.00312
O7 0.00439 0.00245 -0.00324
O8 0.00708 -0.00122 0.00155
O9 0.00413 -0.00134 0.00276
O10 -0.00295 0.00621 -0.00267
O11 -0.00425 0.00612 -0.00264
O12 -0.00365 -0.00481 0.00153
Cu1 0.00424 0.00804 0.00113
Cu2 -0.00259 0.00067 -0.00029
Cu3 0.00335 -0.00001 -0.00019
Cu4 0.00097 0.00165 0.00007
Cu5 -0.00425 -0.00656 -0.00024
Cu6 -0.00224 0.00303 -0.00050
Cu7 0.00613 0.00589 0.00224
Cu8 0.00402 -0.00263 0.00209
Rb1 -0.02248 -0.01987 0.01269
Rb2 -0.00018 0.00108 0.00160
Rb3 -0.00107 -0.00148 -0.00224
Rb4 0.00505 0.00302 -0.00134

Rb1 moved by -0.00857 -0.01231 0.00000
B1 -0.00020 0.00367 -0.00384
B2 0.00271 -0.00174 0.00363
B3 -0.00262 -0.00719 0.00166
B4 -0.00355 0.00053 0.00733
O1 -0.00249 -0.00918 0.00438
O2 0.00157 0.00573 0.00383
O3 -0.00207 0.00038 -0.00414
O4 -0.00160 0.00129 -0.00290
O5 -0.00107 0.00048 -0.00061
O6 -0.00193 0.00618 0.00331
O7 0.00391 0.00169 -0.00321
O8 -0.00416 0.00118 -0.00438
O9 0.00417 -0.00280 0.00368
O10 0.00600 -0.00606 0.00554
O11 -0.00374 0.00540 -0.00023
O12 -0.00431 -0.00671 0.00134
Cu1 -0.01057 -0.00799 -0.00115
Cu2 -0.00242 -0.00067 0.00030
Cu3 0.00322 0.00000 0.00019
Cu4 0.00410 -0.00172 -0.00008
Cu5 -0.00248 -0.00417 -0.00133
Cu6 -0.00447 0.00772 0.00207
Cu7 0.00066 0.00481 -0.00373
Cu8 0.00267 -0.00814 -0.00058
Rb1 0.02369 0.01763 -0.00941
Rb2 -0.00098 0.00118 0.00208
Rb3 -0.00009 -0.00078 -0.00143
Rb4 -0.00395 -0.00075 -0.00234

Rb1 moved by 0.00000 0.00000 0.01500
B1 0.00682 -0.00163 -0.00043
B2 0.00329 -0.00666 0.00444
B3 -0.00293 -0.00704 0.00396
B4 -0.00610 -0.00135 0.01012
O1 -0.00057 -0.00849 0.00383
O2 -0.00530 0.00743 0.01151
O3 -0.00203 0.00048 -0.00310
O4 -0.00136 0.00120 -0.00567
O5 -0.00075 0.00054 -0.00301
O6 -0.00487 0.00386 0.00381
O7 0.00463 0.00273 -0.00502
O8 0.00821 -0.00158 0.00596
O9 0.00333 -0.00130 0.00155
O10 0.00576 -0.00525 0.00769
O11 -0.00672 0.00569 -0.00444
O12 -0.00620 -0.00471 -0.00107
Cu1 -0.00324 -0.00119 -0.00456
Cu2 -0.00245 -0.00110 0.00196
Cu3 0.00326 -0.00063 0.00268
Cu4 0.00264 -0.00271 -0.00384
Cu5 -0.00431 -0.00171 0.00109
Cu6 -0.00734 0.00860 0.00376
Cu7 0.00701 0.00721 0.00256
Cu8 0.00425 -0.00321 0.00299
Rb1 0.00592 0.00879 -0.03800
Rb2 -0.00040 0.00129 0.00426
Rb3 -0.00078 -0.00077 0.00245
Rb4 0.00021 0.00148 -0.00546

Rb1 moved by 0.00000 0.00000 -0.01500
B1 -0.00588 0.00500 -0.00464
B2 -0.00216 0.00325 0.00062
B3 0.00177 0.00365 -0.00906
B4 0.00515 0.00469 -0.00505
O1 0.00822 -0.00323 -0.00643
O2 0.01388 0.00401 -0.00915
O3 -0.00629 -0.00466 -0.00339
O4 -0.00158 -0.00104 0.00285
O5 -0.00223 -0.00068 0.00583
O6 -0.00343 0.00032 0.00267
O7 0.00367 0.00142 -0.00141
O8 -0.00545 0.00151 -0.00887
O9 0.00498 -0.00285 0.00489
O10 -0.00273 0.00529 -0.00486
O11 -0.00121 0.00587 0.00160
O12 -0.00183 -0.00684 0.00393
Cu1 -0.00335 0.00117 0.00457
Cu2 -0.00257 0.00110 -0.00196
Cu3 0.00332 0.00063 -0.00268
Cu4 0.00240 0.00269 0.00384
Cu5 -0.00237 -0.00909 -0.00271
Cu6 0.00050 0.00218 -0.00213
Cu7 -0.00017 0.00359 -0.00409
Cu8 0.00244 -0.00761 -0.00145
Rb1 -0.00489 -0.01062 0.04198
Rb2 -0.00077 0.00096 -0.00059
Rb3 -0.00039 -0.00149 -0.00612
Rb4 0.00096 0.00078 0.00179
```

### The stretched cell

Its vectors, as rows in Å, are:

```
 4.0175  -5.6674   0.0000
 4.0175   5.6674   0.0000
 0.0000   0.0000   9.9461
```

It returned this stress in GPa, positive in tension:

```
0.3146  0.0000  0.0000
0.0000  0.3305  0.0000
0.0000  0.0000  0.3166
```

So its pressure is -0.3227 GPa from the relaxed cell's 0.0021, at a volume +1.20% from it. The largest force left on an atom is 7.5 meV/Å. Its displaced cells returned these forces in eV/Å, with the shifts in Å:

```
at rest
B1 0.00093 0.00153 -0.00270
B2 0.00093 -0.00153 0.00270
B3 -0.00093 -0.00153 -0.00270
B4 -0.00093 0.00153 0.00270
O1 0.00351 -0.00584 -0.00099
O2 0.00351 0.00584 0.00099
O3 -0.00383 -0.00219 -0.00333
O4 -0.00142 -0.00010 -0.00145
O5 -0.00142 0.00010 0.00145
O6 -0.00383 0.00219 0.00333
O7 0.00383 0.00219 -0.00333
O8 0.00142 0.00010 -0.00145
O9 0.00383 -0.00219 0.00333
O10 0.00142 -0.00010 0.00145
O11 -0.00351 0.00584 -0.00099
O12 -0.00351 -0.00584 0.00099
Cu1 -0.00295 0.00000 0.00000
Cu2 -0.00211 0.00000 0.00000
Cu3 0.00295 0.00000 0.00000
Cu4 0.00211 0.00000 0.00000
Cu5 -0.00533 -0.00520 -0.00077
Cu6 -0.00533 0.00520 0.00077
Cu7 0.00533 0.00520 -0.00077
Cu8 0.00533 -0.00520 0.00077
Rb1 0.00068 -0.00103 0.00215
Rb2 -0.00068 0.00103 0.00215
Rb3 -0.00068 -0.00103 -0.00215
Rb4 0.00068 0.00103 -0.00215

B1 moved by 0.00867 -0.01224 0.00000
B1 -0.22037 0.59648 0.09773
B2 -0.00031 -0.00810 0.00422
B3 -0.00146 0.00023 -0.00383
B4 0.00240 -0.00250 -0.00048
O1 0.00426 -0.00804 -0.00075
O2 0.00240 0.01271 0.00207
O3 -0.00869 0.00920 0.00043
O4 -0.00255 0.00183 0.00068
O5 -0.00551 0.00038 0.00222
O6 -0.00389 0.00180 0.00301
O7 0.00252 0.00600 -0.00984
O8 0.04841 -0.06803 -0.04107
O9 0.05175 -0.17719 0.07956
O10 0.00080 0.00079 0.00047
O11 0.10396 -0.28810 -0.13842
O12 -0.00258 -0.00267 0.00224
Cu1 -0.00245 -0.00039 0.00035
Cu2 -0.00053 -0.00198 0.00039
Cu3 0.01006 -0.00376 0.01964
Cu4 0.00521 -0.00281 -0.01235
Cu5 -0.00241 -0.03364 -0.00602
Cu6 -0.00557 0.00701 0.00111
Cu7 0.00527 0.00484 -0.00082
Cu8 0.01690 -0.04400 -0.00074
Rb1 0.00526 -0.00153 0.00875
Rb2 -0.00637 0.00103 -0.00097
Rb3 0.00544 -0.00032 -0.00775
Rb4 -0.00193 0.00078 0.00016

B1 moved by -0.00867 0.01224 0.00000
B1 0.21567 -0.58279 -0.06945
B2 0.00216 0.00503 0.00113
B3 -0.00040 -0.00327 -0.00162
B4 -0.00429 0.00544 0.00588
O1 0.00277 -0.00368 -0.00123
O2 0.00460 -0.00091 0.00000
O3 0.00108 -0.01361 -0.00699
O4 -0.00029 -0.00201 -0.00357
O5 0.00267 -0.00017 0.00070
O6 -0.00378 0.00258 0.00364
O7 0.00516 -0.00167 0.00311
O8 -0.04476 0.06748 0.03411
O9 -0.04428 0.18877 -0.08497
O10 0.00203 -0.00088 0.00249
O11 -0.10549 0.27371 0.11913
O12 -0.00443 -0.00898 -0.00021
Cu1 -0.00344 0.00041 -0.00032
Cu2 -0.00366 0.00200 -0.00039
Cu3 -0.00415 0.00407 -0.01959
Cu4 -0.00080 0.00275 0.01249
Cu5 -0.00813 0.02363 0.00424
Cu6 -0.00509 0.00341 0.00041
Cu7 0.00539 0.00556 -0.00071
Cu8 -0.00620 0.03306 0.00192
Rb1 -0.00385 -0.00051 -0.00435
Rb2 0.00497 0.00104 0.00522
Rb3 -0.00672 -0.00174 0.00338
Rb4 0.00328 0.00129 -0.00445

B1 moved by 0.00867 0.01224 0.00000
B1 -0.07497 -0.48731 0.00483
B2 0.00138 0.00383 -0.00064
B3 -0.00064 -0.00270 -0.00321
B4 0.00420 0.00427 0.00456
O1 0.00327 -0.00471 -0.00030
O2 0.00020 0.00071 0.00047
O3 -0.00372 -0.00811 -0.00598
O4 -0.00014 -0.00154 -0.00185
O5 -0.00151 0.00149 -0.00139
O6 -0.00380 0.00253 0.00413
O7 0.00373 -0.00109 0.00197
O8 0.04462 0.06560 -0.01604
O9 0.02425 0.16864 -0.06894
O10 0.00038 0.00064 0.00479
O11 -0.00069 0.20765 0.08161
O12 -0.00400 -0.00796 0.00102
Cu1 -0.00297 0.00000 -0.00105
Cu2 -0.00321 0.00032 0.00075
Cu3 0.00137 0.00321 -0.01747
Cu4 0.00515 -0.00034 0.00711
Cu5 -0.00382 0.02098 0.00298
Cu6 -0.00514 0.00381 0.00020
Cu7 0.00536 0.00546 -0.00087
Cu8 0.00262 0.02186 0.00271
Rb1 0.00120 -0.00299 0.00314
Rb2 0.00438 0.00387 0.00775
Rb3 -0.00188 -0.00289 -0.00286
Rb4 0.00436 0.00475 -0.00744

B1 moved by -0.00867 -0.01224 0.00000
B1 0.07374 0.48772 0.00972
B2 0.00047 -0.00690 0.00603
B3 -0.00122 -0.00035 -0.00221
B4 -0.00605 -0.00115 0.00089
O1 0.00375 -0.00700 -0.00168
O2 0.00693 0.01100 0.00157
O3 -0.00406 0.00368 -0.00065
O4 -0.00273 0.00136 -0.00106
O5 -0.00131 -0.00135 0.00430
O6 -0.00386 0.00185 0.00251
O7 0.00396 0.00544 -0.00869
O8 -0.04108 -0.06523 0.00902
O9 -0.01955 -0.16184 0.06649
O10 0.00251 -0.00076 -0.00187
O11 -0.00095 -0.20487 -0.09021
O12 -0.00301 -0.00372 0.00099
Cu1 -0.00293 0.00000 0.00106
Cu2 -0.00097 -0.00031 -0.00074
Cu3 0.00444 -0.00293 0.01760
Cu4 -0.00108 0.00016 -0.00708
Cu5 -0.00709 -0.03110 -0.00465
Cu6 -0.00552 0.00660 0.00132
Cu7 0.00529 0.00495 -0.00066
Cu8 0.00844 -0.03240 -0.00139
Rb1 0.00015 0.00092 0.00116
Rb2 -0.00577 -0.00185 -0.00358
Rb3 0.00054 0.00081 -0.00147
Rb4 -0.00304 -0.00272 0.00328

B1 moved by 0.00000 0.00000 0.01500
B1 0.07390 -0.05314 -0.78940
B2 0.00248 -0.00453 0.01840
B3 0.00047 -0.00192 0.00826
B4 -0.00207 -0.00156 -0.00565
O1 0.00268 -0.00295 -0.00781
O2 0.00530 0.00989 0.00858
O3 0.00168 -0.00756 0.00665
O4 -0.00243 0.00006 -0.01076
O5 -0.00506 0.00041 0.00505
O6 -0.00277 0.00129 -0.00253
O7 0.00419 0.00502 -0.01202
O8 -0.04698 0.01111 0.44147
O9 0.01791 -0.09137 0.15199
O10 0.00183 -0.00255 -0.01338
O11 -0.03863 0.13486 0.15404
O12 -0.00453 -0.00771 -0.00607
Cu1 -0.00716 0.00058 -0.00198
Cu2 -0.00125 -0.00092 0.00215
Cu3 0.00402 -0.01140 0.02004
Cu4 -0.00397 0.02434 0.03006
Cu5 -0.00493 -0.01429 -0.01453
Cu6 -0.00533 0.00660 0.00328
Cu7 0.00546 0.00455 0.00045
Cu8 0.00420 0.00608 -0.00375
Rb1 0.00913 -0.00498 0.00388
Rb2 0.00291 0.00355 0.00883
Rb3 -0.00646 0.00062 0.00475
Rb4 -0.00459 -0.00409 0.00000

B1 moved by 0.00000 0.00000 -0.01500
B1 -0.06647 0.05226 0.73979
B2 -0.00062 0.00146 -0.01295
B3 -0.00231 -0.00117 -0.01362
B4 0.00025 0.00458 0.01106
O1 0.00433 -0.00871 0.00577
O2 0.00175 0.00189 -0.00648
O3 -0.00934 0.00313 -0.01319
O4 -0.00043 -0.00022 0.00780
O5 0.00220 -0.00025 -0.00217
O6 -0.00491 0.00310 0.00917
O7 0.00349 -0.00068 0.00526
O8 0.04269 -0.00820 -0.39507
O9 -0.01113 0.09608 -0.14912
O10 0.00108 0.00255 0.01628
O11 0.03403 -0.13138 -0.15751
O12 -0.00249 -0.00396 0.00806
Cu1 0.00130 -0.00059 0.00193
Cu2 -0.00296 0.00091 -0.00213
Cu3 0.00181 0.01181 -0.02020
Cu4 0.00800 -0.02435 -0.02946
Cu5 -0.00572 0.00375 0.01286
Cu6 -0.00533 0.00383 -0.00175
Cu7 0.00519 0.00585 -0.00197
Cu8 0.00648 -0.01639 0.00506
Rb1 -0.00762 0.00287 0.00044
Rb2 -0.00433 -0.00155 -0.00456
Rb3 0.00519 -0.00269 -0.00906
Rb4 0.00583 0.00606 -0.00426

O1 moved by 0.00867 -0.01224 0.00000
B1 0.00191 -0.00047 -0.00555
B2 -0.00014 0.00522 -0.00152
B3 0.10680 -0.29534 0.13612
B4 0.00002 0.00468 0.00058
O1 -0.15903 0.58128 -0.13869
O2 0.00310 0.00261 0.00260
O3 -0.00332 -0.00360 -0.00425
O4 0.00050 -0.02000 0.05974
O5 -0.00084 -0.00220 0.00369
O6 0.00763 -0.11115 -0.00030
O7 0.00529 -0.00794 -0.00257
O8 0.00121 -0.00003 0.00261
O9 0.00418 -0.00155 0.00415
O10 0.00430 -0.00312 0.00178
O11 -0.00443 0.00846 0.00030
O12 -0.00278 -0.01158 0.00128
Cu1 -0.00478 0.00169 0.00767
Cu2 -0.00522 0.00599 -0.00454
Cu3 0.00146 -0.00058 0.00103
Cu4 0.00181 -0.00041 0.00136
Cu5 -0.00510 -0.00448 -0.00114
Cu6 0.02903 -0.15408 -0.06329
Cu7 0.00628 0.01508 -0.00584
Cu8 0.00546 -0.00629 0.00045
Rb1 0.00285 -0.00153 0.00173
Rb2 0.00003 -0.00001 0.00372
Rb3 -0.00069 -0.00235 -0.00250
Rb4 0.00448 0.00169 0.00139

O1 moved by -0.00867 0.01224 0.00000
B1 -0.00005 0.00354 0.00011
B2 0.00198 -0.00834 0.00706
B3 -0.10305 0.26621 -0.12356
B4 -0.00187 -0.00160 0.00481
O1 0.16238 -0.57750 0.11276
O2 0.00392 0.00906 -0.00058
O3 -0.00435 -0.00079 -0.00240
O4 -0.00382 0.02024 -0.06239
O5 -0.00201 0.00237 -0.00076
O6 -0.01533 0.11250 0.00679
O7 0.00245 0.01281 -0.00383
O8 0.00165 0.00017 -0.00555
O9 0.00348 -0.00284 0.00251
O10 -0.00143 0.00297 0.00106
O11 -0.00259 0.00321 -0.00228
O12 -0.00426 -0.00014 0.00074
Cu1 -0.00111 -0.00174 -0.00762
Cu2 0.00098 -0.00600 0.00457
Cu3 0.00446 0.00059 -0.00107
Cu4 0.00240 0.00040 -0.00131
Cu5 -0.00555 -0.00594 -0.00039
Cu6 -0.04116 0.17741 0.07033
Cu7 0.00442 -0.00465 0.00423
Cu8 0.00519 -0.00411 0.00108
Rb1 -0.00149 -0.00053 0.00258
Rb2 -0.00143 0.00207 0.00061
Rb3 -0.00064 0.00031 -0.00177
Rb4 -0.00316 0.00032 -0.00574

O1 moved by 0.00867 0.01224 0.00000
B1 0.00045 0.00284 -0.00082
B2 -0.00248 -0.00671 0.00498
B3 0.00171 0.20032 -0.08677
B4 -0.00145 -0.00061 0.00366
O1 0.05787 -0.42959 0.06118
O2 0.00624 0.00685 0.00018
O3 -0.00395 -0.00113 -0.00254
O4 -0.02319 0.00238 -0.03537
O5 -0.00102 0.00112 0.00066
O6 -0.03050 0.08410 0.00754
O7 -0.00519 0.01221 -0.00178
O8 -0.00011 -0.00037 -0.00425
O9 0.00366 -0.00260 0.00280
O10 0.00282 0.00085 0.00061
O11 -0.00331 0.00400 -0.00183
O12 -0.00040 -0.00182 0.00100
Cu1 -0.00129 -0.00111 -0.00632
Cu2 -0.00332 -0.00372 0.00282
Cu3 0.00360 0.00056 -0.00111
Cu4 0.00216 0.00059 -0.00059
Cu5 -0.00538 -0.00568 -0.00049
Cu6 -0.01440 0.13673 0.05198
Cu7 0.00406 -0.00247 0.00294
Cu8 0.00515 -0.00449 0.00092
Rb1 0.00509 0.00254 -0.00235
Rb2 -0.00214 0.00212 0.00394
Rb3 -0.00147 -0.00072 -0.00414
Rb4 0.00680 0.00378 0.00317

O1 moved by -0.00867 -0.01224 0.00000
B1 0.00141 0.00022 -0.00458
B2 0.00433 0.00364 0.00051
B3 0.00183 -0.21250 0.08846
B4 -0.00042 0.00365 0.00178
O1 -0.05457 0.42101 -0.07209
O2 0.00079 0.00484 0.00179
O3 -0.00372 -0.00325 -0.00411
O4 0.02062 -0.00186 0.03192
O5 -0.00184 -0.00090 0.00220
O6 0.02386 -0.08098 -0.00102
O7 0.01270 -0.00746 -0.00464
O8 0.00296 0.00054 0.00131
O9 0.00400 -0.00179 0.00384
O10 0.00002 -0.00103 0.00227
O11 -0.00371 0.00766 -0.00016
O12 -0.00665 -0.00988 0.00100
Cu1 -0.00459 0.00107 0.00633
Cu2 -0.00085 0.00365 -0.00277
Cu3 0.00231 -0.00055 0.00108
Cu4 0.00207 -0.00061 0.00062
Cu5 -0.00527 -0.00472 -0.00104
Cu6 0.00080 -0.12013 -0.04766
Cu7 0.00666 0.01284 -0.00449
Cu8 0.00551 -0.00591 0.00062
Rb1 -0.00346 -0.00452 0.00633
Rb2 0.00075 -0.00007 0.00035
Rb3 0.00014 -0.00131 -0.00015
Rb4 -0.00568 -0.00167 -0.00770

O1 moved by 0.00000 0.00000 0.01500
B1 0.00173 0.00180 -0.00947
B2 0.00052 -0.00251 0.01019
B3 0.03715 -0.13719 0.15349
B4 0.00014 0.00225 -0.00437
O1 -0.04870 0.11613 -0.26162
O2 0.00283 0.00438 0.00562
O3 -0.00376 -0.00220 -0.00083
O4 0.02210 -0.06403 0.07385
O5 -0.00157 -0.00163 0.00769
O6 -0.00491 0.01267 -0.01910
O7 0.00440 0.00754 -0.01702
O8 0.00151 -0.00201 0.00434
O9 0.00433 -0.00317 0.00716
O10 0.00131 0.00083 -0.00309
O11 -0.00390 0.00714 0.00223
O12 -0.00328 -0.00567 -0.00144
Cu1 -0.00336 -0.00066 0.00080
Cu2 -0.00308 0.00804 -0.00644
Cu3 0.00155 0.00036 -0.00009
Cu4 0.00223 0.00021 0.00104
Cu5 -0.00537 -0.00593 -0.00138
Cu6 -0.01614 0.06699 0.05056
Cu7 0.00482 0.00551 0.00029
Cu8 0.00542 -0.00516 0.00002
Rb1 -0.00294 -0.00435 0.00719
Rb2 0.00264 0.00029 -0.00061
Rb3 -0.00295 -0.00272 -0.00462
Rb4 0.00727 0.00308 0.00562

O1 moved by 0.00000 0.00000 -0.01500
B1 0.00012 0.00125 0.00410
B2 0.00135 -0.00056 -0.00486
B3 -0.03661 0.12566 -0.15808
B4 -0.00200 0.00077 0.00977
O1 0.05323 -0.11952 0.25897
O2 0.00419 0.00731 -0.00364
O3 -0.00390 -0.00216 -0.00579
O4 -0.02424 0.06213 -0.07505
O5 -0.00129 0.00176 -0.00474
O6 -0.00289 -0.00766 0.02578
O7 0.00331 -0.00307 0.01047
O8 0.00133 0.00223 -0.00733
O9 0.00334 -0.00121 -0.00055
O10 0.00153 -0.00101 0.00607
O11 -0.00311 0.00454 -0.00424
O12 -0.00374 -0.00599 0.00344
Cu1 -0.00255 0.00065 -0.00089
Cu2 -0.00112 -0.00801 0.00643
Cu3 0.00434 -0.00034 0.00011
Cu4 0.00201 -0.00024 -0.00104
Cu5 -0.00528 -0.00446 -0.00014
Cu6 0.00509 -0.05545 -0.05035
Cu7 0.00583 0.00485 -0.00177
Cu8 0.00523 -0.00524 0.00150
Rb1 0.00466 0.00247 -0.00320
Rb2 -0.00398 0.00176 0.00493
Rb3 0.00159 0.00065 0.00036
Rb4 -0.00641 -0.00111 -0.01027

O3 moved by 0.00867 -0.01224 0.00000
B1 -0.00530 0.01194 0.00479
B2 0.00088 -0.00194 0.00283
B3 -0.00205 0.00248 -0.00057
B4 0.02003 -0.16863 -0.06970
O1 0.00395 -0.00730 -0.00093
O2 -0.02553 -0.07828 -0.00679
O3 -0.00724 0.41535 0.09208
O4 -0.00107 -0.00088 -0.00313
O5 -0.01307 -0.00395 -0.04688
O6 -0.00740 0.00777 -0.00441
O7 0.00376 0.00241 -0.00380
O8 0.00596 -0.00207 -0.00324
O9 0.00596 -0.00788 0.00353
O10 0.00060 -0.00060 0.00156
O11 -0.00689 -0.00769 0.00290
O12 -0.00325 -0.00512 0.00048
Cu1 0.00247 -0.02263 -0.02112
Cu2 -0.00348 -0.00528 0.00514
Cu3 0.00276 -0.00006 0.00060
Cu4 0.00391 0.00044 -0.00030
Cu5 -0.00442 0.00366 0.00074
Cu6 -0.00536 0.00553 0.00074
Cu7 0.00502 0.00355 -0.00049
Cu8 0.03138 -0.14534 0.04758
Rb1 0.00266 -0.00134 0.00138
Rb2 -0.00301 0.00233 0.00249
Rb3 0.00116 -0.00058 -0.00201
Rb4 -0.00243 0.00410 -0.00343

O3 moved by -0.00867 0.01224 0.00000
B1 0.00718 -0.00894 -0.01030
B2 0.00097 -0.00114 0.00259
B3 0.00018 -0.00548 -0.00482
B4 -0.02496 0.16102 0.06651
O1 0.00308 -0.00440 -0.00105
O2 0.03147 0.08868 0.00863
O3 0.00337 -0.41804 -0.08365
O4 -0.00177 0.00068 0.00019
O5 0.00991 0.00450 0.04957
O6 -0.00033 -0.00350 0.01119
O7 0.00390 0.00197 -0.00285
O8 -0.00303 0.00226 0.00042
O9 0.00171 0.00348 0.00307
O10 0.00224 0.00041 0.00135
O11 -0.00012 0.01987 -0.00513
O12 -0.00377 -0.00654 0.00150
Cu1 -0.00811 0.02252 0.01950
Cu2 -0.00076 0.00528 -0.00508
Cu3 0.00316 0.00005 -0.00057
Cu4 0.00030 -0.00046 0.00027
Cu5 -0.00634 -0.01405 -0.00225
Cu6 -0.00530 0.00487 0.00079
Cu7 0.00562 0.00686 -0.00104
Cu8 -0.02021 0.14460 -0.05041
Rb1 -0.00132 -0.00073 0.00291
Rb2 0.00166 -0.00028 0.00183
Rb3 -0.00254 -0.00148 -0.00226
Rb4 0.00380 -0.00204 -0.00092

O3 moved by 0.00867 0.01224 0.00000
B1 0.00246 -0.00536 -0.00398
B2 0.00095 -0.00121 0.00135
B3 -0.00126 -0.00462 -0.00522
B4 0.04655 0.17722 0.08149
O1 0.00347 -0.00484 -0.00097
O2 0.01632 0.11521 0.00977
O3 -0.04878 -0.44243 -0.12001
O4 -0.00152 0.00035 -0.00009
O5 -0.01256 0.00478 0.04633
O6 -0.00571 -0.00477 0.00613
O7 0.00377 0.00199 -0.00240
O8 0.00282 -0.00016 -0.00178
O9 0.00564 0.00367 0.00100
O10 0.00180 0.00126 0.00228
O11 -0.00777 0.01246 -0.00574
O12 -0.00359 -0.00618 0.00208
Cu1 0.00355 0.02551 0.03899
Cu2 -0.00086 0.00506 -0.00503
Cu3 0.00343 -0.00013 0.00008
Cu4 0.00378 -0.00094 0.00068
Cu5 -0.00813 -0.01639 -0.00325
Cu6 -0.00533 0.00513 0.00057
Cu7 0.00528 0.00629 -0.00084
Cu8 -0.00246 0.13177 -0.04452
Rb1 -0.00350 -0.00226 0.00523
Rb2 0.00140 0.00019 0.00136
Rb3 -0.00297 -0.00187 -0.00324
Rb4 0.00323 0.00027 -0.00029

O3 moved by -0.00867 -0.01224 0.00000
B1 -0.00059 0.00835 -0.00164
B2 0.00090 -0.00187 0.00407
B3 -0.00063 0.00162 -0.00018
B4 -0.04832 -0.18959 -0.08842
O1 0.00355 -0.00686 -0.00101
O2 -0.00928 -0.10658 -0.00799
O3 0.04281 0.44847 0.13020
O4 -0.00133 -0.00054 -0.00285
O5 0.01014 -0.00418 -0.04340
O6 -0.00209 0.00893 0.00063
O7 0.00389 0.00241 -0.00425
O8 -0.00004 0.00033 -0.00104
O9 0.00202 -0.00814 0.00560
O10 0.00105 -0.00143 0.00064
O11 0.00051 -0.00041 0.00356
O12 -0.00342 -0.00548 -0.00010
Cu1 -0.00953 -0.02535 -0.03989
Cu2 -0.00336 -0.00505 0.00509
Cu3 0.00251 0.00012 -0.00005
Cu4 0.00041 0.00093 -0.00070
Cu5 -0.00250 0.00605 0.00175
Cu6 -0.00532 0.00528 0.00096
Cu7 0.00537 0.00411 -0.00068
Cu8 0.01143 -0.13472 0.04275
Rb1 0.00485 0.00017 -0.00099
Rb2 -0.00275 0.00186 0.00297
Rb3 0.00161 -0.00019 -0.00101
Rb4 -0.00188 0.00178 -0.00401

O3 moved by 0.00000 0.00000 0.01500
B1 0.00183 -0.00237 0.00727
B2 0.00050 -0.00082 -0.00316
B3 0.00007 -0.00885 -0.01139
B4 0.01116 0.08868 0.15157
O1 0.00338 -0.00476 0.00149
O2 0.00294 0.01115 -0.02137
O3 -0.03658 -0.13033 -0.45346
O4 -0.00193 0.00073 0.00668
O5 -0.00233 0.05544 0.07992
O6 0.00053 0.00879 0.01356
O7 0.00344 0.00133 0.00009
O8 0.00441 -0.00192 -0.00877
O9 0.00204 -0.00063 0.00005
O10 0.00277 0.00146 0.00619
O11 -0.00533 0.00542 -0.01473
O12 -0.00326 -0.00502 0.00486
Cu1 0.00350 0.02871 0.20218
Cu2 -0.00172 0.00877 -0.00322
Cu3 0.00438 0.00050 -0.00121
Cu4 0.00392 0.00049 0.00107
Cu5 -0.00653 -0.00724 -0.00068
Cu6 -0.00533 0.00477 0.00006
Cu7 0.00542 0.00675 -0.00146
Cu8 0.01285 -0.05961 0.04711
Rb1 0.00095 -0.00016 0.00249
Rb2 0.00122 -0.00033 0.00033
Rb3 -0.00333 -0.00223 -0.00376
Rb4 0.00101 0.00127 -0.00171

O3 moved by 0.00000 0.00000 -0.01500
B1 0.00003 0.00544 -0.01256
B2 0.00136 -0.00220 0.00853
B3 -0.00191 0.00562 0.00589
B4 -0.01391 -0.09497 -0.14955
O1 0.00363 -0.00686 -0.00347
O2 0.00420 0.00156 0.02351
O3 0.02776 0.13084 0.43403
O4 -0.00092 -0.00086 -0.00948
O5 -0.00037 -0.05704 -0.07911
O6 -0.00818 -0.00415 -0.00623
O7 0.00422 0.00303 -0.00669
O8 -0.00152 0.00205 0.00571
O9 0.00562 -0.00372 0.00659
O10 0.00012 -0.00161 -0.00324
O11 -0.00175 0.00642 0.01276
O12 -0.00377 -0.00668 -0.00285
Cu1 -0.00750 -0.02512 -0.18526
Cu2 -0.00250 -0.00882 0.00310
Cu3 0.00152 -0.00049 0.00116
Cu4 0.00022 -0.00048 -0.00106
Cu5 -0.00417 -0.00326 -0.00087
Cu6 -0.00531 0.00562 0.00147
Cu7 0.00523 0.00370 -0.00006
Cu8 -0.00224 0.05055 -0.04501
Rb1 0.00038 -0.00191 0.00187
Rb2 -0.00258 0.00239 0.00393
Rb3 0.00199 0.00018 -0.00058
Rb4 0.00035 0.00078 -0.00252

O4 moved by 0.00867 -0.01224 0.00000
B1 0.00068 0.00407 -0.00343
B2 0.00004 -0.00353 0.00455
B3 0.04572 -0.06970 0.03255
B4 -0.00069 0.00173 0.00078
O1 0.00651 -0.02556 0.06348
O2 0.00310 0.00424 0.00249
O3 -0.00348 -0.00295 -0.00423
O4 -0.06304 0.22528 -0.13426
O5 -0.00267 0.00233 0.00753
O6 -0.01519 -0.00198 -0.04191
O7 0.00853 0.00013 -0.00669
O8 0.00175 -0.00094 -0.00058
O9 0.00420 -0.00354 0.00535
O10 0.00140 -0.00031 0.00031
O11 -0.00399 0.00558 -0.00277
O12 -0.00287 -0.00731 0.00167
Cu1 -0.00570 0.00048 0.00277
Cu2 0.01351 -0.13011 0.07854
Cu3 0.00443 -0.00016 0.00058
Cu4 0.00189 0.00063 0.00009
Cu5 -0.00517 -0.00523 -0.00105
Cu6 -0.00676 0.01329 0.00236
Cu7 0.00541 0.00492 -0.00228
Cu8 0.00551 -0.00643 0.00142
Rb1 0.00250 -0.00099 0.00124
Rb2 0.00710 -0.00026 -0.00146
Rb3 -0.00182 -0.00446 -0.00390
Rb4 -0.00093 0.00081 -0.00314

O4 moved by -0.00867 0.01224 0.00000
B1 0.00118 -0.00102 -0.00204
B2 0.00183 0.00044 0.00088
B3 -0.04702 0.06612 -0.03478
B4 -0.00117 0.00129 0.00450
O1 0.00087 0.01375 -0.06624
O2 0.00392 0.00741 -0.00043
O3 -0.00418 -0.00142 -0.00235
O4 0.06039 -0.21886 0.12217
O5 -0.00034 -0.00230 -0.00424
O6 0.00731 0.00683 0.04869
O7 -0.00079 0.00423 -0.00001
O8 0.00110 0.00114 -0.00227
O9 0.00346 -0.00085 0.00130
O10 0.00143 0.00012 0.00259
O11 -0.00303 0.00616 0.00081
O12 -0.00418 -0.00436 0.00030
Cu1 -0.00020 -0.00050 -0.00288
Cu2 -0.01797 0.12381 -0.07250
Cu3 0.00146 0.00016 -0.00056
Cu4 0.00233 -0.00064 -0.00010
Cu5 -0.00549 -0.00516 -0.00048
Cu6 -0.00392 -0.00278 -0.00081
Cu7 0.00527 0.00541 0.00083
Cu8 0.00515 -0.00397 0.00009
Rb1 -0.00113 -0.00107 0.00301
Rb2 -0.00907 0.00242 0.00608
Rb3 0.00055 0.00239 -0.00033
Rb4 0.00226 0.00126 -0.00118

O4 moved by 0.00867 0.01224 0.00000
B1 0.00135 0.00070 -0.00320
B2 -0.00238 -0.00236 0.00509
B3 0.04257 0.06395 0.01716
B4 -0.00284 0.00160 0.00495
O1 -0.01922 -0.00350 -0.03895
O2 0.00490 0.00754 -0.00028
O3 -0.00393 -0.00173 -0.00294
O4 -0.02587 -0.19316 0.03589
O5 -0.00556 -0.00019 -0.00753
O6 -0.01525 0.00670 0.04971
O7 0.00510 0.00204 -0.00344
O8 0.00111 0.00068 -0.00129
O9 0.00302 -0.00169 0.00285
O10 0.00121 0.00026 0.00037
O11 -0.00480 0.00521 0.00070
O12 0.00012 -0.00333 0.00016
Cu1 -0.00258 -0.00094 -0.00329
Cu2 0.00380 0.10766 -0.06227
Cu3 0.00359 0.00035 -0.00087
Cu4 0.00230 -0.00012 0.00025
Cu5 -0.00539 -0.00562 -0.00075
Cu6 -0.00404 0.00199 0.00036
Cu7 0.00475 0.00496 0.00111
Cu8 0.00508 -0.00409 0.00002
Rb1 -0.00051 -0.00126 0.00303
Rb2 0.00436 0.00015 0.00016
Rb3 0.00784 0.01303 0.00509
Rb4 0.00126 0.00119 -0.00207

O4 moved by -0.00867 -0.01224 0.00000
B1 0.00052 0.00235 -0.00228
B2 0.00421 -0.00067 0.00035
B3 -0.04357 -0.06659 -0.01884
B4 0.00100 0.00142 0.00036
O1 0.02590 -0.00869 0.03716
O2 0.00210 0.00412 0.00233
O3 -0.00374 -0.00263 -0.00366
O4 0.01957 0.19565 -0.04767
O5 0.00280 0.00017 0.01080
O6 0.00793 -0.00191 -0.04316
O7 0.00259 0.00229 -0.00324
O8 0.00174 -0.00049 -0.00156
O9 0.00465 -0.00269 0.00382
O10 0.00163 -0.00045 0.00252
O11 -0.00225 0.00649 -0.00265
O12 -0.00710 -0.00835 0.00179
Cu1 -0.00329 0.00093 0.00320
Cu2 -0.00620 -0.11144 0.06636
Cu3 0.00226 -0.00033 0.00088
Cu4 0.00192 0.00012 -0.00025
Cu5 -0.00526 -0.00478 -0.00078
Cu6 -0.00663 0.00853 0.00119
Cu7 0.00591 0.00536 -0.00259
Cu8 0.00558 -0.00631 0.00149
Rb1 0.00189 -0.00080 0.00124
Rb2 -0.00576 0.00198 0.00419
Rb3 -0.00846 -0.01414 -0.00873
Rb4 0.00006 0.00087 -0.00225

O4 moved by 0.00000 0.00000 0.01500
B1 0.00242 -0.00003 -0.01194
B2 0.00274 -0.00373 0.00627
B3 0.03910 -0.01585 0.39102
B4 0.00108 -0.00111 -0.01212
O1 0.02682 -0.06300 0.07258
O2 0.00225 0.00400 0.00720
O3 -0.00408 -0.00033 0.00471
O4 -0.07264 0.10566 -0.64500
O5 0.00138 -0.00936 0.01002
O6 -0.00099 0.05846 0.08186
O7 0.00570 0.00132 -0.01054
O8 0.00058 0.00054 0.00692
O9 0.00463 -0.00262 0.00803
O10 -0.00048 -0.00014 -0.00050
O11 -0.00464 0.01008 0.00484
O12 -0.00393 -0.00514 -0.00356
Cu1 -0.00044 -0.00230 -0.01183
Cu2 0.00067 -0.09220 0.08810
Cu3 0.00128 -0.00069 0.00293
Cu4 0.00254 -0.00067 -0.00176
Cu5 -0.00517 -0.00550 -0.00172
Cu6 -0.00738 0.01756 0.00378
Cu7 0.00541 -0.00153 0.00500
Cu8 0.00514 -0.00390 0.00111
Rb1 0.00279 -0.00065 -0.00214
Rb2 -0.00679 0.00260 0.00866
Rb3 0.00415 0.00706 0.00438
Rb4 -0.00216 0.00147 -0.00630

O4 moved by 0.00000 0.00000 -0.01500
B1 -0.00057 0.00307 0.00661
B2 -0.00087 0.00070 -0.00096
B3 -0.04789 0.01493 -0.44553
B4 -0.00293 0.00420 0.01754
O1 -0.02060 0.05311 -0.07632
O2 0.00477 0.00767 -0.00523
O3 -0.00358 -0.00407 -0.01145
O4 0.07709 -0.10277 0.69228
O5 -0.00428 0.00909 -0.00713
O6 -0.00679 -0.05567 -0.07716
O7 0.00191 0.00313 0.00396
O8 0.00228 -0.00034 -0.00987
O9 0.00303 -0.00175 -0.00141
O10 0.00335 -0.00005 0.00346
O11 -0.00240 0.00166 -0.00682
O12 -0.00312 -0.00660 0.00560
Cu1 -0.00549 0.00230 0.01194
Cu2 -0.00413 0.08700 -0.08541
Cu3 0.00458 0.00068 -0.00295
Cu4 0.00167 0.00066 0.00176
Cu5 -0.00548 -0.00489 0.00021
Cu6 -0.00327 -0.00733 -0.00235
Cu7 0.00523 0.01203 -0.00657
Cu8 0.00552 -0.00652 0.00042
Rb1 -0.00146 -0.00141 0.00645
Rb2 0.00527 -0.00046 -0.00440
Rb3 -0.00537 -0.00895 -0.00869
Rb4 0.00354 0.00059 0.00203

Cu1 moved by 0.00867 -0.01224 0.00000
B1 0.00144 0.00116 -0.00568
B2 0.00088 -0.00156 0.00470
B3 0.00250 -0.00830 -0.01272
B4 0.00119 0.00131 -0.00615
O1 0.00296 -0.00318 -0.00072
O2 0.00385 0.00595 0.00178
O3 -0.00014 -0.02554 -0.02180
O4 -0.00229 0.00179 0.00197
O5 -0.00291 -0.00036 0.00180
O6 0.00402 -0.02223 -0.02174
O7 0.00409 0.00246 -0.00374
O8 0.00237 -0.00045 -0.00102
O9 0.00384 -0.00240 0.00456
O10 0.00262 -0.00007 -0.00009
O11 -0.00392 0.00605 0.00012
O12 -0.00395 -0.00718 0.00046
Cu1 -0.02632 0.06001 0.05766
Cu2 -0.00215 0.00070 0.00016
Cu3 0.00278 0.00014 -0.00060
Cu4 0.00241 -0.00093 0.00126
Cu5 -0.00540 -0.00545 -0.00102
Cu6 -0.00543 0.00417 0.00081
Cu7 0.00597 0.00873 -0.00176
Cu8 0.00634 -0.00535 0.00100
Rb1 -0.00069 -0.00288 0.00312
Rb2 -0.00038 0.00087 0.00167
Rb3 -0.00094 -0.00126 -0.00266
Rb4 0.00724 -0.00622 -0.00134

Cu1 moved by -0.00867 0.01224 0.00000
B1 0.00041 0.00192 0.00016
B2 0.00096 -0.00152 0.00076
B3 -0.00426 0.00481 0.00749
B4 -0.00318 0.00217 0.01152
O1 0.00404 -0.00845 -0.00132
O2 0.00317 0.00562 0.00025
O3 -0.00793 0.02157 0.01569
O4 -0.00053 -0.00183 -0.00470
O5 0.00011 0.00041 0.00096
O6 -0.01182 0.02665 0.02840
O7 0.00358 0.00193 -0.00290
O8 0.00048 0.00063 -0.00182
O9 0.00383 -0.00200 0.00210
O10 0.00022 -0.00014 0.00293
O11 -0.00311 0.00566 -0.00207
O12 -0.00306 -0.00451 0.00151
Cu1 0.02079 -0.06052 -0.05828
Cu2 -0.00208 -0.00070 -0.00016
Cu3 0.00313 -0.00014 0.00060
Cu4 0.00205 0.00093 -0.00124
Cu5 -0.00524 -0.00494 -0.00052
Cu6 -0.00524 0.00623 0.00071
Cu7 0.00468 0.00182 0.00013
Cu8 0.00434 -0.00519 0.00057
Rb1 0.00211 0.00088 0.00118
Rb2 -0.00098 0.00118 0.00262
Rb3 -0.00041 -0.00080 -0.00163
Rb4 -0.00602 0.00830 -0.00294

Cu1 moved by 0.00000 0.00000 0.01500
B1 0.00032 0.00066 -0.00466
B2 0.00156 -0.00236 0.00075
B3 -0.00277 0.02134 0.01764
B4 0.00084 0.02420 0.02260
O1 0.00465 -0.01442 -0.00014
O2 0.00237 -0.00270 0.00183
O3 0.01173 0.03254 0.18181
O4 -0.00178 -0.00379 -0.01333
O5 -0.00105 -0.00365 -0.01045
O6 -0.02141 0.04083 0.20566
O7 0.00327 0.00250 -0.00449
O8 0.00169 0.00098 0.00148
O9 0.00438 -0.00187 0.00212
O10 0.00117 0.00080 0.00440
O11 -0.00349 0.00720 -0.00112
O12 -0.00356 -0.00456 0.00091
Cu1 -0.00085 -0.07118 -0.42120
Cu2 -0.00211 -0.00310 0.00393
Cu3 0.00296 -0.00074 0.00252
Cu4 0.00211 -0.00230 -0.00217
Cu5 -0.00514 -0.00372 -0.00076
Cu6 -0.00552 0.00669 0.00078
Cu7 0.00462 -0.00792 0.00698
Cu8 0.00600 -0.01802 0.00822
Rb1 0.00180 -0.00013 -0.00215
Rb2 -0.00091 0.00144 0.00479
Rb3 -0.00044 -0.00062 0.00050
Rb4 -0.00045 0.00192 -0.00644

Cu2 moved by 0.00867 -0.01224 0.00000
B1 0.00233 -0.00057 -0.00145
B2 -0.00004 -0.00172 0.00295
B3 0.00423 -0.00267 0.02063
B4 -0.00001 0.00014 0.01903
O1 -0.00029 -0.00031 -0.00818
O2 0.00295 0.00999 -0.00491
O3 -0.00373 -0.00639 -0.01028
O4 0.02125 -0.11876 0.06981
O5 -0.00435 -0.11639 0.07546
O6 -0.00403 -0.00393 -0.00408
O7 0.00591 0.00284 -0.00397
O8 0.00105 0.00062 -0.00225
O9 0.00525 -0.00144 0.00480
O10 0.00177 0.00014 0.00117
O11 -0.00377 0.00546 -0.00087
O12 -0.00350 -0.00647 0.00124
Cu1 -0.00298 0.00070 0.00253
Cu2 -0.03359 0.25277 -0.16068
Cu3 0.00326 -0.00094 -0.00189
Cu4 0.00208 0.00012 0.00045
Cu5 -0.00553 -0.00620 -0.00047
Cu6 -0.00523 0.00319 0.00077
Cu7 0.00658 0.00708 0.00011
Cu8 0.00571 -0.00337 0.00252
Rb1 -0.00009 -0.00124 0.00308
Rb2 0.00885 -0.00841 0.00006
Rb3 -0.00545 -0.00512 -0.00428
Rb4 0.00137 0.00089 -0.00128

Cu2 moved by -0.00867 0.01224 0.00000
B1 -0.00048 0.00364 -0.00393
B2 0.00188 -0.00131 0.00244
B3 -0.00616 -0.00020 -0.02601
B4 -0.00185 0.00275 -0.01376
O1 0.00730 -0.01131 0.00605
O2 0.00402 0.00163 0.00704
O3 -0.00393 0.00209 0.00363
O4 -0.02401 0.12539 -0.07923
O5 -0.00056 0.11247 -0.06796
O6 -0.00361 0.00826 0.01072
O7 0.00173 0.00154 -0.00263
O8 0.00180 -0.00044 -0.00067
O9 0.00244 -0.00291 0.00187
O10 0.00109 -0.00033 0.00175
O11 -0.00325 0.00623 -0.00111
O12 -0.00352 -0.00522 0.00075
Cu1 -0.00292 -0.00070 -0.00253
Cu2 0.03134 -0.25567 0.16261
Cu3 0.00290 0.00091 0.00187
Cu4 0.00214 -0.00012 -0.00045
Cu5 -0.00512 -0.00418 -0.00105
Cu6 -0.00543 0.00719 0.00076
Cu7 0.00409 0.00330 -0.00168
Cu8 0.00492 -0.00700 -0.00091
Rb1 0.00144 -0.00081 0.00121
Rb2 -0.01039 0.01053 0.00424
Rb3 0.00414 0.00312 -0.00001
Rb4 -0.00002 0.00117 -0.00301

Cu2 moved by 0.00000 0.00000 0.01500
B1 0.00191 0.00175 -0.00057
B2 -0.00006 -0.00131 0.00484
B3 0.00363 -0.01321 0.02705
B4 -0.00558 -0.01071 0.03247
O1 0.00196 -0.00130 -0.00752
O2 0.00501 0.01031 -0.00535
O3 -0.00378 -0.00842 -0.00635
O4 0.00785 -0.08277 0.08382
O5 -0.01147 -0.08861 0.08970
O6 -0.00386 -0.00405 0.00003
O7 0.00349 0.00159 -0.00225
O8 0.00112 -0.00001 -0.00322
O9 0.00419 -0.00279 0.00438
O10 0.00173 -0.00018 -0.00030
O11 -0.00414 0.00702 0.00005
O12 -0.00288 -0.00465 0.00203
Cu1 -0.00296 -0.00019 0.00393
Cu2 -0.00122 0.19811 -0.21331
Cu3 0.00295 0.00153 -0.00217
Cu4 0.00211 0.00055 0.00116
Cu5 -0.00572 -0.00653 -0.00065
Cu6 -0.00492 0.00385 0.00089
Cu7 0.00551 0.00758 -0.00348
Cu8 0.00510 -0.00265 -0.00176
Rb1 0.00036 -0.00117 0.00405
Rb2 0.00260 -0.00130 -0.00146
Rb3 -0.00393 -0.00333 -0.00577
Rb4 0.00099 0.00088 -0.00024

Cu5 moved by 0.00867 -0.01224 0.00000
B1 0.00498 -0.02645 0.00481
B2 0.00119 -0.00008 0.00158
B3 -0.00086 -0.00180 -0.00331
B4 -0.00458 -0.02605 0.01127
O1 0.00342 -0.00533 -0.00042
O2 -0.00746 -0.12276 -0.04134
O3 -0.00307 0.00657 -0.00238
O4 -0.00106 0.00002 -0.00112
O5 0.00188 0.00480 -0.00752
O6 -0.00367 0.00239 0.00367
O7 0.00405 0.00091 -0.00214
O8 0.00146 -0.00020 -0.00701
O9 0.00410 -0.13366 -0.03921
O10 0.00131 -0.00111 0.00240
O11 -0.00526 0.01378 -0.00042
O12 -0.00381 -0.00663 0.00108
Cu1 -0.00359 -0.00065 -0.00110
Cu2 -0.00285 -0.00140 0.00086
Cu3 0.00129 0.00180 -0.01018
Cu4 0.00287 0.00154 0.00192
Cu5 0.00455 0.29426 0.08891
Cu6 -0.00529 0.00465 0.00077
Cu7 0.00536 0.00532 -0.00075
Cu8 0.00023 -0.00810 0.00148
Rb1 0.00408 -0.00270 -0.00133
Rb2 -0.00069 0.00197 0.00173
Rb3 0.00201 -0.00284 0.00052
Rb4 -0.00059 0.00179 -0.00275

Cu5 moved by -0.00867 0.01224 0.00000
B1 -0.00317 0.02909 -0.01036
B2 0.00067 -0.00297 0.00384
B3 -0.00099 -0.00125 -0.00209
B4 0.00286 0.02936 -0.00573
O1 0.00360 -0.00635 -0.00158
O2 0.01757 0.14108 0.04634
O3 -0.00456 -0.01082 -0.00426
O4 -0.00180 -0.00020 -0.00180
O5 -0.00472 -0.00459 0.01042
O6 -0.00399 0.00200 0.00295
O7 0.00361 0.00348 -0.00451
O8 0.00134 0.00031 0.00416
O9 0.00175 0.12132 0.04201
O10 0.00154 0.00092 0.00048
O11 -0.00176 -0.00217 -0.00154
O12 -0.00322 -0.00506 0.00091
Cu1 -0.00233 0.00065 0.00110
Cu2 -0.00135 0.00140 -0.00086
Cu3 0.00463 -0.00183 0.01018
Cu4 0.00135 -0.00156 -0.00186
Cu5 -0.01653 -0.30324 -0.08968
Cu6 -0.00536 0.00575 0.00076
Cu7 0.00529 0.00508 -0.00077
Cu8 0.01047 -0.00228 0.00006
Rb1 -0.00276 0.00069 0.00569
Rb2 -0.00067 0.00010 0.00257
Rb3 -0.00339 0.00083 -0.00487
Rb4 0.00193 0.00027 -0.00155

Cu5 moved by 0.00867 0.01224 0.00000
B1 0.00140 0.02821 -0.00993
B2 0.00062 -0.00328 0.00384
B3 -0.00102 -0.00118 -0.00224
B4 0.01147 0.03981 -0.00705
O1 0.00377 -0.00655 -0.00163
O2 0.04433 0.17480 0.05994
O3 -0.00644 -0.01354 -0.00562
O4 -0.00170 -0.00036 -0.00162
O5 -0.00484 -0.00651 0.01280
O6 -0.00402 0.00198 0.00297
O7 0.00326 0.00366 -0.00464
O8 0.00085 -0.00015 0.00405
O9 0.02177 0.14351 0.05030
O10 0.00147 0.00123 0.00025
O11 -0.00212 -0.00374 -0.00095
O12 -0.00327 -0.00484 0.00102
Cu1 -0.00250 0.00064 0.00132
Cu2 -0.00146 0.00162 -0.00132
Cu3 0.00626 -0.00158 0.01094
Cu4 0.00297 -0.00217 -0.00207
Cu5 -0.07386 -0.36096 -0.11301
Cu6 -0.00543 0.00585 0.00071
Cu7 0.00533 0.00505 -0.00083
Cu8 0.00150 -0.00320 0.00022
Rb1 -0.00279 -0.00050 0.00436
Rb2 0.00228 0.00118 -0.00097
Rb3 -0.00313 -0.00040 -0.00347
Rb4 0.00532 0.00142 0.00264

Cu5 moved by -0.00867 -0.01224 0.00000
B1 0.00056 -0.02559 0.00433
B2 0.00123 0.00022 0.00159
B3 -0.00084 -0.00187 -0.00315
B4 -0.01325 -0.03611 0.01260
O1 0.00325 -0.00514 -0.00038
O2 -0.03568 -0.14975 -0.05239
O3 -0.00125 0.00921 -0.00101
O4 -0.00115 0.00018 -0.00130
O5 0.00200 0.00672 -0.00989
O6 -0.00363 0.00240 0.00366
O7 0.00441 0.00074 -0.00204
O8 0.00198 0.00026 -0.00690
O9 -0.01357 -0.15795 -0.04842
O10 0.00138 -0.00142 0.00261
O11 -0.00486 0.01537 -0.00100
O12 -0.00375 -0.00685 0.00097
Cu1 -0.00341 -0.00064 -0.00132
Cu2 -0.00275 -0.00160 0.00132
Cu3 -0.00037 0.00154 -0.01101
Cu4 0.00123 0.00214 0.00218
Cu5 0.06079 0.34716 0.11063
Cu6 -0.00522 0.00455 0.00082
Cu7 0.00533 0.00535 -0.00070
Cu8 0.00918 -0.00720 0.00131
Rb1 0.00414 -0.00155 -0.00006
Rb2 -0.00360 0.00089 0.00522
Rb3 0.00177 -0.00167 -0.00082
Rb4 -0.00391 0.00063 -0.00685

Cu5 moved by 0.00000 0.00000 0.01500
B1 -0.00020 0.00715 -0.01661
B2 0.00111 -0.00208 0.00524
B3 -0.00079 -0.00151 -0.00149
B4 -0.00033 -0.00068 -0.00151
O1 0.00342 -0.00543 -0.00162
O2 0.01841 0.07825 0.05096
O3 -0.00468 -0.00451 -0.00322
O4 -0.00167 0.00010 -0.00243
O5 -0.00244 -0.00115 0.00447
O6 -0.00364 0.00209 0.00261
O7 0.00367 0.00240 -0.00406
O8 0.00115 -0.00194 0.00441
O9 0.00839 0.05333 0.04941
O10 0.00136 0.00077 0.00181
O11 -0.00234 0.00038 0.00006
O12 -0.00365 -0.00613 0.00024
Cu1 -0.00322 0.00012 0.00000
Cu2 -0.00187 -0.00019 0.00012
Cu3 0.00395 -0.00050 0.00756
Cu4 0.00282 0.00154 -0.00256
Cu5 -0.02496 -0.12817 -0.10497
Cu6 -0.00528 0.00517 0.00110
Cu7 0.00538 0.00525 -0.00062
Cu8 0.00546 -0.00443 0.00114
Rb1 -0.00106 0.00074 0.00389
Rb2 -0.00316 -0.00020 0.00513
Rb3 0.00015 -0.00238 0.00012
Rb4 0.00403 0.00202 0.00079

Cu5 moved by 0.00000 0.00000 -0.01500
B1 0.00206 -0.00381 0.01079
B2 0.00075 -0.00097 0.00021
B3 -0.00106 -0.00156 -0.00390
B4 -0.00158 0.00347 0.00730
O1 0.00360 -0.00623 -0.00038
O2 -0.01088 -0.06458 -0.04994
O3 -0.00294 0.00038 -0.00341
O4 -0.00119 -0.00027 -0.00050
O5 -0.00042 0.00131 -0.00166
O6 -0.00401 0.00230 0.00402
O7 0.00400 0.00197 -0.00265
O8 0.00167 0.00222 -0.00717
O9 -0.00086 -0.06011 -0.04273
O10 0.00148 -0.00095 0.00112
O11 -0.00462 0.01110 -0.00200
O12 -0.00337 -0.00556 0.00173
Cu1 -0.00270 -0.00012 -0.00002
Cu2 -0.00235 0.00018 -0.00012
Cu3 0.00195 0.00039 -0.00764
Cu4 0.00140 -0.00166 0.00269
Cu5 0.01388 0.11810 0.10425
Cu6 -0.00537 0.00524 0.00044
Cu7 0.00528 0.00516 -0.00091
Cu8 0.00517 -0.00597 0.00041
Rb1 0.00240 -0.00275 0.00041
Rb2 0.00188 0.00229 -0.00087
Rb3 -0.00154 0.00036 -0.00443
Rb4 -0.00260 0.00007 -0.00505

Rb1 moved by 0.00867 -0.01224 0.00000
B1 0.00517 0.00079 0.00530
B2 0.00397 -0.00578 0.00992
B3 -0.00324 0.00087 -0.00273
B4 0.00070 0.00539 0.00070
O1 0.00459 -0.00710 -0.00042
O2 0.01107 0.00397 -0.00480
O3 -0.00383 -0.00391 -0.00387
O4 -0.00098 -0.00104 -0.00052
O5 -0.00197 -0.00087 0.00273
O6 -0.00247 0.00209 0.00293
O7 0.00337 0.00483 -0.00554
O8 0.00929 -0.00113 0.00313
O9 0.00335 -0.00007 0.00081
O10 0.01248 -0.01241 0.01106
O11 -0.00391 0.00402 -0.00350
O12 -0.00466 -0.00640 -0.00172
Cu1 -0.00416 -0.00175 -0.00008
Cu2 -0.00209 0.00034 -0.00006
Cu3 0.00291 -0.00039 0.00048
Cu4 0.00820 -0.01189 -0.00377
Cu5 -0.00451 -0.00876 -0.00322
Cu6 -0.00285 0.00329 -0.00192
Cu7 0.00602 0.00665 -0.00033
Cu8 0.00461 -0.00461 0.00014
Rb1 -0.04553 0.03367 -0.00276
Rb2 -0.00008 0.00099 0.00217
Rb3 -0.00137 -0.00082 -0.00191
Rb4 0.00592 0.00002 -0.00221

Rb1 moved by -0.00867 0.01224 0.00000
B1 -0.00338 0.00220 -0.01079
B2 -0.00203 0.00268 -0.00437
B3 0.00138 -0.00388 -0.00271
B4 -0.00256 -0.00234 0.00474
O1 0.00243 -0.00456 -0.00158
O2 -0.00380 0.00773 0.00652
O3 -0.00380 -0.00045 -0.00277
O4 -0.00187 0.00084 -0.00237
O5 -0.00088 0.00106 0.00016
O6 -0.00517 0.00229 0.00371
O7 0.00428 -0.00044 -0.00113
O8 -0.00703 0.00143 -0.00635
O9 0.00433 -0.00430 0.00585
O10 -0.00881 0.01124 -0.00751
O11 -0.00312 0.00769 0.00152
O12 -0.00237 -0.00533 0.00366
Cu1 -0.00180 0.00170 0.00008
Cu2 -0.00214 -0.00034 0.00007
Cu3 0.00299 0.00039 -0.00047
Cu4 -0.00417 0.01192 0.00377
Cu5 -0.00611 -0.00166 0.00163
Cu6 -0.00783 0.00708 0.00351
Cu7 0.00461 0.00377 -0.00122
Cu8 0.00604 -0.00579 0.00140
Rb1 0.04657 -0.03482 0.00701
Rb2 -0.00127 0.00107 0.00213
Rb3 0.00001 -0.00124 -0.00238
Rb4 -0.00450 0.00205 -0.00208

Rb1 moved by 0.00867 0.01224 0.00000
B1 0.00175 -0.00062 -0.00105
B2 -0.00098 -0.00176 0.00155
B3 0.00076 0.00373 -0.00683
B4 0.00232 0.00281 -0.00204
O1 0.00873 -0.00313 -0.00581
O2 0.00614 0.00600 -0.00125
O3 -0.00600 -0.00483 -0.00245
O4 -0.00125 -0.00131 0.00008
O5 -0.00187 -0.00048 0.00346
O6 -0.00576 -0.00172 0.00332
O7 0.00403 0.00268 -0.00330
O8 0.00639 -0.00072 0.00079
O9 0.00388 -0.00136 0.00276
O10 -0.00222 0.00511 -0.00232
O11 -0.00384 0.00613 -0.00231
O12 -0.00319 -0.00474 0.00107
Cu1 0.00356 0.00743 0.00138
Cu2 -0.00220 0.00069 -0.00030
Cu3 0.00302 -0.00001 -0.00020
Cu4 0.00078 0.00166 0.00000
Cu5 -0.00618 -0.00653 -0.00033
Cu6 -0.00446 0.00294 -0.00037
Cu7 0.00758 0.00583 0.00175
Cu8 0.00627 -0.00215 0.00233
Rb1 -0.02085 -0.01790 0.01241
Rb2 -0.00024 0.00096 0.00193
Rb3 -0.00119 -0.00137 -0.00259
Rb4 0.00500 0.00267 -0.00167

Rb1 moved by -0.00867 -0.01224 0.00000
B1 0.00014 0.00368 -0.00433
B2 0.00283 -0.00128 0.00381
B3 -0.00266 -0.00675 0.00152
B4 -0.00416 0.00020 0.00740
O1 -0.00199 -0.00865 0.00414
O2 0.00089 0.00568 0.00323
O3 -0.00167 0.00046 -0.00421
O4 -0.00160 0.00110 -0.00300
O5 -0.00098 0.00069 -0.00055
O6 -0.00194 0.00613 0.00330
O7 0.00363 0.00169 -0.00333
O8 -0.00358 0.00100 -0.00369
O9 0.00378 -0.00301 0.00387
O10 0.00515 -0.00528 0.00524
O11 -0.00320 0.00554 0.00032
O12 -0.00382 -0.00691 0.00094
Cu1 -0.00927 -0.00740 -0.00138
Cu2 -0.00202 -0.00069 0.00030
Cu3 0.00288 0.00001 0.00020
Cu4 0.00351 -0.00172 0.00000
Cu5 -0.00448 -0.00386 -0.00119
Cu6 -0.00618 0.00747 0.00188
Cu7 0.00312 0.00453 -0.00320
Cu8 0.00433 -0.00828 -0.00089
Rb1 0.02225 0.01586 -0.00843
Rb2 -0.00111 0.00110 0.00236
Rb3 -0.00016 -0.00069 -0.00169
Rb4 -0.00369 -0.00059 -0.00263

Rb1 moved by 0.00000 0.00000 0.01500
B1 0.00738 -0.00186 -0.00097
B2 0.00360 -0.00626 0.00482
B3 -0.00319 -0.00693 0.00399
B4 -0.00628 -0.00145 0.00960
O1 -0.00078 -0.00833 0.00434
O2 -0.00403 0.00695 0.00876
O3 -0.00181 0.00018 -0.00303
O4 -0.00141 0.00100 -0.00574
O5 -0.00066 0.00075 -0.00273
O6 -0.00435 0.00411 0.00374
O7 0.00424 0.00288 -0.00512
O8 0.00637 -0.00095 0.00506
O9 0.00298 -0.00143 0.00172
O10 0.00590 -0.00549 0.00800
O11 -0.00639 0.00570 -0.00377
O12 -0.00558 -0.00484 -0.00150
Cu1 -0.00281 -0.00109 -0.00430
Cu2 -0.00205 -0.00110 0.00191
Cu3 0.00292 -0.00061 0.00264
Cu4 0.00208 -0.00260 -0.00362
Cu5 -0.00643 -0.00172 0.00096
Cu6 -0.00897 0.00850 0.00371
Cu7 0.00842 0.00687 0.00226
Cu8 0.00649 -0.00278 0.00302
Rb1 0.00543 0.00856 -0.03476
Rb2 -0.00051 0.00118 0.00452
Rb3 -0.00086 -0.00061 0.00205
Rb4 0.00032 0.00137 -0.00558

Rb1 moved by 0.00000 0.00000 -0.01500
B1 -0.00566 0.00495 -0.00441
B2 -0.00168 0.00314 0.00056
B3 0.00125 0.00382 -0.00940
B4 0.00454 0.00452 -0.00420
O1 0.00746 -0.00353 -0.00604
O2 0.01154 0.00466 -0.00713
O3 -0.00587 -0.00458 -0.00364
O4 -0.00143 -0.00117 0.00284
O5 -0.00220 -0.00057 0.00561
O6 -0.00331 0.00029 0.00293
O7 0.00342 0.00149 -0.00151
O8 -0.00364 0.00118 -0.00801
O9 0.00470 -0.00295 0.00490
O10 -0.00294 0.00517 -0.00508
O11 -0.00059 0.00600 0.00178
O12 -0.00149 -0.00684 0.00349
Cu1 -0.00311 0.00108 0.00430
Cu2 -0.00218 0.00110 -0.00190
Cu3 0.00299 0.00061 -0.00265
Cu4 0.00217 0.00258 0.00361
Cu5 -0.00418 -0.00873 -0.00253
Cu6 -0.00179 0.00194 -0.00212
Cu7 0.00233 0.00358 -0.00374
Cu8 0.00412 -0.00770 -0.00153
Rb1 -0.00416 -0.01019 0.03916
Rb2 -0.00085 0.00088 -0.00022
Rb3 -0.00049 -0.00145 -0.00635
Rb4 0.00104 0.00069 0.00128
```

### The modes' shifts

Each relaxed mode's eigenvector was applied to the two cells' dynamical matrices, which gives its frequency in each to first order and keeps the modes paired. The bulk modulus from the two cells is 0.6288/0.02400 = 26.2 GPa. For the highest mode the slope is (1375.06 − 1372.15)/0.6288 = 4.63 cm⁻¹ per GPa, and its Grüneisen parameter, the modulus times the slope over the frequency, is 26.2 × 4.63/1373.8 = 0.09. An error bar is half the difference between the slopes from squeezing and from stretching, so it holds both the noise and the curvature.

| cm⁻¹ | Symmetry | Squeezed | Stretched | Slope (cm⁻¹ per GPa) | Grüneisen parameter | Kinetic energy and motion |
| --- | --- | --- | --- | --- | --- | --- |
| 25.95 | A | 26.94 | 28.26 | -2.10 ± 5.18 | -2.12 | Rb 48%, Cu 40% |
| 35.87 | A | 35.44 | 37.12 | -2.66 ± 1.25 | -1.94 | Rb 39%, Cu 39%, O 21% |
| 43.12 | B3 | 42.30 | 45.19 | -4.59 ± 1.86 | -2.79 | Rb 67%, O 20% |
| 44.14 | B1 | 43.27 | 45.35 | -3.31 ± 0.47 | -1.96 | Rb 79% |
| 50.97 | B2 | 51.14 | 51.16 | -0.03 ± 0.57 | -0.02 | Cu 57%, Rb 24%, O 19% |
| 55.35 | B2 | 57.10 | 55.66 | 2.28 ± 3.35 | 1.08 | Cu 55%, O 25%, Rb 18% |
| 58.32 | B1 | 58.41 | 59.04 | -1.00 ± 1.28 | -0.45 | Cu 54%, O 40% |
| 59.23 | A | 59.44 | 59.48 | -0.08 ± 0.75 | -0.03 | Rb 43%, Cu 36%, O 18% |
| 60.74 | B3 | 62.25 | 59.51 | 4.37 ± 0.55 | 1.88 | Rb 88% |
| 62.65 | B2 | 62.41 | 63.16 | -1.20 ± 0.40 | -0.50 | Rb 68%, Cu 18% |
| 65.38 | A | 67.36 | 63.79 | 5.67 ± 0.76 | 2.27 | Rb 42%, Cu 39%, O 16% |
| 73.43 | B1 | 73.09 | 73.91 | -1.31 ± 0.22 | -0.47 | Rb 42%, Cu 38%, O 18% |
| 79.25 | B2 | 80.46 | 78.91 | 2.47 ± 1.46 | 0.82 | Cu 68%, Rb 18% |
| 85.42 | A | 89.03 | 82.66 | 10.13 ± 1.62 | 3.11 | Cu 54%, Rb 32% |
| 89.18 | B3 | 93.83 | 85.58 | 13.12 ± 2.03 | 3.86 | Cu 47%, Rb 31%, O 22% |
| 103.50 | B1 | 105.30 | 101.62 | 5.86 ± 0.03 | 1.48 | Rb 69%, Cu 24% |
| 109.89 | B3 | 109.86 | 109.79 | 0.11 ± 0.22 | 0.03 | Cu 78%, Rb 19% |
| 111.61 | B2 | 112.58 | 110.55 | 3.23 ± 0.06 | 0.76 | Cu 52%, Rb 45% |
| 111.75 | A | 113.93 | 110.05 | 6.17 ± 0.91 | 1.45 | Cu 74%, Rb 25% |
| 117.02 | B1 | 117.05 | 117.89 | -1.34 ± 1.41 | -0.30 | Cu 57%, O 36% |
| 120.03 | B3 | 119.74 | 120.14 | -0.63 ± 0.31 | -0.14 | Cu 96% |
| 120.79 | B2 | 121.35 | 120.60 | 1.18 ± 0.62 | 0.26 | Cu 38%, O 37%, Rb 22% |
| 121.31 | A | 122.13 | 120.41 | 2.74 ± 0.07 | 0.59 | Cu 76%, Rb 21% |
| 127.66 | B3 | 132.71 | 123.10 | 15.28 ± 1.18 | 3.14 | Cu 63%, Rb 35% |
| 128.32 | B1 | 128.55 | 127.95 | 0.95 ± 0.22 | 0.19 | Cu 78%, Rb 19% |
| 129.20 | A | 133.45 | 125.31 | 12.94 ± 0.90 | 2.62 | Cu 66%, Rb 32% |
| 130.12 | B2 | 131.69 | 128.60 | 4.91 ± 0.22 | 0.99 | Cu 50%, Rb 39% |
| 130.50 | B1 | 132.03 | 129.59 | 3.88 ± 1.09 | 0.78 | Cu 62%, O 29% |
| 141.79 | B2 | 142.16 | 141.81 | 0.56 ± 0.65 | 0.10 | O 49%, Cu 41% |
| 150.08 | B2 | 150.94 | 149.13 | 2.87 ± 0.05 | 0.50 | Cu 70%, Rb 18% |
| 150.97 | B1 | 152.29 | 149.41 | 4.58 ± 0.26 | 0.80 | Cu 51%, Rb 30%, O 16% |
| 168.37 | B3 | 169.60 | 168.15 | 2.31 ± 1.70 | 0.36 | O 64%, Cu 21%; turns BO₃ groups |
| 169.68 | A | 171.16 | 168.61 | 4.06 ± 0.77 | 0.63 | O 69%; shifts BO₃ groups |
| 170.87 | B1 | 170.48 | 171.22 | -1.17 ± 0.09 | -0.18 | Cu 71%, O 21% |
| 186.43 | B2 | 189.18 | 183.55 | 8.94 ± 0.05 | 1.26 | O 76% |
| 188.97 | B1 | 190.46 | 187.10 | 5.34 ± 0.47 | 0.74 | O 72%; shifts BO₃ groups |
| 191.36 | B2 | 192.03 | 190.63 | 2.23 ± 0.03 | 0.31 | Cu 57%, O 32% |
| 205.89 | B3 | 205.48 | 205.72 | -0.38 ± 0.94 | -0.05 | O 61%, Cu 25% |
| 215.29 | B1 | 215.87 | 214.31 | 2.48 ± 0.59 | 0.30 | O 84%; turns BO₃ groups |
| 224.35 | A | 224.55 | 224.81 | -0.41 ± 1.04 | -0.05 | O 84%; turns BO₃ groups |
| 227.34 | B2 | 227.63 | 227.27 | 0.56 ± 0.38 | 0.06 | O 85%; turns BO₃ groups |
| 237.75 | A | 238.68 | 236.76 | 3.05 ± 0.04 | 0.34 | O 79%; turns BO₃ groups |
| 238.64 | B3 | 239.57 | 237.61 | 3.13 ± 0.09 | 0.34 | O 74%, Cu 16% |
| 265.75 | B3 | 265.52 | 265.82 | -0.47 ± 0.29 | -0.05 | Cu 61%, O 38% |
| 282.48 | B1 | 281.61 | 283.01 | -2.22 ± 0.58 | -0.21 | Cu 80%, O 18% |
| 309.97 | A | 311.95 | 307.86 | 6.51 ± 0.05 | 0.55 | O 79%, B 18%; shifts BO₃ groups |
| 334.72 | B3 | 335.36 | 333.92 | 2.30 ± 0.21 | 0.18 | O 73%, B 19%; shifts BO₃ groups |
| 373.30 | B3 | 374.33 | 372.06 | 3.61 ± 0.25 | 0.25 | O 80% |
| 389.36 | A | 390.34 | 388.17 | 3.45 ± 0.23 | 0.23 | O 89% |
| 394.43 | B1 | 395.56 | 393.16 | 3.82 ± 0.14 | 0.25 | O 60%, Cu 29% |
| 397.62 | B2 | 398.86 | 396.24 | 4.17 ± 0.13 | 0.27 | O 54%, Cu 35% |
| 461.50 | B1 | 461.47 | 461.14 | 0.53 ± 0.62 | 0.03 | O 51%, Cu 34%, B 15% |
| 469.18 | B2 | 470.04 | 468.13 | 3.03 ± 0.22 | 0.17 | O 59%, Cu 34% |
| 486.51 | B3 | 484.95 | 487.23 | -3.62 ± 1.43 | -0.19 | O 87%; stretches Cu–O |
| 503.16 | B1 | 502.42 | 503.39 | -1.54 ± 0.87 | -0.08 | O 85%; turns BO₃ groups, stretching Cu–O |
| 585.60 | A | 584.29 | 585.95 | -2.65 ± 1.59 | -0.12 | O 57%, Cu 35%; stretches Cu–O |
| 591.35 | B2 | 589.97 | 591.85 | -2.99 ± 1.48 | -0.13 | O 57%, Cu 34%; stretches Cu–O |
| 653.05 | B3 | 652.92 | 653.43 | -0.81 ± 0.36 | -0.03 | B 59%, O 41%; bends BO₃ groups |
| 659.58 | B1 | 659.36 | 660.21 | -1.36 ± 0.62 | -0.05 | B 78%, O 21%; bends BO₃ groups |
| 669.85 | A | 670.18 | 669.61 | 0.91 ± 0.15 | 0.04 | O 66%, B 33%; bends BO₃ groups |
| 679.55 | B3 | 680.43 | 678.79 | 2.61 ± 0.24 | 0.10 | O 69%, B 31%; bends BO₃ groups |
| 683.78 | B2 | 684.09 | 683.86 | 0.37 ± 0.66 | 0.01 | B 71%, O 28%; bends BO₃ groups |
| 687.78 | A | 688.77 | 686.89 | 3.00 ± 0.24 | 0.11 | O 61%, B 39%; bends BO₃ groups |
| 711.75 | A | 711.69 | 711.54 | 0.24 ± 0.43 | 0.01 | O 75%, B 25%; bends BO₃ groups |
| 715.82 | B1 | 716.91 | 714.66 | 3.57 ± 0.03 | 0.13 | O 76%; bends BO₃ groups |
| 718.57 | B2 | 719.34 | 717.57 | 2.82 ± 0.30 | 0.10 | O 79%; bends BO₃ groups |
| 732.73 | B2 | 733.02 | 732.12 | 1.44 ± 0.46 | 0.05 | O 80%; bends BO₃ groups |
| 741.90 | B3 | 741.73 | 741.40 | 0.52 ± 1.06 | 0.02 | O 85%; bends BO₃ groups |
| 754.30 | B1 | 754.03 | 753.89 | 0.22 ± 1.07 | 0.01 | O 82%; bends BO₃ groups |
| 977.38 | A | 978.24 | 975.69 | 4.05 ± 1.22 | 0.11 | O 98%; stretches B–O symmetrically |
| 982.48 | B3 | 983.10 | 980.96 | 3.41 ± 1.36 | 0.09 | O 97%; stretches B–O symmetrically |
| 985.65 | B2 | 986.66 | 983.81 | 4.53 ± 1.21 | 0.12 | O 96%; stretches B–O symmetrically |
| 991.54 | B1 | 992.29 | 989.87 | 3.86 ± 1.37 | 0.10 | O 95%; stretches B–O symmetrically |
| 1187.25 | B2 | 1189.79 | 1183.38 | 10.20 ± 1.86 | 0.23 | B 68%, O 32%; stretches B–O out of phase |
| 1203.27 | B1 | 1204.20 | 1200.82 | 5.38 ± 2.26 | 0.12 | B 68%, O 32%; stretches B–O out of phase |
| 1204.87 | A | 1206.94 | 1201.43 | 8.76 ± 1.96 | 0.19 | B 69%, O 31%; stretches B–O out of phase |
| 1232.55 | B3 | 1232.87 | 1230.62 | 3.58 ± 2.47 | 0.08 | B 68%, O 32%; stretches B–O out of phase |
| 1323.06 | B1 | 1324.22 | 1321.43 | 4.44 ± 0.63 | 0.09 | B 72%, O 28%; stretches B–O out of phase |
| 1336.39 | B2 | 1338.24 | 1334.21 | 6.40 ± 0.38 | 0.13 | B 72%, O 28%; stretches B–O out of phase |
| 1340.91 | A | 1342.57 | 1338.88 | 5.87 ± 0.44 | 0.11 | B 72%, O 28%; stretches B–O out of phase |
| 1373.83 | B3 | 1375.06 | 1372.15 | 4.63 ± 0.58 | 0.09 | B 71%, O 29%; stretches B–O out of phase |

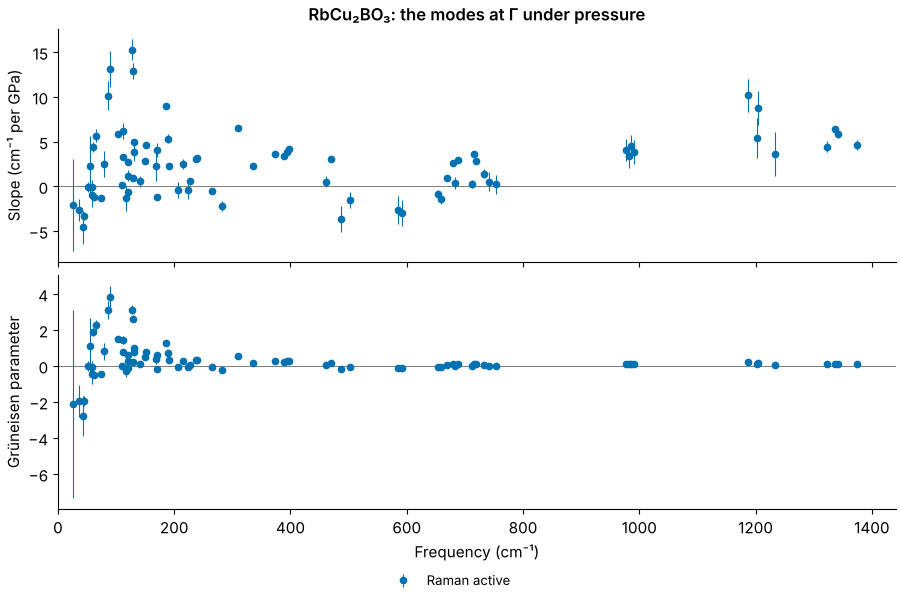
The slope with pressure (top) and the Grüneisen parameter (bottom) of each mode at Γ of polymorph S3 of RbCu2BO3. An error bar is half the difference between the slopes from squeezing and from stretching.

The error bars are numerical, and rounded up. They leave out the functional's own error, which is usually the larger, and all effects of temperature.


```
Our DFT code, r²SCAN+rVV10, the forces in the squeezed cell: 28 atoms (C222_1 at rest), 5×5×3 k-points, 500 eV, 7 s (median of 43 runs) on one NVIDIA H100 GPU
Our DFT code, r²SCAN+rVV10, the forces in the stretched cell: 28 atoms (C222_1 at rest), 5×5×3 k-points, 500 eV, 7 s (median of 43 runs) on one NVIDIA H100 GPU
```

## Optical properties of RbCu2BO3 in polymorph S3

It is one ordered structure, in space group C2221.

#### Set-up

The cell has 28 atoms, and these vectors in Å, which fix the axes x, y and z and all fractional coordinates: a₁ = (3.9854, -5.6622, 0.0000); a₂ = (3.9854, 5.6622, 0.0000); a₃ = (0.0000, 0.0000, 9.9431). The ground state is that of r²SCAN+rVV10 in VASP, at 600 eV on a 3×3×2 mesh, with 208 valence electrons.

```
       N       E                     dE             d eps       ncg     rms          rms(c)
DAV:   1    -0.289047204680E+03   -0.28905E+03   -0.39267E+00  2552   0.172E+01    0.685E+00
DAV:   2    -0.288986416714E+03    0.60788E-01   -0.27273E+00  2632   0.213E+01    0.474E+00
DAV:   3    -0.288902202321E+03    0.84214E-01   -0.68492E-01  2864   0.996E+00    0.334E+00
DAV:   4    -0.288919128205E+03   -0.16926E-01   -0.22122E-01  3528   0.313E+00    0.829E+00
DAV:   5    -0.288922757979E+03   -0.36298E-02   -0.51634E-02  3680   0.192E+00    0.120E+01
DAV:   6    -0.288921096006E+03    0.16620E-02   -0.31962E-02  3176   0.197E+00    0.913E+00
DAV:   7    -0.288921736707E+03   -0.64070E-03   -0.12363E-02  3280   0.650E-01    0.695E+00
DAV:   8    -0.288921511687E+03    0.22502E-03   -0.25502E-03  3784   0.513E-01    0.518E+00
DAV:   9    -0.288921510902E+03    0.78468E-06   -0.77124E-04  3080   0.223E-01    0.443E+00
DAV:  10    -0.288921536101E+03   -0.25199E-04   -0.33616E-04  2832   0.133E-01    0.320E+00
DAV:  11    -0.288921445257E+03    0.90844E-04   -0.23520E-04  2832   0.197E-01    0.151E+00
DAV:  12    -0.288921409170E+03    0.36087E-04   -0.25207E-04  3424   0.784E-02    0.506E-01
DAV:  13    -0.288921402753E+03    0.64169E-05   -0.55401E-05  2032   0.603E-02
   1 F= -.28892140E+03 E0= -.28892140E+03  d E =-.815449E-20
```

Its density was then held while many empty bands were found on other meshes. ε₂ is the sum of the squared dipoles of all the vertical transitions at each energy, integrated by tetrahedra, and ε₁ follows from it by the Kramers–Kronig relation. This treats electrons and holes as independent, so it has no excitons, no local fields and no transitions that need a phonon. These are the optical run's main settings.

```
ENCUT = 600
NBANDS = 241
ISMEAR = -5
SIGMA = 0.03
METAGGA = R2SCAN
LUSE_VDW = True
BPARAM = 11.95
CPARAM = 0.0093
ICHARG = 11
LOPTICS = True
OMEGAMAX = 120
NEDOS = 12001
CSHIFT = 1e-06
```

#### Convergence

On the 4×4×2 mesh VASP's real part begins with the static tensor:

```
  frequency dependent      REAL DIELECTRIC FUNCTION (independent particle, no local field effects) density-density
     E(ev)        X           Y           Z          XY          YZ          ZX
    0.000000    3.547715    3.452763    3.928742    0.000000    0.000000    0.000000
```

On the 5×5×3 mesh VASP's real part begins with the static tensor:

```
  frequency dependent      REAL DIELECTRIC FUNCTION (independent particle, no local field effects) density-density
     E(ev)        X           Y           Z          XY          YZ          ZX
    0.000000    3.565987    3.469055    3.934780    0.000000    0.000000    0.000000
```

| Mesh | Distinct points | Bands | Complete to (eV) | Least direct gap (eV) | ε₁(0) along x | Along y | Along z | Mean |
| --- | --- | --- | --- | --- | --- | --- | --- | --- |
| 4×4×2 | 14 | 244 | 23.56 | 1.846 | 3.548 | 3.453 | 3.929 | 3.643 |
| 5×5×3 | 18 | 248 | 24.06 | 1.846 | 3.566 | 3.469 | 3.935 | 3.657 |

A run is complete up to its top band's lowest level, measured from the valence top. VASP rounds the number of bands up to suit its processors, so two meshes can have unlike numbers. The finer mesh is the one used from here on. As a check, the static limit was also summed directly from the dipoles at the mesh's points, as ε = 1 + (8π e²/V) Σ w r²/ΔE, where r² is the squared dipole as a mean over x, y and z, with e² = 14.400 eV Å, V = 448.76 Å³ and w each point's weight with its spins. That gives 3.642, against 3.657 from VASP. Up to 21 eV, where both runs are complete, this sum is 3.493 on the coarser mesh and 3.488 on the finer. The table shows how this sum and the oscillator strengths build up with the transitions' energy.

| Up to (eV) | ε₁(0) so far | Electrons' worth of strength |
| --- | --- | --- |
| 2 | 1.000 | 0.00 |
| 3 | 1.035 | 0.09 |
| 4 | 1.491 | 1.95 |
| 5 | 1.914 | 4.71 |
| 6 | 2.215 | 7.64 |
| 7 | 2.434 | 10.62 |
| 8 | 2.579 | 13.27 |
| 9 | 2.703 | 16.18 |
| 10 | 2.804 | 19.15 |
| 12 | 2.982 | 26.09 |
| 14 | 3.122 | 33.80 |
| 16 | 3.241 | 42.48 |
| 18 | 3.336 | 51.43 |
| 20 | 3.438 | 63.52 |
| 22 | 3.529 | 76.51 |
| 24 | 3.581 | 85.37 |
| 26 | 3.611 | 91.29 |
| 28 | 3.626 | 94.90 |
| 30 | 3.633 | 96.88 |
| all | 3.642 | 100.16 |

A complete set of bands would give about the cell's 208 electrons, so 108 are missing, all in transitions above 24.06 eV. One electron's strength at the energy ΔE adds (4π e² ħ²/mV)/ΔE² = 3.07 eV²/ΔE² to the static permittivity. So the permittivity here is too low, by at most 108 × 3.07/24.06² = 0.57, and by less as far as those transitions lie higher.

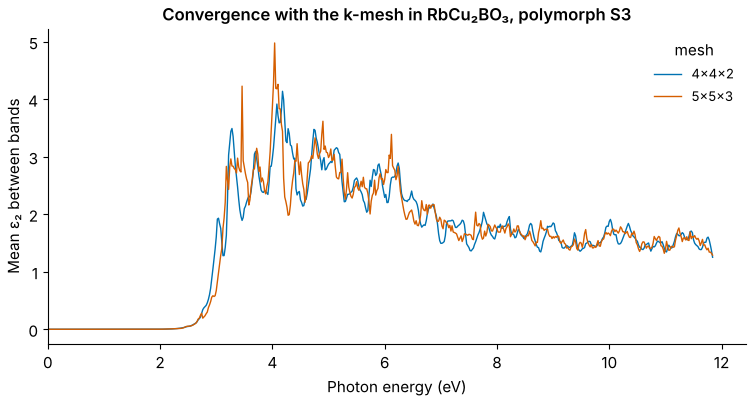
The mean ε₂ of transitions between bands on each k-mesh, as calculated, with no shift and no further smoothing.

#### The gap

The band edges were sought on the finer mesh and in a further run at the held density, at Γ and at the band edges' own points. These are VASP's levels in eV round the gap, where the edges and the least direct gap lie.

```
 k-point     1 :       0.0000    0.0000    0.0000
  band No.  band energies     occupation
    103       1.5137      2.00000
    104       2.1995      2.00000
    105       4.0450      0.00000
    106       4.8165      0.00000
```

So r²SCAN+rVV10 has the valence top at Γ and the conduction bottom at Γ, and its gap is 4.0450 − 2.1995 = 1.845 eV. The least direct gap is 1.845 eV, at Γ.

A semilocal functional tends to make gaps too narrow, so the levels were calculated again in the hybrid HSE06. A gap needs fewer k-points than a spectrum does. It was run at 500 eV on a 3×3×2 mesh, with the band edges' own points added at no weight where the mesh lacks them. r²SCAN was run first with the same settings and no rVV10, to give the starting orbitals and a gap to compare with.

```
 k-point     1 :       0.0000    0.0000    0.0000
  band No.  band energies     occupation
    103       1.5473      2.00000
    104       2.2325      2.00000
    105       4.1330      0.00000
    106       4.8761      0.00000
```

Its gap is 4.1330 − 2.2325 = 1.901 eV, and its least direct gap among these few points 1.901 eV. The hybrid then took these settings and cycles.

```
ENCUT = 500
NBANDS = 118
GGA = PE
LHFCALC = True
HFSCREEN = 0.20787
PRECFOCK = Fast
```

```
       N       E                     dE             d eps       ncg     rms          rms(c)
DAV:   1    -0.198542668390E+03   -0.19854E+03   -0.34687E+00  2804   0.171E+01    0.721E+00
DAV:   2    -0.198563120640E+03   -0.20452E-01   -0.16794E+00  2270   0.135E+01    0.916E+00
DAV:   3    -0.198569565363E+03   -0.64447E-02   -0.24093E-01  3128   0.276E+00    0.665E+00
DAV:   4    -0.198565910388E+03    0.36550E-02   -0.29773E-02  2424   0.115E+00    0.536E+00
DAV:   5    -0.198561105005E+03    0.48054E-02   -0.10895E-02  2546   0.773E-01    0.364E+00
DAV:   6    -0.198558966924E+03    0.21381E-02   -0.33509E-03  1924   0.350E-01    0.255E+00
DAV:   7    -0.198557753814E+03    0.12131E-02   -0.85869E-04  1196   0.180E-01    0.186E+00
DAV:   8    -0.198557075506E+03    0.67831E-03   -0.64949E-04  1110   0.156E-01    0.136E+00
DAV:   9    -0.198556728027E+03    0.34748E-03   -0.60462E-04  1082   0.151E-01    0.987E-01
DAV:  10    -0.198556563073E+03    0.16495E-03   -0.51185E-04  1050   0.137E-01
   1 F= -.19855656E+03 E0= -.19855656E+03  d E =-.256011E-28
```

These are its levels at every point that was run.

```
 k-point     1 :       0.0000    0.0000    0.0000
  band No.  band energies     occupation
    103       0.6408      2.00000
    104       1.5227      2.00000
    105       4.5543      0.00000
    106       5.3494      0.00000
 k-point     2 :       0.3333    0.0000    0.0000
  band No.  band energies     occupation
    103       0.8264      2.00000
    104       1.3611      2.00000
    105       4.8540      0.00000
    106       5.2378      0.00000
 k-point     3 :       0.3333    0.3333    0.0000
  band No.  band energies     occupation
    103       0.8890      2.00000
    104       1.2434      2.00000
    105       4.7452      0.00000
    106       5.2335      0.00000
 k-point     4 :      -0.3333    0.3333    0.0000
  band No.  band energies     occupation
    103       0.9638      2.00000
    104       1.2222      2.00000
    105       4.7616      0.00000
    106       5.2177      0.00000
 k-point     5 :       0.0000    0.0000    0.5000
  band No.  band energies     occupation
    103       1.1687      2.00000
    104       1.1687      2.00000
    105       4.9107      0.00000
    106       4.9107      0.00000
 k-point     6 :       0.3333    0.0000    0.5000
  band No.  band energies     occupation
    103       1.0409      2.00000
    104       1.0409      2.00000
    105       5.1206      0.00000
    106       5.1206      0.00000
 k-point     7 :       0.3333    0.3333    0.5000
  band No.  band energies     occupation
    103       0.9470      2.00000
    104       0.9470      2.00000
    105       5.0921      0.00000
    106       5.0921      0.00000
 k-point     8 :      -0.3333    0.3333    0.5000
  band No.  band energies     occupation
    103       0.9564      2.00000
    104       0.9564      2.00000
    105       5.1002      0.00000
    106       5.1002      0.00000
```

The valence top lies at Γ and the conduction bottom at Γ, so the gap is 4.5543 − 1.5227 = 3.032 eV. Among these points the least direct gap is 3.032 eV, at Γ. At the same settings the hybrid thus changes the gap by +1.131 eV. Those settings, with no rVV10, a lower cutoff and fewer points, take the gap from r²SCAN+rVV10's 1.845 to 1.901 eV, which no error bar here covers. Against the gap of the spectrum's own bands, HSE06's lies 3.0316 − 1.8455 = 1.1861 eV higher. Moving all their empty levels up by that puts their least direct gap at 1.845 + 1.186 = 3.03 eV.

For an error bar both were run again on a 2×2×1 mesh. First r²SCAN, then HSE06:

```
 k-point     1 :       0.0000    0.0000    0.0000
  band No.  band energies     occupation
    103       1.5585      2.00000
    104       2.2479      2.00000
    105       4.1420      0.00000
    106       4.8817      0.00000
```

```
 k-point     1 :       0.0000    0.0000    0.0000
  band No.  band energies     occupation
    103       0.6410      2.00000
    104       1.5217      2.00000
    105       4.5604      0.00000
    106       5.3511      0.00000
```

Here the gaps are 4.1420 − 2.2479 = 1.894 eV and 4.5604 − 1.5217 = 3.039 eV, so the hybrid's change is +1.145 eV. HSE06's gaps on the two meshes differ by |3.0316 − 3.0387| = 0.0071 eV.

Spin–orbit coupling was left out, since no p, d or f shell of arsenic or a heavier element makes up 5% of either band edge.

#### Which transitions are allowed

A transition's oscillator strength along an axis is f = ΔE |r|² / (ħ²/2m), with r the dipole between its two states, read from VASP's file WAVEDER. It is added up over degenerate levels, for one spin. ħ²/2m is 3.810 eV Å². Here and below, physical constants are CODATA's. V1 is the highest filled band and C1 the lowest empty one. Here a transition counts as allowed if f reaches 0.05 along some axis, as forbidden if it stays under 0.001, and as weak in between. These are the lowest at the points of the further run, among those from at most the 11 highest filled bands to at most the 7 lowest empty ones, with r²SCAN+rVV10's own energies.

At Γ:

| ΔE (eV) | From | To | r² along x, y, z (Å²) | f along x | f along y | f along z | Kind |
| --- | --- | --- | --- | --- | --- | --- | --- |
| 1.845 | V1 (Cu d 68%, O p 20% and Cu s 11%) | C1 (Cu d 58%, O s 13% and Rb s 11%) | 0.0060, 0.0000, 0.0000 | 0.0029 | 0.0000 | 0.0000 | weak |
| 2.531 | V2 (Cu d 67% and O p 30%) | C1 (Cu d 58%, O s 13% and Rb s 11%) | 0.0000, 0.0000, 0.0037 | 0.0000 | 0.0000 | 0.0024 | weak |
| 2.581 | V3 (Cu d 82%) | C1 (Cu d 58%, O s 13% and Rb s 11%) | 0.0000, 0.0000, 0.0000 | 0.0000 | 0.0000 | 0.0000 | forbidden |
| 2.617 | V1 (Cu d 68%, O p 20% and Cu s 11%) | C2 (Cu d 44%, O p 16%, Cu s 11% and Cu p 10%) | 0.0000, 0.0000, 0.0610 | 0.0000 | 0.0000 | 0.0419 | weak |
| 2.653 | V4 (Cu d 73% and O p 26%) | C1 (Cu d 58%, O s 13% and Rb s 11%) | 0.0000, 0.0007, 0.0000 | 0.0000 | 0.0005 | 0.0000 | forbidden |
| 2.756 | V5 (Cu d 77% and O p 13%) | C1 (Cu d 58%, O s 13% and Rb s 11%) | 0.0000, 0.0000, 0.0000 | 0.0000 | 0.0000 | 0.0000 | forbidden |
| 2.763 | V6 (Cu d 72% and O p 25%) | C1 (Cu d 58%, O s 13% and Rb s 11%) | 0.0053, 0.0000, 0.0000 | 0.0038 | 0.0000 | 0.0000 | weak |
| 2.801 | V7 (Cu d 71%, O p 17% and Cu s 10%) | C1 (Cu d 58%, O s 13% and Rb s 11%) | 0.0000, 0.0000, 0.0116 | 0.0000 | 0.0000 | 0.0085 | weak |
| 2.815 | V1 (Cu d 68%, O p 20% and Cu s 11%) | C3 (Cu p 65%) | 0.0000, 0.0120, 0.0000 | 0.0000 | 0.0089 | 0.0000 | weak |
| 2.904 | V8 (Cu d 77% and O p 20%) | C1 (Cu d 58%, O s 13% and Rb s 11%) | 0.0000, 0.0000, 0.0024 | 0.0000 | 0.0000 | 0.0019 | weak |
| 2.921 | V1 (Cu d 68%, O p 20% and Cu s 11%) | C4 (Cu p 32%, O p 31% and Cu d 13%) | 0.0014, 0.0000, 0.0000 | 0.0011 | 0.0000 | 0.0000 | weak |
| 2.996 | V1 (Cu d 68%, O p 20% and Cu s 11%) | C5 (Cu d 42% and O p 26%) | 0.0000, 0.0000, 0.0000 | 0.0000 | 0.0000 | 0.0000 | forbidden |

The lowest transition, at Γ, goes from Cu d 68%, O p 20% and Cu s 11% to Cu d 58%, O s 13% and Rb s 11%. It is weak, with f = 0.003 along x. The lowest allowed one at the points listed lies 1.203 eV higher, at Γ.

#### The spectrum

These are rows of VASP's imaginary part, every 0.1 eV and then every 0.5, on the 5×5×3 mesh, from just under the gap, before any shift.

```
  frequency dependent IMAGINARY DIELECTRIC FUNCTION (independent particle, no local field effects) density-density
     E(ev)      X         Y         Z        XY        YZ        ZX
    1.600000    0.000000    0.000000    0.000000    0.000000    0.000000    0.000000
    1.700000    0.000000    0.000000    0.000000    0.000000    0.000000    0.000000
    1.800000    0.000000    0.000000    0.000000    0.000000    0.000000    0.000000
    1.900000    0.000135    0.000046    0.000268    0.000000    0.000000    0.000000
    2.000000    0.001091    0.000373    0.002158    0.000000    0.000000    0.000000
    2.100000    0.002685    0.001213    0.005994    0.000000    0.000000    0.000000
    2.200000    0.005339    0.003140    0.010895    0.000000    0.000000    0.000000
    2.300000    0.011442    0.005894    0.016800    0.000000    0.000000    0.000000
    2.400000    0.027440    0.010025    0.024829    0.000000    0.000000    0.000000
    2.500000    0.093534    0.023554    0.041200    0.000000    0.000000    0.000000
    2.600000    0.125993    0.043459    0.074012    0.000000    0.000000    0.000000
    2.700000    0.270583    0.119899    0.188020    0.000000    0.000000    0.000000
    2.800000    0.220259    0.158993    0.323197    0.000000    0.000000    0.000000
    2.900000    0.383261    0.406485    0.627945    0.000000    0.000000    0.000000
    3.000000    0.465427    0.690777    0.850848    0.000000    0.000000    0.000000
    3.100000    0.721878    0.939172    2.545142    0.000000    0.000000    0.000000
    3.200000    1.013281    0.514882    5.979151    0.000000    0.000000    0.000000
    3.300000    2.290511    0.489553    5.787114    0.000000    0.000000    0.000000
    3.400000    3.749759    0.414949    4.172738    0.000000    0.000000    0.000000
    3.500000    2.949788    0.847270    4.464318    0.000000    0.000000    0.000000
    3.600000    2.012527    0.704732    3.736162    0.000000    0.000000    0.000000
    3.700000    3.628129    1.452640    3.700719    0.000000    0.000000    0.000000
    3.800000    3.624701    1.840331    2.078843    0.000000    0.000000    0.000000
    3.900000    3.358451    1.852322    2.590584    0.000000    0.000000    0.000000
    4.000000    4.820591    2.339048    4.001153    0.000000    0.000000    0.000000
    4.100000    4.279243    3.239608    5.647847    0.000000    0.000000    0.000000
    4.200000    2.695863    2.028736    3.131684    0.000000    0.000000    0.000000
    4.300000    2.569125    1.778434    1.597386    0.000000    0.000000    0.000000
    4.400000    3.219026    3.219167    2.996192    0.000000    0.000000    0.000000
    4.500000    3.143685    2.188228    3.475890    0.000000    0.000000    0.000000
    4.600000    3.053090    1.660531    2.318854    0.000000    0.000000    0.000000
    4.700000    4.312459    2.337548    2.407693    0.000000    0.000000    0.000000
    4.800000    3.818415    3.203537    2.121600    0.000000    0.000000    0.000000
    4.900000    4.993598    2.634812    3.810509    0.000000    0.000000    0.000000
    5.000000    3.595467    2.404210    2.939227    0.000000    0.000000    0.000000
    5.100000    3.433974    2.453088    3.330573    0.000000    0.000000    0.000000
    5.200000    3.473512    2.372555    2.432609    0.000000    0.000000    0.000000
    5.300000    2.559510    2.422018    1.693266    0.000000    0.000000    0.000000
    5.400000    2.414035    2.376499    2.230236    0.000000    0.000000    0.000000
    5.500000    2.490554    2.288063    3.121388    0.000000    0.000000    0.000000
    5.600000    2.453739    2.102450    2.731582    0.000000    0.000000    0.000000
    5.700000    2.183253    2.606910    2.258200    0.000000    0.000000    0.000000
    5.800000    1.747602    2.402714    2.836246    0.000000    0.000000    0.000000
    5.900000    2.143306    2.646903    3.187904    0.000000    0.000000    0.000000
    6.000000    2.179217    3.285086    2.429796    0.000000    0.000000    0.000000
    6.100000    1.901566    4.519701    2.565362    0.000000    0.000000    0.000000
    6.200000    1.879415    3.289315    2.493041    0.000000    0.000000    0.000000
    6.300000    1.515667    3.030288    2.286729    0.000000    0.000000    0.000000
    6.400000    1.428066    2.470359    1.725745    0.000000    0.000000    0.000000
    6.500000    1.729923    2.588235    1.694940    0.000000    0.000000    0.000000
    6.600000    1.531508    2.391795    1.477247    0.000000    0.000000    0.000000
    6.700000    1.508574    2.882246    1.806045    0.000000    0.000000    0.000000
    6.800000    1.604597    2.697643    2.098851    0.000000    0.000000    0.000000
    6.900000    1.264198    2.730566    2.044067    0.000000    0.000000    0.000000
    7.000000    1.197357    2.540884    1.961768    0.000000    0.000000    0.000000
    7.100000    1.579649    2.386253    1.565447    0.000000    0.000000    0.000000
    7.200000    1.569525    2.273533    1.621826    0.000000    0.000000    0.000000
    7.300000    1.486856    1.888609    1.420157    0.000000    0.000000    0.000000
    7.400000    1.266378    1.838252    1.664352    0.000000    0.000000    0.000000
    7.500000    1.078103    2.055966    1.734447    0.000000    0.000000    0.000000
    7.600000    1.081831    2.496687    1.604131    0.000000    0.000000    0.000000
    7.700000    1.332385    2.512732    1.680220    0.000000    0.000000    0.000000
    7.800000    1.029235    2.263110    1.586333    0.000000    0.000000    0.000000
    7.900000    1.055996    2.314320    1.697724    0.000000    0.000000    0.000000
    8.000000    1.084645    2.388346    1.796649    0.000000    0.000000    0.000000
    8.100000    1.035798    2.538316    1.886079    0.000000    0.000000    0.000000
    8.200000    1.094304    2.550803    1.885275    0.000000    0.000000    0.000000
    8.300000    1.169832    2.419186    1.837554    0.000000    0.000000    0.000000
    8.400000    1.171083    2.217362    1.721830    0.000000    0.000000    0.000000
    8.500000    1.089958    1.748403    1.791707    0.000000    0.000000    0.000000
    8.600000    1.163545    2.185250    1.752411    0.000000    0.000000    0.000000
    8.700000    1.300705    1.743051    1.575907    0.000000    0.000000    0.000000
    8.800000    1.245104    2.028425    1.925285    0.000000    0.000000    0.000000
    8.900000    1.341332    2.076396    1.885752    0.000000    0.000000    0.000000
    9.000000    1.139020    2.046928    1.716030    0.000000    0.000000    0.000000
    9.100000    0.969565    2.088037    1.779356    0.000000    0.000000    0.000000
    9.200000    0.841263    1.851153    1.789394    0.000000    0.000000    0.000000
    9.300000    0.812507    1.696680    1.570830    0.000000    0.000000    0.000000
    9.400000    1.204131    1.672864    1.679599    0.000000    0.000000    0.000000
    9.500000    1.132102    1.885764    1.635902    0.000000    0.000000    0.000000
    9.600000    0.959663    2.091770    1.683415    0.000000    0.000000    0.000000
    9.700000    0.919413    1.790621    1.479019    0.000000    0.000000    0.000000
    9.800000    1.054534    1.753931    1.895882    0.000000    0.000000    0.000000
    9.900000    1.105512    1.758709    1.843033    0.000000    0.000000    0.000000
   10.000000    1.149405    1.868022    1.901759    0.000000    0.000000    0.000000
   10.100000    1.448855    1.721168    1.833636    0.000000    0.000000    0.000000
   10.200000    1.607574    1.961520    1.851190    0.000000    0.000000    0.000000
   10.300000    1.296983    1.815591    1.768634    0.000000    0.000000    0.000000
   10.400000    1.360562    1.823047    1.870014    0.000000    0.000000    0.000000
   10.500000    1.273494    1.632491    1.521495    0.000000    0.000000    0.000000
   10.600000    1.271195    1.597432    1.469647    0.000000    0.000000    0.000000
   10.700000    1.187303    1.551767    1.610687    0.000000    0.000000    0.000000
   10.800000    1.279971    1.735971    1.988466    0.000000    0.000000    0.000000
   10.900000    1.395041    1.824056    1.632808    0.000000    0.000000    0.000000
   11.000000    1.154784    1.569626    1.335637    0.000000    0.000000    0.000000
   11.100000    1.372814    1.613826    1.367170    0.000000    0.000000    0.000000
   11.200000    1.820285    1.672532    1.375655    0.000000    0.000000    0.000000
   11.300000    1.589521    1.504273    1.405957    0.000000    0.000000    0.000000
   11.400000    1.478279    1.711249    1.473831    0.000000    0.000000    0.000000
   11.500000    1.688125    1.593606    1.409423    0.000000    0.000000    0.000000
   11.600000    1.579825    1.649614    1.445362    0.000000    0.000000    0.000000
   11.700000    1.335873    1.645753    1.518392    0.000000    0.000000    0.000000
   11.800000    1.222356    1.503739    1.322693    0.000000    0.000000    0.000000
   12.000000    1.330541    1.334341    1.171134    0.000000    0.000000    0.000000
   12.500000    1.360082    1.215403    1.377599    0.000000    0.000000    0.000000
   13.000000    1.482902    1.452849    1.491146    0.000000    0.000000    0.000000
   13.500000    1.596712    2.038933    1.325316    0.000000    0.000000    0.000000
   14.000000    1.602626    1.404752    1.305416    0.000000    0.000000    0.000000
   14.500000    1.644421    1.192309    1.123764    0.000000    0.000000    0.000000
   15.000000    1.552469    1.341572    1.108299    0.000000    0.000000    0.000000
   15.500000    1.320756    1.261454    1.559964    0.000000    0.000000    0.000000
   16.000000    1.322851    1.390631    1.456914    0.000000    0.000000    0.000000
   16.500000    1.203311    1.356497    1.283101    0.000000    0.000000    0.000000
   17.000000    1.705373    1.499426    1.382408    0.000000    0.000000    0.000000
   17.500000    1.093845    1.238349    1.156440    0.000000    0.000000    0.000000
   18.000000    1.021623    1.366788    1.322379    0.000000    0.000000    0.000000
   18.500000    1.056471    1.253789    1.397454    0.000000    0.000000    0.000000
   19.000000    1.126522    1.544471    1.806557    0.000000    0.000000    0.000000
   19.500000    1.375988    1.957316    2.186784    0.000000    0.000000    0.000000
   20.000000    1.433261    1.842295    1.643432    0.000000    0.000000    0.000000
   20.500000    1.540290    1.837974    1.638874    0.000000    0.000000    0.000000
   21.000000    1.329031    1.408229    1.429367    0.000000    0.000000    0.000000
   21.500000    1.396803    1.453821    1.413298    0.000000    0.000000    0.000000
   22.000000    1.250866    1.359786    1.071635    0.000000    0.000000    0.000000
   22.500000    0.924655    1.219422    0.956088    0.000000    0.000000    0.000000
   23.000000    0.989408    0.985421    0.962881    0.000000    0.000000    0.000000
   23.500000    0.707855    0.871378    0.761136    0.000000    0.000000    0.000000
```

Every transition under 30 eV was moved up by the 1.186 eV that brings the gap to HSE06's, with its dipole kept, and ε₁ was found again. That takes the mean static permittivity from 3.66 to 3.25, with principal values from 3.13 to 3.45.

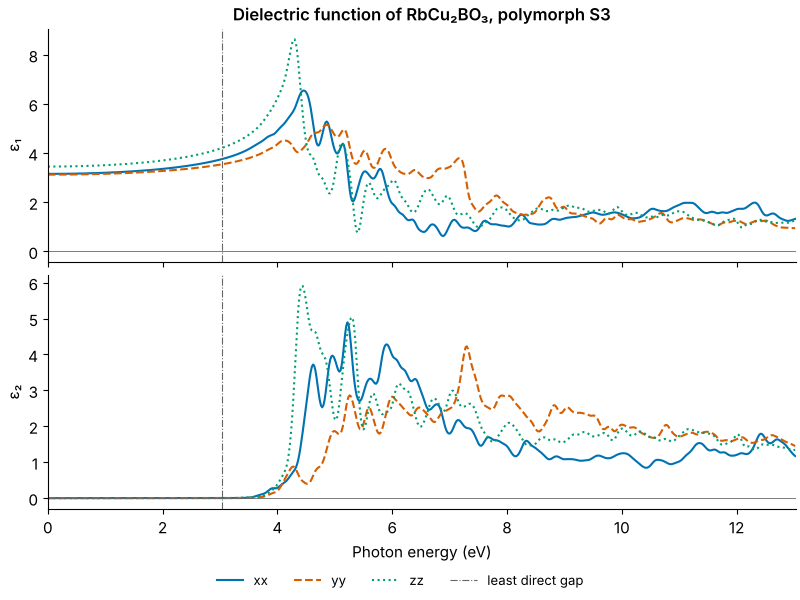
The real (top) and imaginary (bottom) diagonal parts of the dielectric tensor from independent transitions in r²SCAN+rVV10, moved up by 1.19 eV to HSE06's gap, smoothed by 0.05 eV.

The table gives the tensor that results, in the axes above, each value as a mean over 0.02 eV. The complex index is n + ik = √ε, the absorption coefficient is α = 4πk/λ, and the reflectance face on is |(√ε − 1)/(√ε + 1)|². In the table n, k and α are those of the mean of the tensor's diagonal, and R is the mean over its three principal polarisations.

| Energy (eV) | ε₁ xx | ε₁ yy | ε₁ zz | ε₂ xx | ε₂ yy | ε₂ zz | n | k | α (1/µm) | R (%) |
| --- | --- | --- | --- | --- | --- | --- | --- | --- | --- | --- |
| 0.0 | 3.16 | 3.13 | 3.45 | 0.00 | 0.00 | 0.00 | 1.802 | 0.000 | 0.00 | 8.2 |
| 0.5 | 3.17 | 3.13 | 3.47 | 0.00 | 0.00 | 0.00 | 1.805 | 0.000 | 0.00 | 8.2 |
| 1.0 | 3.20 | 3.16 | 3.51 | 0.00 | 0.00 | 0.00 | 1.814 | 0.000 | 0.00 | 8.4 |
| 1.5 | 3.26 | 3.20 | 3.58 | 0.00 | 0.00 | 0.00 | 1.830 | 0.000 | 0.00 | 8.6 |
| 2.0 | 3.36 | 3.27 | 3.70 | 0.00 | 0.00 | 0.00 | 1.856 | 0.000 | 0.00 | 9.0 |
| 2.1 | 3.38 | 3.29 | 3.73 | 0.00 | 0.00 | 0.00 | 1.863 | 0.000 | 0.00 | 9.1 |
| 2.2 | 3.41 | 3.31 | 3.76 | 0.00 | 0.00 | 0.00 | 1.870 | 0.000 | 0.00 | 9.2 |
| 2.3 | 3.44 | 3.33 | 3.80 | 0.00 | 0.00 | 0.00 | 1.877 | 0.000 | 0.00 | 9.3 |
| 2.4 | 3.47 | 3.35 | 3.84 | 0.00 | 0.00 | 0.00 | 1.885 | 0.000 | 0.00 | 9.4 |
| 2.5 | 3.51 | 3.38 | 3.88 | 0.00 | 0.00 | 0.00 | 1.894 | 0.000 | 0.00 | 9.5 |
| 2.6 | 3.54 | 3.40 | 3.93 | 0.00 | 0.00 | 0.00 | 1.904 | 0.000 | 0.00 | 9.7 |
| 2.7 | 3.58 | 3.43 | 3.98 | 0.00 | 0.00 | 0.00 | 1.915 | 0.000 | 0.00 | 9.8 |
| 2.8 | 3.63 | 3.46 | 4.04 | 0.00 | 0.00 | 0.00 | 1.927 | 0.000 | 0.00 | 10.0 |
| 2.9 | 3.68 | 3.49 | 4.11 | 0.00 | 0.00 | 0.00 | 1.939 | 0.000 | 0.00 | 10.2 |
| 3.0 | 3.74 | 3.53 | 4.18 | 0.00 | 0.00 | 0.00 | 1.954 | 0.000 | 0.00 | 10.4 |
| 3.1 | 3.80 | 3.57 | 4.27 | 0.00 | 0.00 | 0.00 | 1.970 | 0.000 | 0.00 | 10.6 |
| 3.2 | 3.87 | 3.62 | 4.36 | 0.00 | 0.00 | 0.00 | 1.987 | 0.000 | 0.01 | 10.9 |
| 3.3 | 3.95 | 3.67 | 4.47 | 0.00 | 0.00 | 0.01 | 2.007 | 0.001 | 0.03 | 11.2 |
| 3.4 | 4.05 | 3.73 | 4.59 | 0.01 | 0.00 | 0.01 | 2.030 | 0.002 | 0.06 | 11.5 |
| 3.5 | 4.16 | 3.79 | 4.74 | 0.01 | 0.01 | 0.02 | 2.057 | 0.003 | 0.11 | 11.9 |
| 3.6 | 4.31 | 3.87 | 4.92 | 0.04 | 0.01 | 0.03 | 2.090 | 0.006 | 0.22 | 12.4 |
| 3.7 | 4.43 | 3.96 | 5.13 | 0.10 | 0.02 | 0.04 | 2.123 | 0.013 | 0.47 | 12.9 |
| 3.8 | 4.60 | 4.09 | 5.44 | 0.13 | 0.05 | 0.09 | 2.171 | 0.021 | 0.80 | 13.6 |
| 3.9 | 4.77 | 4.21 | 5.78 | 0.34 | 0.14 | 0.21 | 2.218 | 0.052 | 2.06 | 14.3 |
| 4.0 | 4.93 | 4.35 | 6.22 | 0.24 | 0.18 | 0.36 | 2.274 | 0.057 | 2.32 | 15.0 |
| 4.1 | 5.14 | 4.56 | 6.73 | 0.42 | 0.49 | 0.70 | 2.343 | 0.114 | 4.74 | 16.1 |
| 4.2 | 5.51 | 4.50 | 7.83 | 0.56 | 0.74 | 1.03 | 2.444 | 0.159 | 6.76 | 17.4 |
| 4.3 | 5.74 | 4.13 | 9.14 | 0.77 | 1.02 | 3.16 | 2.538 | 0.325 | 14.17 | 18.8 |
| 4.4 | 6.62 | 4.07 | 6.30 | 1.21 | 0.49 | 5.75 | 2.434 | 0.510 | 22.74 | 19.6 |
| 4.5 | 6.63 | 4.26 | 4.13 | 2.50 | 0.39 | 5.54 | 2.319 | 0.606 | 27.62 | 19.7 |
| 4.6 | 5.60 | 4.79 | 3.88 | 3.89 | 0.47 | 3.97 | 2.265 | 0.613 | 28.57 | 18.8 |
| 4.7 | 3.96 | 4.78 | 3.19 | 2.95 | 0.84 | 4.43 | 2.099 | 0.653 | 31.09 | 17.6 |
| 4.8 | 5.08 | 5.16 | 3.18 | 2.24 | 0.88 | 4.07 | 2.185 | 0.549 | 26.71 | 17.7 |
| 4.9 | 5.29 | 5.23 | 2.18 | 4.37 | 1.65 | 3.27 | 2.177 | 0.711 | 35.30 | 18.9 |
| 5.0 | 4.11 | 4.67 | 2.98 | 3.90 | 2.03 | 1.91 | 2.077 | 0.628 | 31.83 | 15.8 |
| 5.1 | 4.16 | 4.70 | 4.74 | 3.04 | 1.66 | 2.92 | 2.206 | 0.576 | 29.78 | 17.0 |
| 5.2 | 4.27 | 5.25 | 4.33 | 5.55 | 2.64 | 4.28 | 2.327 | 0.893 | 47.07 | 21.9 |
| 5.3 | 1.51 | 3.62 | 2.76 | 3.73 | 2.81 | 5.35 | 1.922 | 1.031 | 55.41 | 20.5 |
| 5.4 | 2.57 | 3.47 | 0.11 | 2.63 | 1.93 | 2.64 | 1.613 | 0.744 | 40.73 | 16.1 |
| 5.5 | 3.52 | 4.27 | 2.12 | 2.80 | 2.00 | 1.53 | 1.900 | 0.554 | 30.90 | 12.9 |
| 5.6 | 3.24 | 3.67 | 3.04 | 3.21 | 2.85 | 2.71 | 1.967 | 0.744 | 42.20 | 15.9 |
| 5.7 | 2.91 | 3.37 | 2.01 | 3.16 | 2.05 | 3.06 | 1.825 | 0.755 | 43.64 | 15.1 |
| 5.8 | 3.94 | 4.01 | 2.35 | 3.70 | 1.67 | 2.26 | 1.963 | 0.647 | 38.05 | 14.9 |
| 5.9 | 2.59 | 4.19 | 2.65 | 4.28 | 2.32 | 2.36 | 1.934 | 0.772 | 46.14 | 16.5 |
| 6.0 | 1.83 | 3.46 | 3.02 | 3.70 | 2.97 | 2.30 | 1.851 | 0.808 | 49.16 | 16.3 |
| 6.1 | 1.23 | 3.37 | 2.46 | 3.97 | 2.58 | 3.28 | 1.787 | 0.917 | 56.68 | 17.9 |
| 6.2 | 1.57 | 3.23 | 2.13 | 3.57 | 2.48 | 2.99 | 1.747 | 0.862 | 54.19 | 16.4 |
| 6.3 | 1.13 | 3.06 | 1.64 | 3.22 | 2.31 | 3.14 | 1.648 | 0.877 | 56.03 | 16.3 |
| 6.4 | 1.40 | 3.47 | 1.60 | 3.57 | 2.34 | 2.27 | 1.679 | 0.812 | 52.68 | 15.3 |
| 6.5 | 1.10 | 3.15 | 2.32 | 2.82 | 2.54 | 1.79 | 1.648 | 0.723 | 47.66 | 13.5 |
| 6.6 | 0.83 | 3.00 | 2.56 | 2.35 | 2.30 | 2.22 | 1.620 | 0.707 | 47.27 | 13.4 |
| 6.7 | 1.19 | 2.93 | 2.23 | 2.52 | 2.10 | 2.85 | 1.640 | 0.759 | 51.54 | 13.9 |
| 6.8 | 0.99 | 3.39 | 1.83 | 2.70 | 2.29 | 2.79 | 1.641 | 0.790 | 54.45 | 15.0 |
| 6.9 | 0.44 | 3.19 | 2.05 | 2.05 | 2.51 | 2.23 | 1.556 | 0.727 | 50.85 | 13.9 |
| 7.0 | 1.04 | 3.40 | 2.26 | 1.75 | 2.72 | 3.10 | 1.674 | 0.754 | 53.50 | 13.8 |
| 7.1 | 1.40 | 3.70 | 1.50 | 2.23 | 2.74 | 3.08 | 1.683 | 0.797 | 57.38 | 15.0 |
| 7.2 | 0.98 | 3.89 | 1.58 | 2.11 | 3.45 | 2.61 | 1.677 | 0.812 | 59.27 | 15.2 |
| 7.3 | 1.03 | 2.60 | 1.61 | 1.85 | 5.27 | 2.67 | 1.650 | 0.988 | 73.12 | 16.8 |
| 7.4 | 0.86 | 2.17 | 1.27 | 1.88 | 3.45 | 2.61 | 1.490 | 0.888 | 66.62 | 14.9 |
| 7.5 | 0.81 | 1.55 | 0.92 | 1.49 | 2.97 | 2.16 | 1.334 | 0.828 | 62.91 | 13.0 |
| 7.6 | 1.40 | 1.89 | 1.17 | 1.54 | 2.53 | 1.80 | 1.405 | 0.697 | 53.70 | 10.4 |
| 7.7 | 1.06 | 1.94 | 1.24 | 1.66 | 2.49 | 1.59 | 1.376 | 0.695 | 54.24 | 10.3 |
| 7.8 | 1.14 | 2.41 | 1.75 | 1.50 | 2.53 | 1.51 | 1.470 | 0.628 | 49.68 | 9.6 |
| 7.9 | 1.03 | 2.10 | 1.80 | 1.50 | 2.85 | 1.84 | 1.463 | 0.705 | 56.44 | 10.9 |
| 8.0 | 0.98 | 2.00 | 1.64 | 1.52 | 2.75 | 2.10 | 1.442 | 0.736 | 59.65 | 11.4 |
| 8.1 | 1.04 | 1.54 | 1.32 | 1.18 | 2.67 | 2.01 | 1.350 | 0.723 | 59.37 | 10.5 |
| 8.2 | 1.42 | 1.47 | 1.18 | 1.20 | 2.47 | 1.82 | 1.349 | 0.678 | 56.38 | 9.7 |
| 8.3 | 1.51 | 1.43 | 1.23 | 1.63 | 2.35 | 1.54 | 1.360 | 0.676 | 56.85 | 9.7 |
| 8.4 | 1.08 | 1.54 | 1.55 | 1.42 | 2.21 | 1.55 | 1.343 | 0.642 | 54.65 | 9.0 |
| 8.5 | 1.07 | 1.57 | 1.78 | 1.43 | 1.82 | 1.43 | 1.345 | 0.580 | 49.95 | 8.0 |
| 8.6 | 1.13 | 2.08 | 1.75 | 1.28 | 1.91 | 1.73 | 1.410 | 0.580 | 50.57 | 8.4 |
| 8.7 | 1.14 | 2.19 | 1.60 | 1.08 | 2.18 | 1.68 | 1.408 | 0.585 | 51.60 | 8.3 |
| 8.8 | 1.38 | 2.13 | 1.78 | 1.22 | 3.01 | 1.67 | 1.484 | 0.663 | 59.12 | 10.0 |
| 8.9 | 1.22 | 1.57 | 1.56 | 1.18 | 2.34 | 1.54 | 1.356 | 0.623 | 56.16 | 8.6 |
| 9.0 | 1.38 | 1.99 | 1.79 | 1.04 | 2.38 | 1.58 | 1.434 | 0.580 | 52.92 | 8.3 |
| 9.1 | 1.39 | 1.51 | 1.93 | 1.07 | 2.34 | 1.71 | 1.407 | 0.607 | 56.01 | 8.7 |
| 9.2 | 1.40 | 1.52 | 1.71 | 1.08 | 2.29 | 1.75 | 1.386 | 0.616 | 57.41 | 8.7 |
| 9.3 | 1.46 | 1.36 | 1.77 | 1.02 | 2.40 | 1.85 | 1.389 | 0.632 | 59.57 | 9.1 |
| 9.4 | 1.48 | 1.28 | 1.58 | 1.05 | 2.49 | 1.87 | 1.371 | 0.657 | 62.64 | 9.5 |
| 9.5 | 1.58 | 1.37 | 1.64 | 1.13 | 2.34 | 1.65 | 1.382 | 0.617 | 59.44 | 8.8 |
| 9.6 | 1.51 | 1.03 | 1.68 | 1.18 | 2.15 | 1.70 | 1.341 | 0.625 | 60.86 | 9.0 |
| 9.7 | 1.48 | 1.42 | 1.62 | 1.09 | 1.83 | 1.87 | 1.360 | 0.586 | 57.60 | 8.0 |
| 9.8 | 1.55 | 1.21 | 1.46 | 1.11 | 2.02 | 1.60 | 1.327 | 0.593 | 58.93 | 8.1 |
| 9.9 | 1.58 | 1.52 | 1.95 | 1.22 | 1.71 | 1.61 | 1.405 | 0.538 | 54.00 | 7.5 |
| 10.0 | 1.51 | 1.31 | 1.61 | 1.29 | 2.02 | 1.96 | 1.373 | 0.639 | 64.81 | 9.1 |
| 10.1 | 1.38 | 1.26 | 1.42 | 1.26 | 1.97 | 1.81 | 1.325 | 0.634 | 64.91 | 8.8 |
| 10.2 | 1.32 | 1.32 | 1.59 | 1.07 | 2.03 | 1.68 | 1.331 | 0.599 | 61.91 | 8.1 |
| 10.3 | 1.34 | 1.10 | 1.55 | 0.96 | 1.83 | 1.84 | 1.298 | 0.595 | 62.16 | 8.0 |
| 10.4 | 1.50 | 1.20 | 1.36 | 0.83 | 1.81 | 1.82 | 1.296 | 0.572 | 60.32 | 7.7 |
| 10.5 | 1.75 | 1.33 | 1.48 | 0.87 | 1.71 | 1.67 | 1.341 | 0.528 | 56.19 | 7.2 |
| 10.6 | 1.61 | 1.39 | 1.32 | 1.08 | 1.61 | 1.63 | 1.319 | 0.546 | 58.66 | 7.2 |
| 10.7 | 1.61 | 1.57 | 1.52 | 1.03 | 1.76 | 1.55 | 1.360 | 0.532 | 57.72 | 7.1 |
| 10.8 | 1.63 | 1.14 | 1.39 | 0.93 | 2.06 | 1.60 | 1.314 | 0.582 | 63.71 | 8.0 |
| 10.9 | 1.82 | 1.19 | 1.56 | 0.94 | 1.79 | 1.52 | 1.342 | 0.527 | 58.26 | 7.3 |
| 11.0 | 1.86 | 1.28 | 1.56 | 1.00 | 1.68 | 1.75 | 1.364 | 0.541 | 60.35 | 7.6 |
| 11.1 | 2.04 | 1.36 | 1.63 | 1.17 | 1.79 | 1.91 | 1.415 | 0.574 | 64.57 | 8.5 |
| 11.2 | 1.98 | 1.33 | 1.40 | 1.23 | 1.80 | 1.88 | 1.385 | 0.591 | 67.06 | 8.6 |
| 11.3 | 1.88 | 1.23 | 1.31 | 1.60 | 1.69 | 1.86 | 1.367 | 0.628 | 71.95 | 9.1 |
| 11.4 | 1.63 | 1.25 | 1.28 | 1.58 | 1.87 | 1.83 | 1.347 | 0.654 | 75.57 | 9.3 |
| 11.5 | 1.54 | 1.19 | 1.22 | 1.31 | 1.90 | 1.88 | 1.317 | 0.643 | 74.97 | 9.0 |
| 11.6 | 1.68 | 1.14 | 1.11 | 1.37 | 1.81 | 1.78 | 1.307 | 0.633 | 74.47 | 9.0 |
| 11.7 | 1.52 | 1.05 | 1.02 | 1.21 | 1.59 | 1.46 | 1.236 | 0.575 | 68.13 | 7.5 |
| 11.8 | 1.51 | 1.20 | 1.25 | 1.41 | 1.64 | 1.50 | 1.292 | 0.588 | 70.30 | 7.8 |
| 11.9 | 1.64 | 1.18 | 1.26 | 1.20 | 1.52 | 1.54 | 1.290 | 0.549 | 66.25 | 7.2 |
| 12.0 | 1.70 | 1.21 | 1.29 | 1.20 | 1.66 | 1.90 | 1.325 | 0.598 | 72.79 | 8.3 |
| 12.1 | 1.68 | 1.16 | 0.82 | 1.28 | 1.75 | 1.46 | 1.255 | 0.596 | 73.13 | 8.2 |
| 12.2 | 1.86 | 1.10 | 1.27 | 1.23 | 1.55 | 1.67 | 1.314 | 0.565 | 69.88 | 7.8 |
| 12.3 | 2.02 | 1.19 | 1.14 | 1.41 | 1.57 | 1.34 | 1.322 | 0.545 | 67.96 | 7.5 |
| 12.4 | 1.86 | 1.29 | 1.38 | 1.90 | 1.71 | 1.47 | 1.375 | 0.616 | 77.36 | 8.7 |
| 12.5 | 1.39 | 1.36 | 1.23 | 1.60 | 1.65 | 1.45 | 1.300 | 0.603 | 76.43 | 8.0 |
| 12.6 | 1.54 | 1.22 | 1.24 | 1.43 | 1.71 | 1.49 | 1.298 | 0.595 | 76.00 | 8.0 |
| 12.7 | 1.45 | 1.06 | 1.16 | 1.76 | 1.67 | 1.43 | 1.275 | 0.635 | 81.75 | 8.7 |
| 12.8 | 1.31 | 0.95 | 1.16 | 1.50 | 1.55 | 1.39 | 1.227 | 0.604 | 78.32 | 7.9 |
| 12.9 | 1.23 | 0.96 | 1.12 | 1.34 | 1.54 | 1.41 | 1.206 | 0.593 | 77.58 | 7.6 |
| 13.0 | 1.31 | 0.93 | 1.27 | 1.19 | 1.47 | 1.33 | 1.212 | 0.548 | 72.16 | 6.8 |
| 13.5 | 1.54 | 1.10 | 1.20 | 1.41 | 1.32 | 1.54 | 1.264 | 0.563 | 76.99 | 7.2 |
| 14.0 | 1.68 | 1.31 | 1.28 | 1.58 | 1.31 | 1.48 | 1.314 | 0.554 | 78.59 | 7.2 |
| 14.5 | 1.30 | 1.14 | 1.14 | 1.51 | 1.25 | 1.27 | 1.222 | 0.550 | 80.88 | 6.7 |
| 15.0 | 1.27 | 0.84 | 1.09 | 1.56 | 1.63 | 1.30 | 1.206 | 0.621 | 94.34 | 8.3 |
| 15.5 | 1.12 | 0.91 | 0.96 | 1.39 | 1.09 | 1.31 | 1.141 | 0.553 | 86.84 | 6.7 |
| 16.0 | 0.96 | 0.92 | 1.29 | 1.79 | 1.52 | 1.31 | 1.209 | 0.636 | 103.21 | 8.6 |
| 16.5 | 0.80 | 1.10 | 1.41 | 1.46 | 1.25 | 1.32 | 1.192 | 0.564 | 94.26 | 7.2 |
| 17.0 | 0.77 | 1.27 | 1.01 | 1.30 | 1.31 | 1.63 | 1.174 | 0.602 | 103.66 | 7.9 |
| 17.5 | 0.74 | 0.98 | 0.76 | 1.12 | 1.17 | 1.20 | 1.062 | 0.548 | 97.11 | 6.7 |
| 18.0 | 1.01 | 0.85 | 1.12 | 1.07 | 1.31 | 1.30 | 1.135 | 0.540 | 98.59 | 6.5 |
| 18.5 | 0.88 | 0.95 | 1.01 | 1.03 | 1.18 | 1.21 | 1.102 | 0.518 | 97.07 | 6.0 |
| 19.0 | 0.89 | 1.11 | 1.24 | 1.19 | 1.19 | 1.71 | 1.188 | 0.573 | 110.37 | 7.2 |
| 19.5 | 0.98 | 1.02 | 0.97 | 1.27 | 1.31 | 1.53 | 1.159 | 0.592 | 117.06 | 7.5 |
| 20.0 | 1.23 | 0.97 | 0.99 | 1.06 | 1.44 | 1.68 | 1.186 | 0.587 | 119.07 | 7.5 |
| 20.5 | 0.97 | 1.23 | 1.23 | 1.33 | 1.54 | 1.89 | 1.244 | 0.637 | 132.28 | 8.6 |
| 21.0 | 0.71 | 0.75 | 0.10 | 1.53 | 2.17 | 1.77 | 1.100 | 0.830 | 176.73 | 14.1 |
| 21.5 | 0.58 | 0.16 | 0.24 | 1.59 | 1.86 | 1.68 | 1.016 | 0.842 | 183.53 | 15.0 |
| 22.0 | 0.52 | 0.12 | 0.27 | 1.13 | 1.37 | 1.43 | 0.908 | 0.722 | 160.91 | 12.8 |
| 22.5 | 0.45 | 0.20 | 0.17 | 1.30 | 1.54 | 1.53 | 0.936 | 0.779 | 177.62 | 14.0 |
| 23.0 | 0.08 | -0.09 | -0.21 | 1.32 | 1.35 | 1.40 | 0.801 | 0.846 | 197.14 | 19.1 |
| 23.5 | 0.08 | -0.01 | -0.05 | 0.97 | 1.07 | 1.02 | 0.716 | 0.712 | 169.49 | 17.0 |
| 24.0 | 0.08 | -0.15 | 0.02 | 0.99 | 1.06 | 0.97 | 0.704 | 0.715 | 173.86 | 17.6 |
| 24.5 | 0.01 | -0.06 | -0.07 | 0.70 | 0.84 | 0.78 | 0.605 | 0.638 | 158.52 | 18.9 |
| 25.0 | 0.08 | -0.05 | 0.00 | 0.81 | 0.85 | 0.72 | 0.633 | 0.625 | 158.46 | 17.3 |

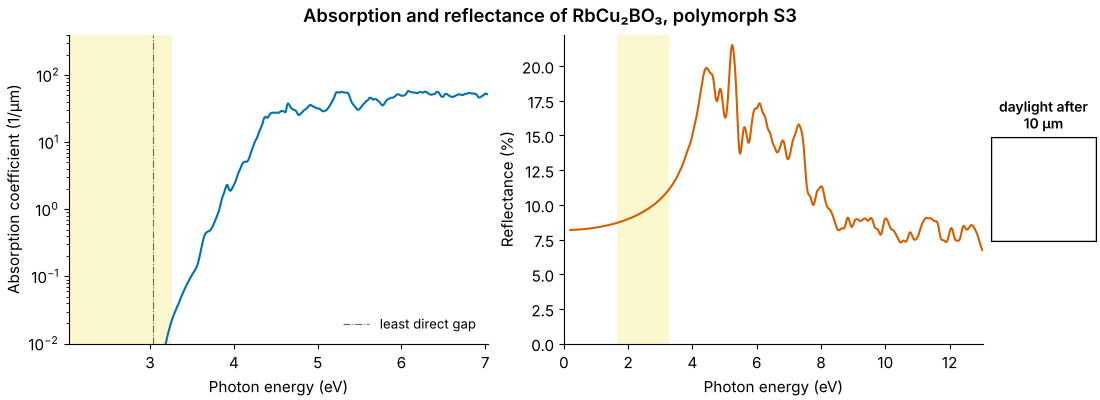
The absorption coefficient of the mean permittivity (left), and the reflectance face on as a mean over polarisations, smoothed by 0.05 eV (middle), moved up by 1.19 eV to HSE06's gap. Yellow marks the visible range. The square is the colour of daylight after 10 µm of the crystal, with no loss to reflection.

Daylight that has passed 10 µm of the crystal has the CIELAB coordinates L* 100, a* 0, b* 0, which is colourless. With no shift it has L* 82, a* 15, b* 121, which is yellow. Daylight and the eye are the CIE's standards, D65 and the observer of 1931. Excitons, which are left out, absorb below the gap, and so could colour it.

These are the most prominent peaks of the mean ε₂ between bands below 13 eV, after smoothing by 0.1 eV. The shares are those of the transitions within 0.25 eV of each, by the shells on which they start and end.

| Energy (eV) | ε₂ | Largest shares |
| --- | --- | --- |
| 5.24 | 3.64 | Cu d → Cu d 22%, Cu d → Cu p 19% and Cu d → O p 16% |
| 6.06 | 3.14 | Cu d → Cu d 20%, Cu d → Cu p 19% and Cu d → O p 15% |
| 7.28 | 2.78 | Cu d → O p 13%, Cu d → Cu p 13% and Cu d → Cu d 12% |

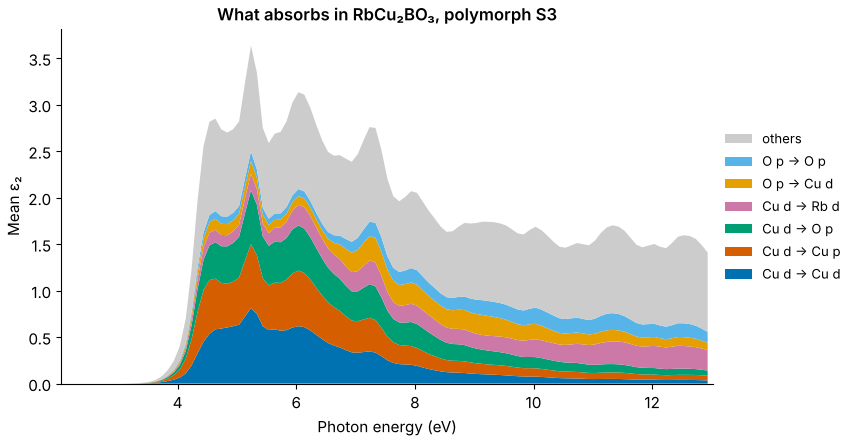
The mean ε₂, moved up by 1.19 eV to HSE06's gap, smoothed by 0.1 eV and split by the shells on which its transitions start and end. The shares are those at the coarser mesh's points, by the states' weights in the atoms' spheres.

#### Energy loss and films

A fast electron loses energy in proportion to −Im(1/ε), which peaks at a plasmon, where ε₁ passes through zero. A peak at which ε₁ stays far from zero comes from transitions between bands, and the main plasmon can lie above the range shown. Local fields, which are left out, move such peaks, and transitions above 30 eV count here only by their static part. The curve is highest near the end of its range, and isn't reliable there, since local fields can damp such a rise strongly and the calculated bands are running out.

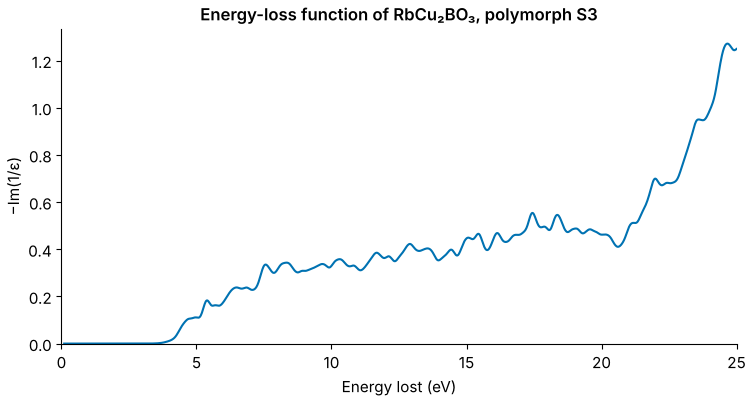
The loss function of the mean permittivity, as fast electrons would see it at small angles, moved up by 1.19 eV to HSE06's gap, smoothed by 0.1 eV.

| Peak (eV) | −Im(1/ε) | ε₁ there | ε₂ there |
| --- | --- | --- | --- |
| 17.44 | 0.55 | 0.78 | 1.25 |

A free-standing film of thickness d passes the share |(1 − r²) e^(iδ) / (1 − r² e^(2iδ))|² of the light, with r = (√ε − 1)/(√ε + 1) and δ = 2π √ε d/λ. The table gives it in %, for the mean permittivity.

| Wavelength (nm) | 50 nm | 200 nm | 1000 nm |
| --- | --- | --- | --- |
| 193 | 5.6 | 0.0 | 0.0 |
| 248 | 16.7 | 0.1 | 0.0 |
| 355 | 63.1 | 68.7 | 58.3 |
| 405 | 65.5 | 98.1 | 73.8 |
| 486 | 70.5 | 68.8 | 87.7 |
| 589 | 76.4 | 80.6 | 75.7 |
| 656 | 79.6 | 93.9 | 74.0 |
| 1064 | 90.5 | 78.0 | 72.7 |
| 1550 | 95.2 | 71.9 | 77.1 |
| 2500 | 98.1 | 80.5 | 72.5 |

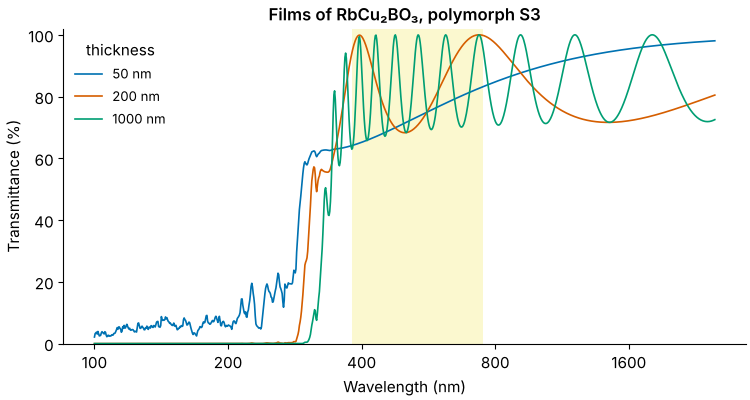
The transmittance of free-standing films of fine grains, with their interference fringes, moved up by 1.19 eV to HSE06's gap. Yellow marks the visible range.

#### Refractive index

Under the gap the principal indices are the roots of the tensor's eigenvalues, and the birefringence is the greatest less the least. The lattice's part, which lowers the index in the infrared, is left out.

| Wavelength (nm) | Least | Middle | Greatest | Mean | Birefringence |
| --- | --- | --- | --- | --- | --- |
| 486 | 1.841 | 1.877 | 1.977 | 1.898 | 0.136 |
| 589 | 1.815 | 1.840 | 1.932 | 1.862 | 0.118 |
| 656 | 1.805 | 1.826 | 1.916 | 1.849 | 0.111 |
| 1064 | 1.781 | 1.794 | 1.879 | 1.818 | 0.098 |
| 1550 | 1.774 | 1.785 | 1.868 | 1.809 | 0.094 |
| 2500 | 1.770 | 1.780 | 1.862 | 1.804 | 0.092 |
| 5000 | 1.768 | 1.778 | 1.859 | 1.802 | 0.091 |

The Abbe number is (n₅₈₉ − 1)/(n₄₈₆ − n₆₅₆) = 0.8622/0.04957 = 17. Infrared phonons and excitons, which are missing, would both lower it.

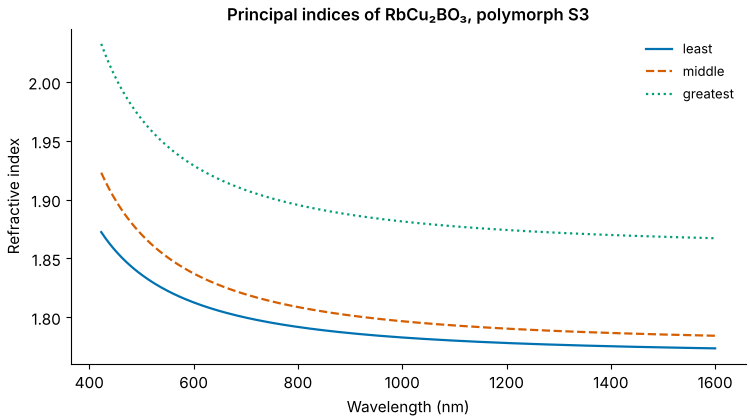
The three principal refractive indices where the crystal doesn't absorb by direct transitions, moved up by 1.19 eV to HSE06's gap. The lattice's part is left out.

Up to 2.27 eV the mean permittivity fits Sellmeier's form n² = 1.9883 + 1.2573 λ²/(λ² − 0.05264), with λ in µm, and misses by 4.9e-05 as a root mean square. From it come the group index, n − λ dn/dλ, and the dispersion of the group velocity, λ³/(2πc²) d²n/dλ². The lattice's part, which turns the dispersion negative in the infrared, is left out.

| Wavelength (nm) | Index | Group index | Dispersion (fs²/mm) |
| --- | --- | --- | --- |
| 589 | 1.863 | 2.005 | 540 |
| 656 | 1.850 | 1.958 | 439 |
| 1064 | 1.818 | 1.854 | 212 |
| 1550 | 1.809 | 1.825 | 135 |
| 2500 | 1.805 | 1.810 | 80 |

#### Excitons

The band structure's run gave the edges' curvatures along x, y and z, as inverse masses in units of the free electron's: 0.367, 0.630, 1.029 for holes and 0.619, 1.449, 0.945 for electrons. Their means are 0.675 and 1.004, so the reduced mass is μ = 1/(0.675 + 1.004) = 0.595. With the electronic permittivity ε = 3.25, the hydrogen model binds an exciton by 13.606 eV × μ/ε² = 769 meV, at a radius of 0.529 Å × ε/μ = 2.9 Å. That radius is under 8 Å, the least at which the model is trusted here, so the number only says that the exciton is tightly bound.

#### As a solar absorber

A film of thickness d with a mirror behind it absorbs the share 1 − exp(−2αd) of each energy in the standard spectrum AM1.5G (ASTM G173, 1000 W/m²), which gives its short-circuit current J. Its dark current is taken as the emission of a perfect absorber with its gap of 3.0316 eV, without spin–orbit coupling, at 300 K: J₀ = 2πq (kT)³ (x² + 2x + 2) exp(−x)/(h³c²) = 4.51e-45 mA/cm², with q the electron's charge and x the gap over kT. So a weak edge lowers the current, and isn't allowed to raise the open-circuit voltage, V = kT ln(J/J₀ + 1)/q. The efficiency is the greatest power on the diode's curve, J × V × the fill factor, over the sunlight's. All the sunlight above the gap would give 1.7 mA/cm² and 4.2%, which is Shockley and Queisser's limit. Defects, reflection and transport are left out.

| Thickness (nm) | J (mA/cm²) | Share of the light above the gap (%) | V (V) | Fill factor | Efficiency (%) |
| --- | --- | --- | --- | --- | --- |
| 50 | 0.03 | 2 | 2.546 | 0.944 | 0.1 |
| 100 | 0.05 | 3 | 2.563 | 0.944 | 0.1 |
| 200 | 0.09 | 6 | 2.579 | 0.944 | 0.2 |
| 500 | 0.19 | 11 | 2.597 | 0.945 | 0.5 |
| 1000 | 0.29 | 17 | 2.608 | 0.945 | 0.7 |
| 2000 | 0.43 | 25 | 2.618 | 0.945 | 1.1 |
| 5000 | 0.63 | 37 | 2.628 | 0.945 | 1.6 |

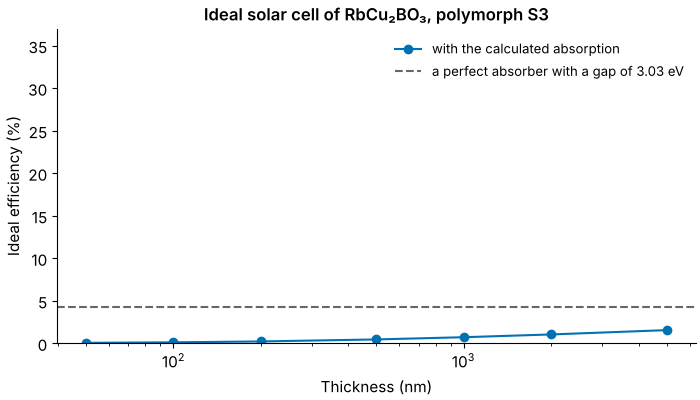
An ideal solar cell's efficiency against the film's thickness, with two passes of the light and a perfect absorber's dark current.

#### Error bars

Each value was found again from the coarser mesh's spectrum, and with the gap raised by its own error bar. Its error bar is the root of the sum of the two changes' squares. That covers the sampling of the Brillouin zone alone. The last column has each value with r²SCAN+rVV10's own gap, and so shows how much it hangs on the functional. Neither covers excitons, local fields or the lattice's motion.

|  | Finer mesh | Coarser mesh | Gap raised by its error bar | ± | With no shift |
| --- | --- | --- | --- | --- | --- |
| Mean electronic permittivity after the shift | 3.246 | 3.237 | 3.244 | 0.008 | 3.657 |
| Least principal permittivity | 3.125 | 3.116 | 3.124 | 0.010 | 3.469 |
| Greatest principal permittivity | 3.454 | 3.449 | 3.452 | 0.005 | 3.935 |
| Mean index at 589 nm | 1.8622 | 1.8602 | 1.8614 | 0.0022 | – |
| Birefringence at 589 nm without local fields | 0.1176 | 0.1206 | 0.1173 | 0.0030 | – |
| Abbe number | 17.4 | 17.2 | 17.5 | 0.2 | – |
| Energy at which absorption first reaches 1 per µm (eV) | 3.827 | 3.827 | 3.833 | 0.007 | 2.673 |
| Absorption 0.5 eV above the least direct gap (1/µm) | 0.12 | 0.15 | 0.12 | 0.02 | 0.08 |
| Absorption 1 eV above the least direct gap (1/µm) | 2.89 | 4.18 | 2.86 | 1.28 | 1.97 |
| Ideal solar efficiency of a 500 nm film (%) | 0.46 | 0.47 | 0.45 | 0.01 | 7.11 |
| Ideal solar efficiency of a 2 µm film (%) | 1.05 | 1.04 | 1.03 | 0.02 | 10.66 |
| Solar limit of a perfect absorber with the same gap (%) | 4.24 | 4.24 | 4.16 | 0.08 | 26.19 |
| Reflectance at 589 nm (%) | 9.08 | 9.05 | 9.07 | 0.03 | 11.89 |

The error bar of HSE06's gaps is the 0.0071 eV between its two meshes, and covers the mesh alone.

#### Limits

The shift rests on HSE06. Another hybrid can give another gap, which the error bars don't cover.

The exciton's radius is too small for the hydrogen model, so its binding is only a rough size.

Local fields differ between the axes, so they can change the birefringence by far more than its error bar here. A self-consistent response to a field includes them, and this spectrum doesn't.



Further known sources of error: the limited number of empty bands.

## The gap against temperature of RbCu2BO3 in polymorph S3

Structure: S3 (C2221), 28 atoms

Atoms move even at 0 K, and that moves the band edges. The shift is found here by freezing the motion. In a supercell every phonon is given its root mean square amplitude at a temperature, with a random sign, and DFT gives the levels of that one arrangement. Each pattern of signs is calculated forward and reversed, which cancels every term that is odd in the displacements, and several patterns show how much is left of the cross terms between modes. The same signs serve at every temperature. Freezing the atoms is sound between levels that lie far more than a phonon's energy apart, and is rough for closer ones.

The levels are from VASP with r²SCAN+rVV10 at a cutoff of 500 eV. The density is summed at the one wave vector (¼, ¼, ¼) of the supercell, which can split degenerate levels a little, and the wave vectors of the band edges are added with no weight. The weighted point alone sets the Fermi level, so the occupations that VASP prints at the others mean nothing, and the edges are found by counting bands. Only differences from the same supercell at rest are used. A single edge's shift is measured from the cell's mean electrostatic potential, and only the gap's is free of that reference.

### The supercells and their phonons

A displaced supercell samples only the phonons whose waves fit it, so it should be wide in every direction. Among the multiples of the cell of its size, the roundest was taken, and a smaller one to show how much the size matters.

| Supercell | Atoms | Rows, in the cell's vectors | Lengths (Å) | Volume (Å³) |
| --- | --- | --- | --- | --- |
| Main | 112 | −1 −1 −1; −1 −1 1; −2 0 0 | 12.74, 12.74, 13.85 | 1795 |
| Small | 56 | −1 −1 0; −1 1 0; −1 0 −1 | 7.97, 11.32, 12.12 | 898 |

The phonons come from PET-MAD, a potential learned from r²SCAN, which is the one meant here unless another is named, by displacements of 0.02 Å at DFT's lattice. Its atoms were first relaxed, and moved by at most 0.122 Å. The modes are then laid on DFT's own positions. The main supercell has 333 modes besides the translations, all real. Their frequencies in THz are:

```
1.01 1.10 1.11 1.29 1.31 1.32 1.32 1.34 1.40 1.43 1.43 1.44 1.45 1.47 1.48 1.55
1.70 1.72 1.72 1.73 1.74 1.77 1.79 1.80 1.81 1.83 1.83 1.83 1.84 1.93 1.95 1.98
2.04 2.07 2.08 2.09 2.15 2.16 2.16 2.17 2.24 2.24 2.24 2.28 2.31 2.37 2.42 2.49
2.49 2.53 2.53 2.54 2.56 2.58 2.63 2.66 2.83 2.85 2.85 2.86 2.87 2.89 2.90 2.95
2.97 3.03 3.04 3.04 3.04 3.04 3.10 3.14 3.16 3.20 3.20 3.20 3.21 3.22 3.33 3.33
3.34 3.34 3.35 3.35 3.36 3.37 3.45 3.52 3.52 3.52 3.52 3.56 3.61 3.61 3.63 3.67
3.71 3.76 3.78 3.79 3.79 3.79 3.80 3.81 3.87 3.87 3.87 3.89 3.95 4.08 4.14 4.14
4.14 4.19 4.20 4.20 4.22 4.23 4.28 4.29 4.34 4.35 4.36 4.36 4.41 4.42 4.42 4.43
4.44 4.47 4.48 4.55 4.56 4.91 4.92 4.92 4.92 5.00 5.11 5.15 5.19 5.21 5.48 5.60
5.61 5.61 5.62 5.65 5.65 5.74 5.79 5.83 5.84 5.84 5.86 5.86 5.88 6.07 6.07 6.08
6.09 6.09 6.13 6.45 6.50 6.72 6.78 6.78 6.82 6.84 6.96 7.00 7.01 7.03 7.03 7.05
7.08 7.08 7.09 7.18 7.26 7.26 7.27 7.27 7.48 7.86 7.90 8.30 8.31 9.26 9.40 9.87
9.93 10.48 10.48 10.48 10.48 10.63 10.64 10.66 10.66 11.28 11.37 11.57 11.62 11.66 11.73 11.74
11.81 12.44 12.44 12.45 12.45 13.39 13.40 13.40 13.40 13.66 13.85 13.92 13.95 14.30 14.47 14.89
15.09 15.88 15.89 15.91 15.92 16.13 16.13 16.15 16.15 17.09 17.18 17.32 17.37 19.12 19.14 19.20
19.20 19.34 19.35 19.39 19.39 19.64 19.66 19.66 19.70 19.70 19.73 19.82 19.87 20.17 20.23 20.31
20.31 20.64 20.64 20.65 20.65 20.80 20.81 20.81 20.81 20.90 20.94 21.28 21.36 21.37 21.44 21.57
21.64 21.73 21.73 21.74 21.74 21.84 21.88 21.94 21.94 21.97 21.97 22.35 22.36 28.55 28.68 28.74
28.77 28.79 28.79 28.81 28.81 28.82 28.85 28.85 28.87 28.88 28.89 29.01 29.15 34.95 34.98 35.40
35.42 35.42 35.43 35.43 35.59 35.72 35.95 35.96 35.97 35.98 36.10 36.22 36.23 38.99 39.26 39.30
39.30 39.38 39.39 39.45 39.47 39.56 39.67 40.00 40.01 40.07 40.08 40.42 40.53
```

A mode of angular frequency ω has the mean square amplitude σ² = (ħ/2ω) coth(ħω/2kT), in coordinates weighted by the square root of the mass. Summed over the modes, that gives each element's root mean square displacement along one axis, in pm:

| T (K) | B | O | Cu | Rb |
| --- | --- | --- | --- | --- |
| 0 | 5.5 | 6.3 | 4.8 | 4.9 |
| 75 | 6.1 | 7.3 | 6.0 | 6.6 |
| 150 | 7.1 | 8.9 | 7.9 | 8.9 |
| 300 | 9.1 | 11.9 | 10.9 | 12.4 |
| 600 | 12.3 | 16.5 | 15.3 | 17.5 |

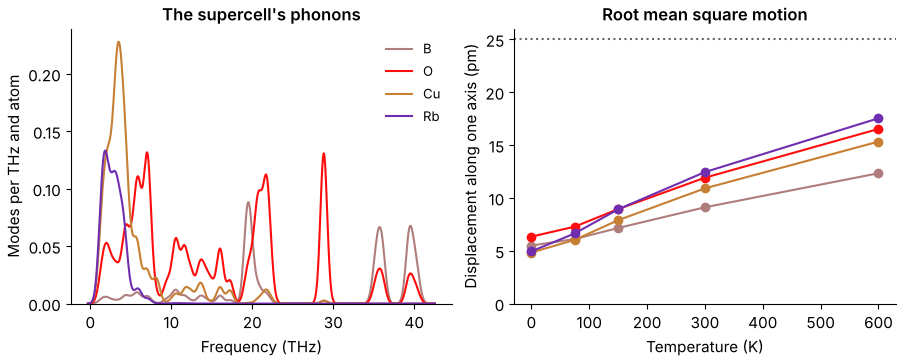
The phonons from which the supercell of 112 atoms is displaced, divided among the elements by their shares of each mode's kinetic energy (left), and each element's harmonic motion (right). Temperatures at which any element passes the dotted line aren't used.

Harmonic motion is taken as a guide only up to 25 pm, and the supercells are displaced as at 0, 300 and 600 K.

### The main supercell, of 112 atoms

At rest its 832 electrons fill 416 bands. VASP's settings, its cycles and its levels round the gap were:

```
ENCUT = 500
EDIFF = 3.36e-05
NBANDS = 517
ISMEAR = 0
SIGMA = 0.02
METAGGA = R2SCAN
LUSE_VDW = True
BPARAM = 11.95
CPARAM = 0.0093
ISYM = -1
```

```
       N       E                     dE             d eps       ncg     rms          rms(c)
DAV:   1    -0.115579402392E+04   -0.11558E+04   -0.43502E-04  3045   0.582E-02    0.137E-01
DAV:   2    -0.115579403604E+04   -0.12126E-04   -0.84228E-05  1830   0.267E-02    0.960E-02
DAV:   3    -0.115579403048E+04    0.55660E-05   -0.12247E-05  1290   0.105E-02    0.905E-02
DAV:   4    -0.115579402700E+04    0.34785E-05   -0.15468E-05  1275   0.205E-02    0.693E-02
DAV:   5    -0.115579402467E+04    0.23304E-05   -0.13661E-05  1260   0.957E-03    0.485E-02
DAV:   6    -0.115579403170E+04   -0.70367E-05   -0.79752E-06  1215   0.125E-02    0.173E-02
DAV:   7    -0.115579404063E+04   -0.89237E-05   -0.71678E-06  1185   0.757E-03    0.341E-02
DAV:   8    -0.115579404227E+04   -0.16453E-05   -0.54918E-06  1185   0.817E-03    0.496E-02
DAV:   9    -0.115579403910E+04    0.31762E-05   -0.52593E-06  1185   0.827E-03    0.571E-02
DAV:  10    -0.115579403710E+04    0.19920E-05   -0.45131E-06  1185   0.672E-03    0.669E-02
DAV:  11    -0.115579403811E+04   -0.10085E-05   -0.35802E-06  1185   0.533E-03    0.764E-02
DAV:  12    -0.115579403765E+04    0.46176E-06   -0.33612E-06  1185   0.538E-03
   1 F= -.11557940E+04 E0= -.11557940E+04  d E =-.248242E-17
```

```
 k-point     2 :       0.0000    0.0000    0.0000
  band No.  band energies     occupation
    411       1.7224      2.00000
    412       1.7224      2.00000
    413       1.7224      2.00000
    414       1.8098      2.00000
    415       1.8196      2.00000
    416       2.2046      2.00000
    417       4.0490      0.00000
    418       4.2807      0.00000
    419       4.7441      0.00000
    420       4.7442      0.00000
    421       4.7443      0.00000
    422       4.7443      0.00000
```

In the supercell's zone the valence edge lies at Γ, and the conduction edge at Γ. The gap at rest is 4.0490 − 2.2046 = 1.8444 eV, the energy is −1155.7940 eV, and the root mean square force 0.007 eV/Å.

Vibrations mix levels that are closer than a phonon's energy, which here reaches 168 meV. So each edge is followed as the mean of a group of levels, cut off at the widest spacing that starts within 100 meV of the edge and ends beyond 35 meV. That is one level for the valence edge, at 2.2046 eV, and one level for the conduction edge, at 4.0490 eV. Their separation at rest is 1.8444 eV, and its change is taken as the gap's shift.

#### Main supercell at 0 K

Pattern 1, forward: 12 cycles, energy −1151.6680 eV, root mean square force 0.997 eV/Å.

```
 k-point     2 :       0.0000    0.0000    0.0000
  band No.  band energies     occupation
    411       1.7052      2.00000
    412       1.7415      2.00000
    413       1.8153      2.00000
    414       1.8532      2.00000
    415       1.8745      2.00000
    416       2.2280      2.00000
    417       3.9964      0.00000
    418       4.2751      0.00000
    419       4.5896      0.00000
    420       4.6469      0.00000
    421       4.7233      0.00000
    422       4.7777      0.00000
```

Pattern 1, reversed: 12 cycles, energy −1151.5037 eV, root mean square force 1.079 eV/Å.

```
 k-point     2 :       0.0000    0.0000    0.0000
  band No.  band energies     occupation
    411       1.6765      2.00000
    412       1.7339      2.00000
    413       1.7694      2.00000
    414       1.8386      2.00000
    415       1.8810      2.00000
    416       2.2103      2.00000
    417       3.9857      0.00000
    418       4.2369      0.00000
    419       4.5433      0.00000
    420       4.6257      0.00000
    421       4.7110      0.00000
    422       4.7445      0.00000
```

Pattern 2, forward: 27 cycles, energy −1151.6453 eV, root mean square force 1.015 eV/Å.

```
 k-point     2 :       0.0000    0.0000    0.0000
  band No.  band energies     occupation
    411       1.6902      2.00000
    412       1.7661      2.00000
    413       1.7922      2.00000
    414       1.8294      2.00000
    415       1.8958      2.00000
    416       2.2309      2.00000
    417       3.9907      0.00000
    418       4.2655      0.00000
    419       4.5446      0.00000
    420       4.6676      0.00000
    421       4.7031      0.00000
    422       4.7246      0.00000
```

Pattern 2, reversed: 17 cycles, energy −1151.5160 eV, root mean square force 1.048 eV/Å.

```
 k-point     2 :       0.0000    0.0000    0.0000
  band No.  band energies     occupation
    411       1.7052      2.00000
    412       1.7644      2.00000
    413       1.7709      2.00000
    414       1.8603      2.00000
    415       1.8891      2.00000
    416       2.2185      2.00000
    417       3.9782      0.00000
    418       4.2362      0.00000
    419       4.5376      0.00000
    420       4.5896      0.00000
    421       4.7042      0.00000
    422       4.7457      0.00000
```

Pattern 3, forward: 15 cycles, energy −1151.5463 eV, root mean square force 1.072 eV/Å.

```
 k-point     2 :       0.0000    0.0000    0.0000
  band No.  band energies     occupation
    411       1.6984      2.00000
    412       1.7133      2.00000
    413       1.7739      2.00000
    414       1.7981      2.00000
    415       1.8577      2.00000
    416       2.1836      2.00000
    417       3.9559      0.00000
    418       4.2160      0.00000
    419       4.5133      0.00000
    420       4.5852      0.00000
    421       4.6584      0.00000
    422       4.7033      0.00000
```

Pattern 3, reversed: 12 cycles, energy −1151.6906 eV, root mean square force 1.002 eV/Å.

```
 k-point     2 :       0.0000    0.0000    0.0000
  band No.  band energies     occupation
    411       1.7344      2.00000
    412       1.7544      2.00000
    413       1.7768      2.00000
    414       1.8065      2.00000
    415       1.8921      2.00000
    416       2.2303      2.00000
    417       4.0277      0.00000
    418       4.3017      0.00000
    419       4.6436      0.00000
    420       4.7281      0.00000
    421       4.7462      0.00000
    422       4.7650      0.00000
```

| Pattern | Separation, forward (eV) | Reversed (eV) | Their mean (eV) | Less that at rest (meV) | Valence edge's shift (meV) | Conduction edge's shift (meV) |
| --- | --- | --- | --- | --- | --- | --- |
| 1 | 1.7684 | 1.7754 | 1.7719 | −72.5 | +14.5 | −58.0 |
| 2 | 1.7598 | 1.7597 | 1.7597 | −84.7 | +20.1 | −64.6 |
| 3 | 1.7723 | 1.7974 | 1.7849 | −59.6 | +2.3 | −57.2 |

The mean shift of the gap is −72.2 meV, with a standard error of 7.2 meV over the 3 patterns.

#### Main supercell at 300 K

Pattern 1, forward: 21 cycles, energy −1149.6799 eV, root mean square force 1.025 eV/Å.

```
 k-point     2 :       0.0000    0.0000    0.0000
  band No.  band energies     occupation
    411       1.7237      2.00000
    412       1.7697      2.00000
    413       1.8274      2.00000
    414       1.8472      2.00000
    415       1.8732      2.00000
    416       2.2054      2.00000
    417       3.9318      0.00000
    418       4.3044      0.00000
    419       4.5401      0.00000
    420       4.5431      0.00000
    421       4.6959      0.00000
    422       4.7143      0.00000
```

Pattern 1, reversed: 17 cycles, energy −1149.5783 eV, root mean square force 1.110 eV/Å.

```
 k-point     2 :       0.0000    0.0000    0.0000
  band No.  band energies     occupation
    411       1.6865      2.00000
    412       1.7051      2.00000
    413       1.7837      2.00000
    414       1.8477      2.00000
    415       1.8869      2.00000
    416       2.1920      2.00000
    417       3.9345      0.00000
    418       4.1977      0.00000
    419       4.4604      0.00000
    420       4.5967      0.00000
    421       4.6803      0.00000
    422       4.6860      0.00000
```

Pattern 2, forward: 26 cycles, energy −1149.7627 eV, root mean square force 1.024 eV/Å.

```
 k-point     2 :       0.0000    0.0000    0.0000
  band No.  band energies     occupation
    411       1.6891      2.00000
    412       1.7613      2.00000
    413       1.8152      2.00000
    414       1.8437      2.00000
    415       1.9167      2.00000
    416       2.2102      2.00000
    417       3.9126      0.00000
    418       4.2826      0.00000
    419       4.4421      0.00000
    420       4.5733      0.00000
    421       4.6330      0.00000
    422       4.6538      0.00000
```

Pattern 2, reversed: 27 cycles, energy −1149.2646 eV, root mean square force 1.100 eV/Å.

```
 k-point     2 :       0.0000    0.0000    0.0000
  band No.  band energies     occupation
    411       1.7283      2.00000
    412       1.7531      2.00000
    413       1.7680      2.00000
    414       1.8565      2.00000
    415       1.9143      2.00000
    416       2.2013      1.99995
    417       3.9074      0.00000
    418       4.1951      0.00000
    419       4.4243      0.00000
    420       4.5188      0.00000
    421       4.6253      0.00000
    422       4.7061      0.00000
```

Pattern 3, forward: 16 cycles, energy −1149.6529 eV, root mean square force 1.107 eV/Å.

```
 k-point     2 :       0.0000    0.0000    0.0000
  band No.  band energies     occupation
    411       1.7065      2.00000
    412       1.7310      2.00000
    413       1.7723      2.00000
    414       1.8166      2.00000
    415       1.8703      2.00000
    416       2.1696      1.99976
    417       3.8903      0.00000
    418       4.1632      0.00000
    419       4.4082      0.00000
    420       4.5184      0.00000
    421       4.6156      0.00000
    422       4.6540      0.00000
```

Pattern 3, reversed: 24 cycles, energy −1149.8313 eV, root mean square force 1.020 eV/Å.

```
 k-point     2 :       0.0000    0.0000    0.0000
  band No.  band energies     occupation
    411       1.7279      2.00000
    412       1.7545      2.00000
    413       1.7799      2.00000
    414       1.8176      2.00000
    415       1.8904      2.00000
    416       2.2192      2.00000
    417       3.9743      0.00000
    418       4.3045      0.00000
    419       4.5483      0.00000
    420       4.6656      0.00000
    421       4.6873      0.00000
    422       4.7233      0.00000
```

| Pattern | Separation, forward (eV) | Reversed (eV) | Their mean (eV) | Less that at rest (meV) | Valence edge's shift (meV) | Conduction edge's shift (meV) |
| --- | --- | --- | --- | --- | --- | --- |
| 1 | 1.7264 | 1.7425 | 1.7344 | −110.0 | −5.9 | −115.9 |
| 2 | 1.7024 | 1.7061 | 1.7043 | −140.2 | +1.1 | −139.0 |
| 3 | 1.7207 | 1.7551 | 1.7379 | −106.5 | −10.2 | −116.7 |

The mean shift of the gap is −118.9 meV, with a standard error of 10.7 meV over the 3 patterns.

#### Main supercell at 600 K

Pattern 1, forward: 18 cycles, energy −1146.0901 eV, root mean square force 1.148 eV/Å.

```
 k-point     2 :       0.0000    0.0000    0.0000
  band No.  band energies     occupation
    411       1.7462      2.00000
    412       1.7961      2.00000
    413       1.8344      2.00000
    414       1.8571      2.00000
    415       1.8847      2.00000
    416       2.1814      2.00000
    417       3.8425      0.00000
    418       4.3009      0.00000
    419       4.4042      0.00000
    420       4.4694      0.00000
    421       4.6337      0.00000
    422       4.6530      0.00000
```

Pattern 1, reversed: 23 cycles, energy −1146.0378 eV, root mean square force 1.240 eV/Å.

```
 k-point     2 :       0.0000    0.0000    0.0000
  band No.  band energies     occupation
    411       1.6854      2.00000
    412       1.7264      2.00000
    413       1.8250      2.00000
    414       1.8779      2.00000
    415       1.8977      2.00000
    416       2.1747      2.00000
    417       3.8476      0.00000
    418       4.1592      0.00000
    419       4.3378      0.00000
    420       4.5429      0.00000
    421       4.6118      0.00000
    422       4.6232      0.00000
```

Pattern 2, forward: 30 cycles, energy −1145.7787 eV, root mean square force 1.181 eV/Å.

```
 k-point     2 :       0.0000    0.0000    0.0000
  band No.  band energies     occupation
    411       1.7514      2.00000
    412       1.7798      2.00000
    413       1.8346      2.00000
    414       1.8674      2.00000
    415       1.9993      2.00000
    416       2.2037      2.00000
    417       3.8015      0.00000
    418       4.2489      0.00000
    419       4.3173      0.00000
    420       4.4338      0.00000
    421       4.5311      0.00000
    422       4.5581      0.00000
```

Pattern 2, reversed: 15 cycles, energy −1145.1287 eV, root mean square force 1.247 eV/Å.

```
 k-point     2 :       0.0000    0.0000    0.0000
  band No.  band energies     occupation
    411       1.7268      2.00000
    412       1.7646      2.00000
    413       1.7817      2.00000
    414       1.8563      2.00000
    415       1.9383      2.00000
    416       2.1846      2.00000
    417       3.8043      0.00000
    418       4.1458      0.00000
    419       4.2851      0.00000
    420       4.4150      0.00000
    421       4.5308      0.00000
    422       4.6168      0.00000
```

Pattern 3, forward: 16 cycles, energy −1145.9835 eV, root mean square force 1.265 eV/Å.

```
 k-point     2 :       0.0000    0.0000    0.0000
  band No.  band energies     occupation
    411       1.7093      2.00000
    412       1.7389      2.00000
    413       1.7884      2.00000
    414       1.8296      2.00000
    415       1.8858      2.00000
    416       2.1544      2.00000
    417       3.7665      0.00000
    418       4.0425      0.00000
    419       4.2783      0.00000
    420       4.4619      0.00000
    421       4.5434      0.00000
    422       4.5744      0.00000
```

Pattern 3, reversed: 26 cycles, energy −1146.2777 eV, root mean square force 1.148 eV/Å.

```
 k-point     2 :       0.0000    0.0000    0.0000
  band No.  band energies     occupation
    411       1.7383      2.00000
    412       1.7655      2.00000
    413       1.7914      2.00000
    414       1.8321      2.00000
    415       1.8966      2.00000
    416       2.2051      1.99947
    417       3.9006      0.00000
    418       4.2928      0.00000
    419       4.4200      0.00000
    420       4.5935      0.00000
    421       4.6188      0.00000
    422       4.6753      0.00000
```

| Pattern | Separation, forward (eV) | Reversed (eV) | Their mean (eV) | Less that at rest (meV) | Valence edge's shift (meV) | Conduction edge's shift (meV) |
| --- | --- | --- | --- | --- | --- | --- |
| 1 | 1.6611 | 1.6729 | 1.6670 | −177.4 | −26.6 | −204.0 |
| 2 | 1.5978 | 1.6197 | 1.6087 | −235.7 | −10.5 | −246.1 |
| 3 | 1.6121 | 1.6955 | 1.6538 | −190.6 | −24.9 | −215.5 |

The mean shift of the gap is −201.2 meV, with a standard error of 17.6 meV over the 3 patterns.

### The small supercell, of 56 atoms

At rest its 416 electrons fill 208 bands. VASP's settings, its cycles and its levels round the gap were:

```
ENCUT = 500
EDIFF = 1.68e-05
NBANDS = 259
ISMEAR = 0
SIGMA = 0.02
METAGGA = R2SCAN
LUSE_VDW = True
BPARAM = 11.95
CPARAM = 0.0093
ISYM = -1
```

```
       N       E                     dE             d eps       ncg     rms          rms(c)
DAV:   1     0.447993341249E+04    0.44799E+04   -0.19774E+05  1080   0.152E+03
DAV:   2     0.373138580995E+02   -0.44426E+04   -0.41347E+04  1455   0.573E+02
DAV:   3    -0.728902109553E+03   -0.76622E+03   -0.74260E+03  1860   0.236E+02
DAV:   4    -0.776915636957E+03   -0.48014E+02   -0.47009E+02  1695   0.664E+01
DAV:   5    -0.780705687101E+03   -0.37901E+01   -0.37668E+01  1875   0.175E+01
DAV:   6    -0.781102646156E+03   -0.39696E+00   -0.39664E+00  2100   0.459E+00    0.227E+02
DAV:   7    -0.613190903441E+03    0.16791E+03   -0.81598E+01  1290   0.363E+01    0.538E+01
DAV:   8    -0.602705324200E+03    0.10486E+02   -0.11769E+01  1920   0.113E+01    0.560E+01
DAV:   9    -0.584125905594E+03    0.18579E+02   -0.23329E+01  1860   0.210E+01    0.458E+01
DAV:  10    -0.577818074646E+03    0.63078E+01   -0.30029E+01  1965   0.216E+01    0.304E+01
DAV:  11    -0.578054278747E+03   -0.23620E+00   -0.81786E+00  1455   0.196E+01    0.159E+01
DAV:  12    -0.578294470869E+03   -0.24019E+00   -0.35037E+00  1815   0.972E+00    0.162E+01
DAV:  13    -0.578047210976E+03    0.24726E+00   -0.11530E+00  1485   0.513E+00    0.149E+01
DAV:  14    -0.577951981223E+03    0.95230E-01   -0.47525E-01  1800   0.307E+00    0.157E+01
DAV:  15    -0.577955576514E+03   -0.35953E-02   -0.83296E-02  1545   0.192E+00    0.154E+01
DAV:  16    -0.577960576283E+03   -0.49998E-02   -0.28951E-02  1785   0.595E-01    0.144E+01
DAV:  17    -0.577874268275E+03    0.86308E-01   -0.35371E-01  2010   0.337E+00    0.161E+00
DAV:  18    -0.577884956836E+03   -0.10689E-01   -0.49777E-02  1260   0.931E-01    0.121E+00
DAV:  19    -0.577883707520E+03    0.12493E-02   -0.53552E-03  1800   0.354E-01    0.123E+00
DAV:  20    -0.577883034889E+03    0.67263E-03   -0.20535E-03  1920   0.225E-01    0.729E-01
DAV:  21    -0.577882110719E+03    0.92417E-03   -0.11202E-02  1815   0.770E-01    0.682E-01
DAV:  22    -0.577882478687E+03   -0.36797E-03   -0.51235E-03  1395   0.266E-01    0.414E-01
DAV:  23    -0.577882185100E+03    0.29359E-03   -0.96063E-04  1830   0.142E-01    0.470E-01
DAV:  24    -0.577881930619E+03    0.25448E-03   -0.78123E-04  1665   0.109E-01    0.362E-01
DAV:  25    -0.577881972516E+03   -0.41897E-04   -0.34742E-04  1575   0.105E-01    0.298E-01
DAV:  26    -0.577881885650E+03    0.86866E-04   -0.26529E-04  1815   0.914E-02    0.168E-01
DAV:  27    -0.577881898297E+03   -0.12647E-04   -0.17872E-04  1200   0.937E-02    0.131E-01
DAV:  28    -0.577881899396E+03   -0.10994E-05   -0.34488E-05   885   0.448E-02
   1 F= -.57788190E+03 E0= -.57788190E+03  d E =-.114180E-16
```

```
 k-point     2 :       0.0000    0.0000    0.0000
  band No.  band energies     occupation
    203       1.3956      2.00000
    204       1.4675      2.00000
    205       1.5161      2.00000
    206       1.6445      2.00000
    207       1.6445      2.00000
    208       2.2016      1.94823
    209       4.0464      0.00000
    210       4.6691      0.00000
    211       4.6692      0.00000
    212       4.8161      0.00000
    213       5.0125      0.00000
    214       5.0355      0.00000
```

In the supercell's zone the valence edge lies at Γ, and the conduction edge at Γ. The gap at rest is 4.0464 − 2.2016 = 1.8448 eV, the energy is −577.8819 eV, and the root mean square force 0.006 eV/Å.

Vibrations mix levels that are closer than a phonon's energy, which here reaches 168 meV. So each edge is followed as the mean of a group of levels, cut off at the widest spacing that starts within 100 meV of the edge and ends beyond 35 meV. That is one level for the valence edge, at 2.2016 eV, and one level for the conduction edge, at 4.0464 eV. Their separation at rest is 1.8448 eV, and its change is taken as the gap's shift.

#### Small supercell at 300 K

Pattern 1, forward: 21 cycles, energy −574.8932 eV, root mean square force 1.048 eV/Å.

```
 k-point     2 :       0.0000    0.0000    0.0000
  band No.  band energies     occupation
    203       1.4559      2.00000
    204       1.4824      2.00000
    205       1.6065      2.00000
    206       1.6588      2.00000
    207       1.7257      2.00000
    208       2.1732      2.00000
    209       3.9929      0.00000
    210       4.5911      0.00000
    211       4.7895      0.00000
    212       4.8249      0.00000
    213       4.9186      0.00000
    214       5.0055      0.00000
```

Pattern 1, reversed: 18 cycles, energy −574.7679 eV, root mean square force 1.045 eV/Å.

```
 k-point     2 :       0.0000    0.0000    0.0000
  band No.  band energies     occupation
    203       1.4187      2.00000
    204       1.4816      2.00000
    205       1.5317      2.00000
    206       1.6129      2.00000
    207       1.6735      2.00000
    208       2.1821      2.00000
    209       3.9073      0.00000
    210       4.5165      0.00000
    211       4.6111      0.00000
    212       4.7397      0.00000
    213       4.8030      0.00000
    214       4.8480      0.00000
```

Pattern 2, forward: 19 cycles, energy −574.8069 eV, root mean square force 1.112 eV/Å.

```
 k-point     2 :       0.0000    0.0000    0.0000
  band No.  band energies     occupation
    203       1.4251      2.00000
    204       1.4928      2.00000
    205       1.5529      2.00000
    206       1.6901      2.00000
    207       1.8149      2.00000
    208       2.1618      2.00000
    209       3.8946      0.00000
    210       4.5241      0.00000
    211       4.5509      0.00000
    212       4.6682      0.00000
    213       4.7634      0.00000
    214       4.8828      0.00000
```

Pattern 2, reversed: 18 cycles, energy −574.8102 eV, root mean square force 1.092 eV/Å.

```
 k-point     2 :       0.0000    0.0000    0.0000
  band No.  band energies     occupation
    203       1.5177      2.00000
    204       1.5595      2.00000
    205       1.5959      2.00000
    206       1.7156      2.00000
    207       1.8362      2.00000
    208       2.2043      1.98765
    209       3.9172      0.00000
    210       4.4965      0.00000
    211       4.5978      0.00000
    212       4.7044      0.00000
    213       4.8192      0.00000
    214       4.9477      0.00000
```

| Pattern | Separation, forward (eV) | Reversed (eV) | Their mean (eV) | Less that at rest (meV) | Valence edge's shift (meV) | Conduction edge's shift (meV) |
| --- | --- | --- | --- | --- | --- | --- |
| 1 | 1.8197 | 1.7252 | 1.7725 | −72.4 | −24.0 | −96.3 |
| 2 | 1.7328 | 1.7129 | 1.7228 | −122.0 | −18.6 | −140.5 |

The mean shift of the gap is −97.2 meV, with a standard error of 24.8 meV over the 2 patterns.

### Wider groups of levels

Displacements also make the edge's levels repel those a little further out. That narrows the gap in the real crystal too, but a supercell holds only a few of those levels, and one that happens to lie close can push far too hard. In a flat band the outermost level is also just that of the site which the displacements favour most. The mean of a wider group, cut off at the widest spacing between 0.15 and 0.35 eV from the edge, has none of these effects among its own levels, real or not, though it keeps those with deeper ones, and may take in other bands that move differently. Its difference from the edge's own shift is counted as an error. In the main supercell the wide groups have 1 and 2 of the valence and conduction levels, whose means lie 1.9603 eV apart at rest. In the small supercell the wide groups have 1 and 1 of the valence and conduction levels, whose means lie 1.8448 eV apart at rest.

| Supercell | T (K) | Pattern | Separation, forward (eV) | Reversed (eV) | Their mean less that at rest (meV) |
| --- | --- | --- | --- | --- | --- |
| Main | 0 | 1 | 1.9077 | 1.9010 | −55.9 |
| Main | 0 | 2 | 1.8972 | 1.8887 | −67.3 |
| Main | 0 | 3 | 1.9024 | 1.9344 | −41.9 |
| Main | 300 | 1 | 1.9127 | 1.8741 | −66.9 |
| Main | 300 | 2 | 1.8874 | 1.8499 | −91.6 |
| Main | 300 | 3 | 1.8571 | 1.9202 | −71.6 |
| Main | 600 | 1 | 1.8903 | 1.8287 | −100.8 |
| Main | 600 | 2 | 1.8215 | 1.7905 | −154.3 |
| Main | 600 | 3 | 1.7501 | 1.8916 | −139.4 |
| Small | 300 | 1 | 1.8197 | 1.7252 | −72.4 |
| Small | 300 | 2 | 1.7328 | 1.7129 | −122.0 |

### The amplitudes against DFT's forces

The displaced supercells also test the amplitudes. DFT's forces F do the work W = −F·u against the displacements u, which for harmonic motion is twice the energy E above rest. So 2E − W/2 is the quadratic part of DFT's energy, which should equal the potential's harmonic energy, and W/2 − E is the quartic part.

| T (K) | Pattern | Potential's harmonic energy (eV) | E, mean of the pair (eV) | W, mean of the pair (eV) | Quadratic part (eV) | Quartic part (eV) |
| --- | --- | --- | --- | --- | --- | --- |
| 0 | 1 | 4.169 | 4.208 | 8.412 | 4.210 | −0.002 |
| 0 | 2 | 4.169 | 4.213 | 8.421 | 4.216 | −0.003 |
| 0 | 3 | 4.169 | 4.176 | 8.372 | 4.165 | 0.010 |
| 300 | 1 | 6.222 | 6.165 | 12.399 | 6.130 | 0.034 |
| 300 | 2 | 6.222 | 6.280 | 12.925 | 6.098 | 0.182 |
| 300 | 3 | 6.222 | 6.052 | 12.333 | 5.937 | 0.115 |
| 600 | 1 | 9.762 | 9.730 | 19.844 | 9.538 | 0.192 |
| 600 | 2 | 9.762 | 10.340 | 22.785 | 9.288 | 1.052 |
| 600 | 3 | 9.762 | 9.663 | 20.241 | 9.206 | 0.457 |

The mean work over twice the potential's mean harmonic energy is r = 1.008 at 0 K, r = 1.009 at 300 K and r = 1.073 at 600 K. A ratio above 1, from either part, means that DFT's own amplitudes would be smaller. Their squares, and with them the shift, go as 1/√r at 0 K and nearer to 1/r when warm.

### Polar waves longer than the supercell

A periodic supercell holds no wave longer than itself, and so misses the long-range field of those longitudinal optical phonons, which binds a free electron and a free hole. That part is added by Fröhlich's model, to lowest order, over a sphere of wave vectors with the volume of the supercell's zone. Its radius is q = (6π²/1795)^(1/3) = 0.3207 Å⁻¹. A phonon of energy ħω and strength s moves an edge of mass m into the gap by s (e²k/π) [(n + 1) arctan(q/k) + (n/2) ln|(q − k)/(q + k)|], where k = √(2mω/ħ), n is its Bose occupation and e² = 14.400 eV Å. The second term, for absorption, works against the first, so this part need not grow on warming. Its singularity at q = k is rounded off over a tenth of k.

The phonons and strengths are the poles of the inverse of the direction-averaged permittivity, from this structure's Born charges, modes at Γ and electronic permittivity, ε∞ = 3.499. Those three are taken from the calculation of the permittivity and Born charges, by perturbation theory and finite displacements. The strengths add up to 0.1067, which is 1/ε∞ less the inverse of the static permittivity. The bands' curvatures are second differences of VASP's r²SCAN levels in the relaxed structure, at each edge and 0.05 Å⁻¹ to either side of it:

| Inverse mass (1/mₑ) | Along x | Along y | Along z |
| --- | --- | --- | --- |
| Holes | 0.367 | 0.630 | 1.029 |
| Electrons | 0.619 | 1.449 | 0.945 |

The masses are the inverses of these. The formula is averaged over 400 directions d, along each of which the inverse mass is the sum of d²/m over x, y and z.

| Phonon (meV) | Strength s | Hole at 0 K (meV) | Electron at 0 K (meV) | Hole at 300 K (meV) | Electron at 300 K (meV) | Hole at 600 K (meV) | Electron at 600 K (meV) |
| --- | --- | --- | --- | --- | --- | --- | --- |
| 5.52 | 0.0030 | 0.9 | 0.8 | 4.4 | 3.7 | 8.3 | 7.0 |
| 6.33 | 0.0004 | 0.1 | 0.1 | 0.5 | 0.4 | 0.9 | 0.8 |
| 6.90 | 0.0014 | 0.5 | 0.4 | 1.9 | 1.6 | 3.5 | 3.0 |
| 7.24 | 0.0002 | 0.1 | 0.0 | 0.2 | 0.2 | 0.4 | 0.3 |
| 7.56 | 0.0006 | 0.2 | 0.2 | 0.8 | 0.6 | 1.4 | 1.2 |
| 8.07 | 0.0146 | 5.3 | 4.5 | 18.0 | 15.4 | 32.8 | 28.1 |
| 9.16 | 0.0030 | 1.2 | 1.0 | 3.6 | 3.0 | 6.4 | 5.5 |
| 9.83 | 0.0003 | 0.1 | 0.1 | 0.3 | 0.3 | 0.5 | 0.5 |
| 11.13 | 0.0024 | 1.0 | 0.8 | 2.6 | 2.2 | 4.5 | 3.9 |
| 13.11 | 0.0077 | 3.5 | 2.9 | 7.8 | 6.7 | 13.3 | 11.6 |
| 13.68 | 0.0019 | 0.9 | 0.7 | 1.9 | 1.6 | 3.2 | 2.8 |
| 13.90 | 0.0032 | 1.5 | 1.2 | 3.2 | 2.7 | 5.4 | 4.7 |
| 14.89 | 0.0003 | 0.1 | 0.1 | 0.3 | 0.3 | 0.5 | 0.4 |
| 15.91 | 0.0003 | 0.1 | 0.1 | 0.2 | 0.2 | 0.4 | 0.4 |
| 15.92 | 0.0020 | 1.0 | 0.8 | 1.9 | 1.7 | 3.2 | 2.8 |
| 16.18 | 0.0002 | 0.1 | 0.1 | 0.2 | 0.2 | 0.4 | 0.3 |
| 16.19 | 0.0021 | 1.0 | 0.9 | 1.9 | 1.7 | 3.2 | 2.8 |
| 17.64 | 0.0017 | 0.8 | 0.7 | 1.5 | 1.3 | 2.5 | 2.2 |
| 18.77 | 0.0013 | 0.7 | 0.6 | 1.2 | 1.0 | 1.9 | 1.7 |
| 20.90 | 0.0003 | 0.2 | 0.2 | 0.3 | 0.3 | 0.5 | 0.4 |
| 21.27 | 0.0020 | 1.1 | 0.9 | 1.7 | 1.5 | 2.7 | 2.4 |
| 23.14 | 0.0004 | 0.3 | 0.2 | 0.4 | 0.3 | 0.6 | 0.5 |
| 23.80 | 0.0013 | 0.7 | 0.6 | 1.1 | 1.0 | 1.7 | 1.5 |
| 25.95 | 0.0078 | 4.6 | 3.9 | 6.6 | 5.7 | 9.8 | 8.7 |
| 28.20 | 0.0003 | 0.2 | 0.1 | 0.2 | 0.2 | 0.3 | 0.3 |
| 29.97 | 0.0070 | 4.4 | 3.7 | 5.8 | 5.1 | 8.3 | 7.4 |
| 32.96 | 0.0002 | 0.1 | 0.1 | 0.2 | 0.2 | 0.2 | 0.2 |
| 35.04 | 0.0003 | 0.2 | 0.2 | 0.3 | 0.2 | 0.4 | 0.3 |
| 41.53 | 0.0003 | 0.2 | 0.2 | 0.3 | 0.2 | 0.4 | 0.3 |
| 49.27 | 0.0003 | 0.2 | 0.2 | 0.3 | 0.2 | 0.3 | 0.3 |
| 49.61 | 0.0065 | 4.8 | 4.2 | 5.3 | 4.7 | 6.6 | 6.0 |
| 57.26 | 0.0003 | 0.2 | 0.2 | 0.3 | 0.2 | 0.3 | 0.3 |
| 58.43 | 0.0025 | 2.0 | 1.7 | 2.1 | 1.8 | 2.5 | 2.2 |
| 60.33 | 0.0001 | 0.1 | 0.1 | 0.1 | 0.1 | 0.1 | 0.1 |
| 62.42 | 0.0003 | 0.3 | 0.2 | 0.3 | 0.2 | 0.3 | 0.3 |
| 73.72 | 0.0028 | 2.4 | 2.1 | 2.4 | 2.2 | 2.7 | 2.5 |
| 81.11 | 0.0009 | 0.8 | 0.7 | 0.8 | 0.7 | 0.9 | 0.8 |
| 84.29 | 0.0002 | 0.2 | 0.2 | 0.2 | 0.2 | 0.2 | 0.2 |
| 89.26 | 0.0010 | 0.9 | 0.8 | 0.9 | 0.8 | 1.0 | 0.9 |
| 90.87 | 0.0002 | 0.1 | 0.1 | 0.1 | 0.1 | 0.2 | 0.1 |
| 92.01 | 0.0002 | 0.1 | 0.1 | 0.1 | 0.1 | 0.1 | 0.1 |
| 93.72 | 0.0012 | 1.1 | 1.0 | 1.1 | 1.0 | 1.2 | 1.1 |
| 122.30 | 0.0004 | 0.3 | 0.3 | 0.3 | 0.3 | 0.4 | 0.3 |
| 122.96 | 0.0001 | 0.1 | 0.1 | 0.1 | 0.1 | 0.1 | 0.1 |
| 148.21 | 0.0012 | 1.2 | 1.1 | 1.2 | 1.1 | 1.2 | 1.1 |
| 150.61 | 0.0052 | 5.3 | 4.8 | 5.3 | 4.8 | 5.3 | 4.9 |
| 153.22 | 0.0021 | 2.2 | 2.0 | 2.2 | 2.0 | 2.2 | 2.0 |
| 164.79 | 0.0008 | 0.8 | 0.7 | 0.8 | 0.7 | 0.8 | 0.7 |
| 168.06 | 0.0090 | 9.5 | 8.6 | 9.5 | 8.6 | 9.4 | 8.7 |
| 170.98 | 0.0050 | 5.3 | 4.8 | 5.3 | 4.8 | 5.2 | 4.8 |
| Sum | 0.1067 | 69.4 | 60.4 | 108.2 | 94.5 | 158.6 | 139.7 |

Both edges move into the gap, so its shift is minus their sum. A band isn't parabolic over the whole sphere, so the sum is repeated with every mass halved and doubled, and the larger change is its error bar.

| T (K) | Shift of the gap (meV) | With the masses halved | Doubled | Error bar |
| --- | --- | --- | --- | --- |
| 0 | −129.8 | −101.2 | −161.5 | 31.6 |
| 300 | −202.7 | −158.3 | −248.5 | 45.8 |
| 600 | −298.3 | −235.1 | −358.2 | 63.2 |

Fröhlich's coupling constant, the sum of s e²k/2ħω averaged over directions, is 3.27 for holes and 2.66 for electrons with these masses. The carriers' calculation uses its own bands' thermally averaged masses and one effective phonon, so its constants differ.

### Thermal expansion

The supercells keep the static lattice. In the calculation of compression and biaxial strain, VASP's relaxations under pressure changed this polymorph's gap by dE/d ln V = −0.58 eV. The calculation of thermal expansion and heat capacity works to first order in the phonons' Grüneisen tensors, in the structure search's learned potential, which isn't PET-MAD. It gave the volume's expansion coefficient, in 10⁻⁶/K, as 10.2 at 100 K, 18.6 at 200 K, 21.6 at 300 K, 23.3 at 400 K and 25.1 at 600 K. That is joined by straight lines from zero at 0 K and integrated. This leaves out the expansion by zero-point motion, and takes the cell to swell in the shape in which it shrinks under pressure.

| T (K) | ΔV/V | Shift of the gap (meV) |
| --- | --- | --- |
| 300 | 0.00396 | −0.58 eV × 0.00396 = −2.3 |
| 600 | 0.01104 | −0.58 eV × 0.01104 = −6.4 |

### Error bars and the sum

The sampling error is the standard error over the patterns. The error from the choice of levels is the difference from the wide groups' mean shifts, of −55.0 meV at 0 K, −76.7 meV at 300 K and −131.5 meV at 600 K. The error from the size is the difference between the two supercells' wide groups at 300 K, |−76.7 − (−97.2)| = 20.5 meV, or that difference's standard error of 25.9 meV if it is more. It includes the smaller supercell's sampling noise and its coarser sum over the electrons' wave vectors, and tests no direction in which the two are equally long. At another temperature it is multiplied by the ratio of the wide groups' shifts, capped at 2. The error from the amplitudes is the shift times |1/√r − 1| at 0 K, and times |1/r − 1| above.

| T (K) | Sampling (meV) | Choice of levels (meV) | Supercell's size, by the wider groups (meV) | Amplitudes (meV) | In quadrature (meV) | DFT's restoring work over the harmonic one |
| --- | --- | --- | --- | --- | --- | --- |
| 0 | 7.2 | 17.2 | 18.6 | 0.3 | 26.4 | 1.01 |
| 300 | 10.7 | 42.2 | 25.9 | 1.0 | 50.7 | 1.01 |
| 600 | 17.6 | 69.7 | 44.5 | 13.8 | 85.7 | 1.07 |

The parts add up as follows, and their bars in quadrature.

| T (K) | In the supercell (meV) | By longer polar waves (meV) | By expansion (meV) | In all (meV) |
| --- | --- | --- | --- | --- |
| 0 | −72 ± 26 | −130 ± 32 | 0 | −202 ± 41 |
| 300 | −119 ± 51 | −203 ± 46 | −2 | −324 ± 68 |
| 600 | −201 ± 86 | −298 ± 63 | −6 | −505 ± 106 |

Between 300 and 600 K the slope is (−505 − (−324))/300 = −0.603 meV/K. The patterns' own slopes in the supercell are −0.225, −0.318 and −0.280 meV/K, with a standard error of 0.027. The errors from the levels, the size and the amplitudes change between those temperatures by 0.092, 0.062 and 0.042 meV/K, and all four in quadrature give ±0.122 meV/K.

If one phonon of energy E did it all, the supercell's shift would be A coth(E/2kT). A least-squares fit to the three temperatures gives A = −73.7 meV and E = 39.3 meV, and misses by at most 4.0 meV. Fitted one at a time, the patterns give 45.7, 39.4 and 33.6 meV, a standard error of 3.5. Fitted in the same way, the wider groups of levels give 46.0. The supercell's mean phonon has 50.1 meV.

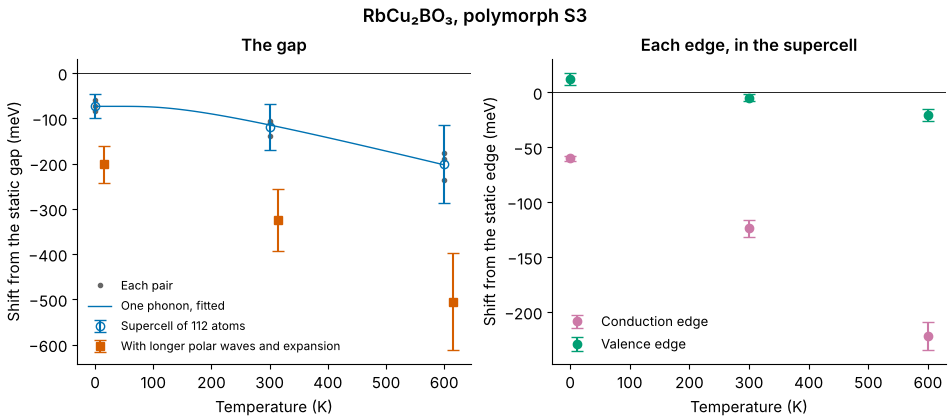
The gap's shift from its value with the atoms at rest, with its error bars (left), and each edge's shift in the main supercell, with its standard error (right). Points of one temperature are set a little apart.

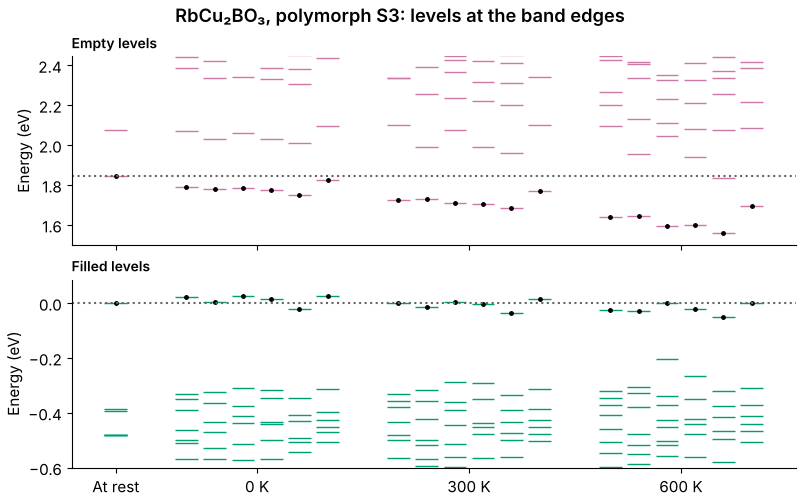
The levels at each band edge's wave vector in the main supercell, at rest and in each displaced arrangement that is used, measured from the highest filled level at rest. Black dots are the means that stand for the edges, and the dotted lines are those at rest.

### Limits

No bar covers the functional's error in the coupling, or the error of the expansion's part. Self-trapping and spin–orbit coupling are left out. Each edge is followed at one wave vector, and another may pass it.

The phonons are those of the potential's own structure, whose atoms lie up to 0.12 Å from DFT's.

Fröhlich's coupling constant is 3.3 for holes, from the masses at the very edges and summed over all polar phonons (thermally averaged masses and one effective phonon, as used for mobility, give other values). The longer polar waves are taken only to lowest order, which no bar covers.

The longer polar waves' part is for a free electron and a free hole, and would be smaller for a bound pair. Its bar is from halving and doubling the masses.

The expansion by zero-point motion is left out.

### Wall time and hardware

Phonons by finite displacements in PET-MAD, supercells of 112 and 56 atoms: 63 s of wall time on 16 virtual x86-64 CPUs (Intel(R) Xeon(R) Processor), loading included

## NMR shieldings of RbCu2BO3, polymorph S3

A magnetic field drives currents in the electrons, whose own field at a nucleus is −σB. The shielding tensor σ has principal values σ₁₁ ≤ σ₂₂ ≤ σ₃₃. Their mean is the isotropic shielding, which places a line under fast spinning. The span σ₃₃ − σ₁₁ and the skew, 3(mean − σ₂₂)/span, give the shape of a powder's line at rest. A spectrum shows shifts and not shieldings, δ = σ(reference) − σ, so each reference here is calculated too.

VASP finds the currents by linear response with gauge-including projectors (GIPAW), at a cutoff of 600 eV and with scalar relativity. It has that response neither for hybrids nor with the kinetic-energy density, so the functional is r²SCAN-L, the form of r²SCAN that takes the density's Laplacian in its place, on the structures as r²SCAN+rVV10 relaxed them. Its gaps are too narrow, which tends to stretch the differences between sites. The k-meshes are moved off Γ, which makes them converge faster, and each crystal is run on two. Their difference is the error bar, which leaves out the functional's error, vibrations and spin–orbit coupling.

VASP lists each atom's tensor without and with the field of the sample's own magnetisation. The first is used here, and that field is added for a sphere from the valence electrons' susceptibility, since spherical cores add nothing to another nucleus's isotropic shielding. VASP has two approximations to that susceptibility, and this is the one called vGv, whereas its own second column takes pGv. The tensors are then averaged over the crystal's symmetry, of which VASP may use only a part.

Polymorph S3 has the space group C2221 and 28 atoms in its cell. Rb has a softer PAW file than is usual for shieldings, and ± leaves out any error from that.

For reference, RbBO2 and Cu2O are relaxed in the same way and put through the same calculation. They made up the lowest mixture of competing phases at 0 K in the learned potential of the structure search. DFT may favour another mixture, so a sample that split could hold other phases, with other spectra.

### RbCu2BO3, polymorph S3

Within 0.02 Å its space group is C2221, and its cell of 28 atoms has these vectors in Å, which fix x, y and z: a₁ = (3.9854, -5.6622, 0.0000); a₂ = (3.9854, 5.6622, 0.0000); a₃ = (0.0000, 0.0000, 9.9431). Each atom's number in VASP's tables for this cell (a supercell has its own), its site and its fractional coordinates are:

```
  1 B1    0.84169 0.58069 0.25614
  2 B1    0.58069 0.84169 0.74386
  3 B1    0.15831 0.41931 0.75614
  4 B1    0.41931 0.15831 0.24386
  5 O1    0.01553 0.47745 0.68848
  6 O1    0.47745 0.01553 0.31152
  7 O2    0.33316 0.27920 0.32045
  8 O3    0.18207 0.43680 0.89138
  9 O3    0.43680 0.18207 0.10862
 10 O2    0.27920 0.33316 0.67955
 11 O2    0.66684 0.72080 0.82045
 12 O3    0.81793 0.56320 0.39138
 13 O2    0.72080 0.66684 0.17955
 14 O3    0.56320 0.81793 0.60862
 15 O1    0.98447 0.52255 0.18848
 16 O1    0.52255 0.98447 0.81152
 17 Cu1   0.32928 0.32928 0.50000
 18 Cu2   0.33311 0.33311 0.00000
 19 Cu1   0.67072 0.67072 0.00000
 20 Cu2   0.66689 0.66689 0.50000
 21 Cu3   0.58110 0.82551 0.24947
 22 Cu3   0.82551 0.58110 0.75053
 23 Cu3   0.41890 0.17450 0.74947
 24 Cu3   0.17450 0.41890 0.25053
 25 Rb1   0.19365 0.80233 0.50300
 26 Rb1   0.80635 0.19767 0.00300
 27 Rb1   0.19767 0.80635 0.99700
 28 Rb1   0.80233 0.19365 0.49700
```

| Site | Atoms in the cell | Neighbours (within 1.2 times either atom's nearest, as they are or scaled by covalent radii, with no atom but hydrogen between; a cation among anions lists only those) |
| --- | --- | --- |
| B1 | 4 | 3 O at 1.36–1.40 Å |
| O1 | 4 | 1 B at 1.36 Å; 1 Cu at 1.81 Å; 2 Rb at 2.78–2.85 Å |
| O2 | 4 | 1 B at 1.40 Å; 2 Cu at 1.82–1.83 Å |
| O3 | 4 | 1 B at 1.36 Å; 1 Cu at 1.81 Å; 2 Rb at 2.73–2.80 Å |
| Cu1 | 2 | 2 O at 1.82 Å |
| Cu2 | 2 | 2 O at 1.81 Å |
| Cu3 | 4 | 2 O at 1.81–1.83 Å |
| Rb1 | 4 | 4 O at 2.73–2.85 Å |

The main mesh makes the crystal repeat after at least 29.8 Å, with 72 k-points. On it r²SCAN-L's least direct gap is 1.97 eV. VASP's susceptibility, in 10⁻⁶ cm³ per mole of cells, and its tensors, in ppm, are:

```
Approximate magnetic susceptibility, vGv (10^-6 cm^3/mole)
     1       -190.765286          0.000000          0.000000
     2          0.000000       -193.390166          0.000000
     3          0.000000          0.000000       -200.453877

CSA tensor (J. Mason, Solid State Nucl. Magn. Reson. 2, 285 (1993))
  for chemical shielding  (including the isotropic core contribution)
  BDIR labels direction of applied magnetic field (i.e. B0)
  For BDIR==1, B0 along x-axis, etc.
  Induced field listed along cartesian directions for each BDIR
 ------------------------------------------------------------------------------------------
                 EXCLUDING G=0 CONTRIBUTION              INCLUDING G=0 CONTRIBUTION
 ------------------------------------------------------------------------------------------
  ion  BDIR            X           Y           Z                X           Y           Z
          (   iso_shield        span        skew ) (   iso_shield        span        skew )
 ------------------------------------------------------------------------------------------
    1     1      68.7399     -2.7143     -3.9711          76.3967     -2.7143     -3.9711
          2      -2.2978     72.1446     11.2354          -2.2978     80.2678     11.2354
          3      -2.7950      7.1672     85.2360          -2.7950      7.1672     93.4494
          (      75.3735     23.8111      0.8789 ) (      83.3713     24.0308      0.8879 )
    2     1      68.7399      2.7143      3.9711          76.3967      2.7143      3.9711
          2       2.2978     72.1446     11.2354           2.2978     80.2678     11.2354
          3       2.7950      7.1672     85.2360           2.7950      7.1672     93.4494
          (      75.3735     23.8111      0.8789 ) (      83.3713     24.0308      0.8879 )
    3     1      68.7399     -2.7143      3.9711          76.3967     -2.7143      3.9711
          2      -2.2978     72.1446    -11.2354          -2.2978     80.2678    -11.2354
          3       2.7950     -7.1672     85.2360           2.7950     -7.1672     93.4494
          (      75.3735     23.8111      0.8789 ) (      83.3713     24.0308      0.8879 )
    4     1      68.7399      2.7143     -3.9711          76.3967      2.7143     -3.9711
          2       2.2978     72.1446    -11.2354           2.2978     80.2678    -11.2354
          3      -2.7950     -7.1672     85.2360          -2.7950     -7.1672     93.4494
          (      75.3735     23.8111      0.8789 ) (      83.3713     24.0308      0.8879 )
    5     1     265.6561     35.9328     -7.3777         273.3129     35.9328     -7.3777
          2      18.0945    137.6022    -42.0275          18.0945    145.7254    -42.0275
          3       4.5862    -80.7595    193.3430           4.5862    -80.7595    201.5564
          (     198.8671    179.2140     -0.4710 ) (     206.8649    178.8006     -0.4743 )
    6     1     265.6561    -35.9328      7.3777         273.3129    -35.9328      7.3777
          2     -18.0945    137.6022    -42.0275         -18.0945    145.7254    -42.0275
          3      -4.5862    -80.7595    193.3430          -4.5862    -80.7595    201.5564
          (     198.8671    179.2140     -0.4710 ) (     206.8649    178.8006     -0.4743 )
    7     1     312.3877    -17.4907      1.3736         320.0445    -17.4907      1.3736
          2       6.0295    294.0364     41.1849           6.0295    302.1596     41.1849
          3      14.2503     54.1647    242.4420          14.2503     54.1647    250.6553
          (     282.9554    109.4424     -0.8300 ) (     290.9532    109.3994     -0.8212 )
    8     1     210.6410     26.0857    -25.6546         218.2978     26.0857    -25.6546
          2      12.6025     96.8827     63.1524          12.6025    105.0060     63.1524
          3      -2.6041     37.5946    168.8504          -2.6041     37.5946    177.0638
          (     158.7914    148.1413     -0.7154 ) (     166.7892    147.7001     -0.7211 )
    9     1     210.6410    -26.0857     25.6546         218.2978    -26.0857     25.6546
          2     -12.6025     96.8827     63.1524         -12.6025    105.0060     63.1524
          3       2.6041     37.5946    168.8504           2.6041     37.5946    177.0638
          (     158.7914    148.1413     -0.7154 ) (     166.7892    147.7001     -0.7211 )
   10     1     312.3877     17.4907     -1.3736         320.0445     17.4907     -1.3736
          2      -6.0295    294.0364     41.1849          -6.0295    302.1596     41.1849
          3     -14.2503     54.1647    242.4420         -14.2503     54.1647    250.6553
          (     282.9554    109.4424     -0.8300 ) (     290.9532    109.3994     -0.8212 )
   11     1     312.3877    -17.4907     -1.3736         320.0445    -17.4907     -1.3736
          2       6.0295    294.0364    -41.1849           6.0295    302.1596    -41.1849
          3     -14.2503    -54.1647    242.4420         -14.2503    -54.1647    250.6553
          (     282.9554    109.4424     -0.8300 ) (     290.9532    109.3994     -0.8212 )
   12     1     210.6410     26.0857     25.6546         218.2978     26.0857     25.6546
          2      12.6025     96.8827    -63.1524          12.6025    105.0060    -63.1524
          3       2.6041    -37.5946    168.8504           2.6041    -37.5946    177.0638
          (     158.7914    148.1413     -0.7154 ) (     166.7892    147.7001     -0.7211 )
   13     1     312.3877     17.4907      1.3736         320.0445     17.4907      1.3736
          2      -6.0295    294.0364    -41.1849          -6.0295    302.1596    -41.1849
          3      14.2503    -54.1647    242.4420          14.2503    -54.1647    250.6553
          (     282.9554    109.4424     -0.8300 ) (     290.9532    109.3994     -0.8212 )
   14     1     210.6410    -26.0857    -25.6546         218.2978    -26.0857    -25.6546
          2     -12.6025     96.8827    -63.1524         -12.6025    105.0060    -63.1524
          3      -2.6041    -37.5946    168.8504          -2.6041    -37.5946    177.0638
          (     158.7914    148.1413     -0.7154 ) (     166.7892    147.7001     -0.7211 )
   15     1     265.6561     35.9328      7.3777         273.3129     35.9328      7.3777
          2      18.0945    137.6022     42.0275          18.0945    145.7254     42.0275
          3      -4.5862     80.7595    193.3430          -4.5862     80.7595    201.5564
          (     198.8671    179.2140     -0.4710 ) (     206.8649    178.8006     -0.4743 )
   16     1     265.6561    -35.9328     -7.3777         273.3129    -35.9328     -7.3777
          2     -18.0945    137.6022     42.0275         -18.0945    145.7254     42.0275
          3       4.5862     80.7595    193.3430           4.5862     80.7595    201.5564
          (     198.8671    179.2140     -0.4710 ) (     206.8649    178.8006     -0.4743 )
   17     1   -1094.4388      0.0000      0.0000       -1086.7820      0.0000      0.0000
          2       0.0000  -1062.4328    579.8437           0.0000  -1054.3095    579.8437
          3       0.0000    562.8689   1812.7514           0.0000    562.8689   1820.9648
          (    -114.7067   3093.9418      0.9500 ) (    -106.7089   3094.0256      0.9503 )
   18     1    -773.8192      0.0000      0.0000        -766.1624      0.0000      0.0000
          2       0.0000    626.4239  -1423.6895           0.0000    634.5471  -1423.6895
          3       0.0000  -1459.2821      9.8021           0.0000  -1459.2821     18.0155
          (     -45.8644   2948.1770      0.7408 ) (     -37.8666   2948.1582      0.7411 )
   19     1   -1094.4388      0.0000      0.0000       -1086.7820      0.0000      0.0000
          2       0.0000  -1062.4328   -579.8437           0.0000  -1054.3095   -579.8437
          3       0.0000   -562.8689   1812.7514           0.0000   -562.8689   1820.9648
          (    -114.7067   3093.9418      0.9500 ) (    -106.7089   3094.0256      0.9503 )
   20     1    -773.8192      0.0000      0.0000        -766.1624      0.0000      0.0000
          2       0.0000    626.4239   1423.6895           0.0000    634.5471   1423.6895
          3       0.0000   1459.2821      9.8021           0.0000   1459.2821     18.0155
          (     -45.8644   2948.1770      0.7408 ) (     -37.8666   2948.1582      0.7411 )
   21     1    -935.8848    312.4992    194.2277        -928.2280    312.4992    194.2277
          2     293.4147   1611.2081    981.7311         293.4147   1619.3313    981.7311
          3     179.3521    953.5554   -798.4821         179.3521    953.5554   -790.2688
          (     -41.0529   3161.4682      0.8603 ) (     -33.0552   3161.4618      0.8606 )
   22     1    -935.8848   -312.4992   -194.2277        -928.2280   -312.4992   -194.2277
          2    -293.4147   1611.2081    981.7311        -293.4147   1619.3313    981.7311
          3    -179.3521    953.5554   -798.4821        -179.3521    953.5554   -790.2688
          (     -41.0529   3161.4682      0.8603 ) (     -33.0552   3161.4618      0.8606 )
   23     1    -935.8848    312.4992   -194.2277        -928.2280    312.4992   -194.2277
          2     293.4147   1611.2081   -981.7311         293.4147   1619.3313   -981.7311
          3    -179.3521   -953.5554   -798.4821        -179.3521   -953.5554   -790.2688
          (     -41.0529   3161.4682      0.8603 ) (     -33.0552   3161.4618      0.8606 )
   24     1    -935.8848   -312.4992    194.2277        -928.2280   -312.4992    194.2277
          2    -293.4147   1611.2081   -981.7311        -293.4147   1619.3313   -981.7311
          3     179.3521   -953.5554   -798.4821         179.3521   -953.5554   -790.2688
          (     -41.0529   3161.4682      0.8603 ) (     -33.0552   3161.4618      0.8606 )
   25     1    3135.8576     -0.9009      0.9523        3143.5144     -0.9009      0.9523
          2      -2.4205   3041.8469     -7.5507          -2.4205   3049.9702     -7.5507
          3       0.0059     -6.7531   3046.0290           0.0059     -6.7531   3054.2423
          (    3074.5778     99.4154      0.7004 ) (    3082.5756     98.9169      0.6984 )
   26     1    3135.8576     -0.9009     -0.9523        3143.5144     -0.9009     -0.9523
          2      -2.4205   3041.8469      7.5507          -2.4205   3049.9702      7.5507
          3      -0.0059      6.7531   3046.0290          -0.0059      6.7531   3054.2423
          (    3074.5778     99.4154      0.7004 ) (    3082.5756     98.9169      0.6984 )
   27     1    3135.8576      0.9009      0.9523        3143.5144      0.9009      0.9523
          2       2.4205   3041.8469      7.5507           2.4205   3049.9702      7.5507
          3       0.0059      6.7531   3046.0290           0.0059      6.7531   3054.2423
          (    3074.5778     99.4154      0.7004 ) (    3082.5756     98.9169      0.6984 )
   28     1    3135.8576      0.9009     -0.9523        3143.5144      0.9009     -0.9523
          2       2.4205   3041.8469     -7.5507           2.4205   3049.9702     -7.5507
          3      -0.0059     -6.7531   3046.0290          -0.0059     -6.7531   3054.2423
          (    3074.5778     99.4154      0.7004 ) (    3082.5756     98.9169      0.6984 )
```

The susceptibility's mean is -194.9. For a cell of 448.8 Å³ that is -0.721×10⁻⁶ by volume, so the sample's own field adds −(8π/3) × (-0.721) = 6.04 ppm. Atom 1's tensor without that term has the diagonal 68.74, 72.14, 85.24, whose mean is 75.37. With the term, and averaged over like atoms, B1 has 81.41 ppm. Like atoms differ by at most 0.00 ppm before they are averaged.

| Site | σ₁₁ | σ₂₂ | σ₃₃ | Isotropic |
| --- | --- | --- | --- | --- |
| B1 | 72.9 | 74.4 | 96.9 | 81.4 |
| O1 | 101.2 | 233.1 | 280.3 | 204.9 |
| O2 | 219.2 | 319.2 | 328.6 | 289.0 |
| O3 | 73.1 | 200.3 | 221.1 | 164.8 |
| Cu1 | -1165.8 | -1088.5 | 1928.3 | -108.7 |
| Cu2 | -1149.8 | -767.9 | 1798.3 | -39.8 |
| Cu3 | -1162.3 | -941.7 | 1999.0 | -35.0 |
| Rb1 | 3042.5 | 3057.5 | 3141.8 | 3080.6 |

The coarser mesh makes the crystal repeat after at least 22.6 Å, with 36 k-points. On it r²SCAN-L's least direct gap is 2.07 eV. VASP's susceptibility, in 10⁻⁶ cm³ per mole of cells, and its tensors, in ppm, are:

```
Approximate magnetic susceptibility, vGv (10^-6 cm^3/mole)
     1       -192.337738          0.000000          0.000000
     2          0.000000       -194.924391          0.000000
     3          0.000000          0.000000       -201.111094

CSA tensor (J. Mason, Solid State Nucl. Magn. Reson. 2, 285 (1993))
  for chemical shielding  (including the isotropic core contribution)
  BDIR labels direction of applied magnetic field (i.e. B0)
  For BDIR==1, B0 along x-axis, etc.
  Induced field listed along cartesian directions for each BDIR
 ------------------------------------------------------------------------------------------
                 EXCLUDING G=0 CONTRIBUTION              INCLUDING G=0 CONTRIBUTION
 ------------------------------------------------------------------------------------------
  ion  BDIR            X           Y           Z                X           Y           Z
          (   iso_shield        span        skew ) (   iso_shield        span        skew )
 ------------------------------------------------------------------------------------------
    1     1      68.7307     -2.7116     -3.9702          76.4677     -2.7116     -3.9702
          2      -2.2966     72.1396     11.2367          -2.2966     80.3387     11.2367
          3      -2.7820      7.1655     85.2128          -2.7820      7.1655     93.4742
          (      75.3611     23.7976      0.8788 ) (      83.4269     23.9957      0.8880 )
    2     1      68.7307      2.7116      3.9702          76.4677      2.7116      3.9702
          2       2.2966     72.1396     11.2367           2.2966     80.3387     11.2367
          3       2.7820      7.1655     85.2128           2.7820      7.1655     93.4742
          (      75.3611     23.7976      0.8788 ) (      83.4269     23.9957      0.8880 )
    3     1      68.7307     -2.7116      3.9702          76.4677     -2.7116      3.9702
          2      -2.2966     72.1396    -11.2367          -2.2966     80.3387    -11.2367
          3       2.7820     -7.1655     85.2128           2.7820     -7.1655     93.4742
          (      75.3611     23.7976      0.8788 ) (      83.4269     23.9957      0.8880 )
    4     1      68.7307      2.7116     -3.9702          76.4677      2.7116     -3.9702
          2       2.2966     72.1396    -11.2367           2.2966     80.3387    -11.2367
          3      -2.7820     -7.1655     85.2128          -2.7820     -7.1655     93.4742
          (      75.3611     23.7976      0.8788 ) (      83.4269     23.9957      0.8880 )
    5     1     265.9037     35.8652     -7.3329         273.6406     35.8652     -7.3329
          2      18.0497    137.5703    -42.0416          18.0497    145.7694    -42.0416
          3       4.5784    -80.7436    193.2982           4.5784    -80.7436    201.5597
          (     198.9241    179.4046     -0.4699 ) (     206.9899    179.0000     -0.4730 )
    6     1     265.9037    -35.8652      7.3329         273.6406    -35.8652      7.3329
          2     -18.0497    137.5703    -42.0416         -18.0497    145.7694    -42.0416
          3      -4.5784    -80.7436    193.2982          -4.5784    -80.7436    201.5597
          (     198.9241    179.4046     -0.4699 ) (     206.9899    179.0000     -0.4730 )
    7     1     312.4315    -17.5390      1.3696         320.1684    -17.5390      1.3696
          2       6.0529    294.0106     41.1617           6.0529    302.2097     41.1617
          3      14.2439     54.1853    242.4064          14.2439     54.1853    250.6678
          (     282.9495    109.4478     -0.8312 ) (     291.0153    109.4179     -0.8227 )
    8     1     210.6045     26.0908    -25.5384         218.3415     26.0908    -25.5384
          2      12.6180     96.8812     63.1857          12.6180    105.0803     63.1857
          3      -2.5706     37.5727    168.7997          -2.5706     37.5727    177.0611
          (     158.7618    148.0810     -0.7161 ) (     166.8276    147.6474     -0.7216 )
    9     1     210.6045    -26.0908     25.5384         218.3415    -26.0908     25.5384
          2     -12.6180     96.8812     63.1857         -12.6180    105.0803     63.1857
          3       2.5706     37.5727    168.7997           2.5706     37.5727    177.0611
          (     158.7618    148.0810     -0.7161 ) (     166.8276    147.6474     -0.7216 )
   10     1     312.4315     17.5390     -1.3696         320.1684     17.5390     -1.3696
          2      -6.0529    294.0106     41.1617          -6.0529    302.2097     41.1617
          3     -14.2439     54.1853    242.4064         -14.2439     54.1853    250.6678
          (     282.9495    109.4478     -0.8312 ) (     291.0153    109.4179     -0.8227 )
   11     1     312.4315    -17.5390     -1.3696         320.1684    -17.5390     -1.3696
          2       6.0529    294.0106    -41.1617           6.0529    302.2097    -41.1617
          3     -14.2439    -54.1853    242.4064         -14.2439    -54.1853    250.6678
          (     282.9495    109.4478     -0.8312 ) (     291.0153    109.4179     -0.8227 )
   12     1     210.6045     26.0908     25.5384         218.3415     26.0908     25.5384
          2      12.6180     96.8812    -63.1857          12.6180    105.0803    -63.1857
          3       2.5706    -37.5727    168.7997           2.5706    -37.5727    177.0611
          (     158.7618    148.0810     -0.7161 ) (     166.8276    147.6474     -0.7216 )
   13     1     312.4315     17.5390      1.3696         320.1684     17.5390      1.3696
          2      -6.0529    294.0106    -41.1617          -6.0529    302.2097    -41.1617
          3      14.2439    -54.1853    242.4064          14.2439    -54.1853    250.6678
          (     282.9495    109.4478     -0.8312 ) (     291.0153    109.4179     -0.8227 )
   14     1     210.6045    -26.0908    -25.5384         218.3415    -26.0908    -25.5384
          2     -12.6180     96.8812    -63.1857         -12.6180    105.0803    -63.1857
          3      -2.5706    -37.5727    168.7997          -2.5706    -37.5727    177.0611
          (     158.7618    148.0810     -0.7161 ) (     166.8276    147.6474     -0.7216 )
   15     1     265.9037     35.8652      7.3329         273.6406     35.8652      7.3329
          2      18.0497    137.5703     42.0416          18.0497    145.7694     42.0416
          3      -4.5784     80.7436    193.2982          -4.5784     80.7436    201.5597
          (     198.9241    179.4046     -0.4699 ) (     206.9899    179.0000     -0.4730 )
   16     1     265.9037    -35.8652     -7.3329         273.6406    -35.8652     -7.3329
          2     -18.0497    137.5703     42.0416         -18.0497    145.7694     42.0416
          3       4.5784     80.7436    193.2982           4.5784     80.7436    201.5597
          (     198.9241    179.4046     -0.4699 ) (     206.9899    179.0000     -0.4730 )
   17     1   -1092.6969      0.0000      0.0000       -1084.9599      0.0000      0.0000
          2       0.0000  -1062.3608    579.7785           0.0000  -1054.1617    579.7785
          3       0.0000    562.6572   1812.8636           0.0000    562.6572   1821.1250
          (    -114.0647   3093.8770      0.9489 ) (    -105.9989   3093.9349      0.9492 )
   18     1    -772.2999      0.0000      0.0000        -764.5630      0.0000      0.0000
          2       0.0000    626.6372  -1423.9847           0.0000    634.8363  -1423.9847
          3       0.0000  -1459.1190     10.1580           0.0000  -1459.1190     18.4194
          (     -45.1683   2948.2764      0.7399 ) (     -37.1024   2948.2633      0.7402 )
   19     1   -1092.6969      0.0000      0.0000       -1084.9599      0.0000      0.0000
          2       0.0000  -1062.3608   -579.7785           0.0000  -1054.1617   -579.7785
          3       0.0000   -562.6572   1812.8636           0.0000   -562.6572   1821.1250
          (    -114.0647   3093.8770      0.9489 ) (    -105.9989   3093.9349      0.9492 )
   20     1    -772.2999      0.0000      0.0000        -764.5630      0.0000      0.0000
          2       0.0000    626.6372   1423.9847           0.0000    634.8363   1423.9847
          3       0.0000   1459.1190     10.1580           0.0000   1459.1190     18.4194
          (     -45.1683   2948.2764      0.7399 ) (     -37.1024   2948.2633      0.7402 )
   21     1    -935.6592    312.4832    194.5746        -927.9223    312.4832    194.5746
          2     293.3848   1611.4315    981.7403         293.3848   1619.6306    981.7403
          3     179.5617    953.3914   -797.4482         179.5617    953.3914   -789.1868
          (     -40.5586   3161.0302      0.8605 ) (     -32.4928   3161.0430      0.8607 )
   22     1    -935.6592   -312.4832   -194.5746        -927.9223   -312.4832   -194.5746
          2    -293.3848   1611.4315    981.7403        -293.3848   1619.6306    981.7403
          3    -179.5617    953.3914   -797.4482        -179.5617    953.3914   -789.1868
          (     -40.5586   3161.0302      0.8605 ) (     -32.4928   3161.0430      0.8607 )
   23     1    -935.6592    312.4832   -194.5746        -927.9223    312.4832   -194.5746
          2     293.3848   1611.4315   -981.7403         293.3848   1619.6306   -981.7403
          3    -179.5617   -953.3914   -797.4482        -179.5617   -953.3914   -789.1868
          (     -40.5586   3161.0302      0.8605 ) (     -32.4928   3161.0430      0.8607 )
   24     1    -935.6592   -312.4832    194.5746        -927.9223   -312.4832    194.5746
          2    -293.3848   1611.4315   -981.7403        -293.3848   1619.6306   -981.7403
          3     179.5617   -953.3914   -797.4482         179.5617   -953.3914   -789.1868
          (     -40.5586   3161.0302      0.8605 ) (     -32.4928   3161.0430      0.8607 )
   25     1    3136.0425     -0.8694      1.0343        3143.7795     -0.8694      1.0343
          2      -2.4355   3041.9699     -7.5602          -2.4355   3050.1690     -7.5602
          3       0.0648     -6.7131   3046.1110           0.0648     -6.7131   3054.3724
          (    3074.7078     99.4771      0.7015 ) (    3082.7736     98.9928      0.6997 )
   26     1    3136.0425     -0.8694     -1.0343        3143.7795     -0.8694     -1.0343
          2      -2.4355   3041.9699      7.5602          -2.4355   3050.1690      7.5602
          3      -0.0648      6.7131   3046.1110          -0.0648      6.7131   3054.3724
          (    3074.7078     99.4771      0.7015 ) (    3082.7736     98.9928      0.6997 )
   27     1    3136.0425      0.8694      1.0343        3143.7795      0.8694      1.0343
          2       2.4355   3041.9699      7.5602           2.4355   3050.1690      7.5602
          3       0.0648      6.7131   3046.1110           0.0648      6.7131   3054.3724
          (    3074.7078     99.4771      0.7015 ) (    3082.7736     98.9928      0.6997 )
   28     1    3136.0425      0.8694     -1.0343        3143.7795      0.8694     -1.0343
          2       2.4355   3041.9699     -7.5602           2.4355   3050.1690     -7.5602
          3      -0.0648     -6.7131   3046.1110          -0.0648     -6.7131   3054.3724
          (    3074.7078     99.4771      0.7015 ) (    3082.7736     98.9928      0.6997 )
```

The susceptibility's mean is -196.1. For a cell of 448.8 Å³ that is -0.726×10⁻⁶ by volume, so the sample's own field adds −(8π/3) × (-0.726) = 6.08 ppm. Atom 1's tensor without that term has the diagonal 68.73, 72.14, 85.21, whose mean is 75.36. With the term, and averaged over like atoms, B1 has 81.44 ppm. Like atoms differ by at most 0.00 ppm before they are averaged.

| Site | σ₁₁ | σ₂₂ | σ₃₃ | Isotropic |
| --- | --- | --- | --- | --- |
| B1 | 73.0 | 74.4 | 96.9 | 81.4 |
| O1 | 101.3 | 233.2 | 280.6 | 205.0 |
| O2 | 219.2 | 319.2 | 328.6 | 289.0 |
| O3 | 73.1 | 200.3 | 221.1 | 164.8 |
| Cu1 | -1165.6 | -1086.7 | 1928.4 | -108.0 |
| Cu2 | -1149.6 | -766.3 | 1798.7 | -39.1 |
| Cu3 | -1161.6 | -941.2 | 1999.3 | -34.5 |
| Rb1 | 3042.7 | 3057.6 | 3142.0 | 3080.8 |

| Site | Atoms | Isotropic shielding (ppm) | Span (ppm) | Skew |
| --- | --- | --- | --- | --- |
| B1 | 4 | 81.4 ± <0.1 | 24.0 ± <0.1 | +0.88 |
| O1 | 4 | 204.9 ± 0.1 | 179.1 ± 0.2 | -0.47 |
| O2 | 4 | 289.0 ± <0.1 | 109.3 ± <0.1 | -0.83 |
| O3 | 4 | 164.8 ± <0.1 | 148.0 ± 0.1 | -0.72 |
| Cu1 | 2 | -108.7 ± 0.7 | 3094.1 ± 0.1 | +0.95 |
| Cu2 | 2 | -39.8 ± 0.7 | 2948.1 ± 0.1 | +0.74 |
| Cu3 | 4 | -35.0 ± 0.5 | 3161.3 ± 0.4 | +0.86 |
| Rb1 | 4 | 3080.6 ± 0.2 | 99.3 ± 0.1 | +0.70 |

### RbBO2, a competing phase

Within 0.02 Å its space group is R-3c, and its cell of 24 atoms has these vectors in Å, which fix x, y and z: a₁ = (0.0000, 0.0000, 7.5400); a₂ = (6.5763, 3.7968, 2.5133); a₃ = (-6.5763, 3.7968, 2.5133). Each atom's number in VASP's tables for this cell (a supercell has its own), its site and its fractional coordinates are:

```
  1 B1    0.75000 0.10988 0.89012
  2 B1    0.64012 0.10988 0.21977
  3 B1    0.85988 0.78023 0.89012
  4 B1    0.25000 0.89012 0.10988
  5 B1    0.35988 0.89012 0.78023
  6 B1    0.14012 0.21977 0.10988
  7 O1    0.04023 0.41953 0.20977
  8 O1    0.45977 0.79023 0.58047
  9 O1    0.25000 0.79023 0.20977
 10 O1    0.95977 0.58047 0.79023
 11 O1    0.54023 0.20977 0.41953
 12 O1    0.75000 0.20977 0.79023
 13 O2    0.25000 0.10500 0.89500
 14 O2    0.35500 0.79001 0.89500
 15 O2    0.14501 0.10499 0.20999
 16 O2    0.75000 0.89500 0.10500
 17 O2    0.64500 0.20999 0.10499
 18 O2    0.85500 0.89500 0.79001
 19 Rb1   0.75000 0.43877 0.56123
 20 Rb1   0.31123 0.43877 0.87755
 21 Rb1   0.18877 0.12245 0.56123
 22 Rb1   0.25000 0.56123 0.43877
 23 Rb1   0.68877 0.56123 0.12245
 24 Rb1   0.81123 0.87755 0.43877
```

| Site | Atoms in the cell | Neighbours (within 1.2 times either atom's nearest, as they are or scaled by covalent radii, with no atom but hydrogen between; a cation among anions lists only those) |
| --- | --- | --- |
| B1 | 6 | 3 O at 1.31–1.41 Å |
| O1 | 6 | 1 B at 1.31 Å; 5 Rb at 2.89–3.01 Å |
| O2 | 6 | 2 B at 1.41 Å; 2 Rb at 2.89 Å |
| Rb1 | 6 | 7 O at 2.89–3.01 Å |

The main mesh makes the crystal repeat after at least 26.3 Å, with 48 k-points. On it r²SCAN-L's least direct gap is 4.57 eV. VASP's susceptibility, in 10⁻⁶ cm³ per mole of cells, and its tensors, in ppm, are:

```
Approximate magnetic susceptibility, vGv (10^-6 cm^3/mole)
     1       -224.324051          0.000000          0.000000
     2          0.000000       -224.532153          0.089815
     3          0.000000          0.135831       -242.781012

CSA tensor (J. Mason, Solid State Nucl. Magn. Reson. 2, 285 (1993))
  for chemical shielding  (including the isotropic core contribution)
  BDIR labels direction of applied magnetic field (i.e. B0)
  For BDIR==1, B0 along x-axis, etc.
  Induced field listed along cartesian directions for each BDIR
 ------------------------------------------------------------------------------------------
                 EXCLUDING G=0 CONTRIBUTION              INCLUDING G=0 CONTRIBUTION
 ------------------------------------------------------------------------------------------
  ion  BDIR            X           Y           Z                X           Y           Z
          (   iso_shield        span        skew ) (   iso_shield        span        skew )
 ------------------------------------------------------------------------------------------
    1     1     108.7364      0.0000      0.0000         118.8486      0.0000      0.0000
          2       0.0000     49.1916      0.2756           0.0000     59.3102      0.2741
          3       0.0000     -0.2132     72.1597           0.0000     -0.2162     82.7049
          (      76.6959     59.5449      0.2285 ) (      86.9546     59.5384      0.2141 )
    2     1      64.0768    -25.7845     -0.2376          74.1890    -25.7845     -0.2376
          2     -25.7834     93.8485     -0.1366         -25.7834    103.9672     -0.1381
          3       0.1851      0.1079     72.1592           0.1851      0.1049     82.7044
          (      76.6948     59.5450      0.2285 ) (      86.9535     59.5483      0.2141 )
    3     1      64.0768     25.7845      0.2376          74.1890     25.7845      0.2376
          2      25.7834     93.8485     -0.1366          25.7834    103.9672     -0.1381
          3      -0.1851      0.1079     72.1592          -0.1851      0.1049     82.7044
          (      76.6948     59.5450      0.2285 ) (      86.9535     59.5483      0.2141 )
    4     1     108.7364      0.0000      0.0000         118.8486      0.0000      0.0000
          2       0.0000     49.1916      0.2756           0.0000     59.3102      0.2741
          3       0.0000     -0.2132     72.1597           0.0000     -0.2162     82.7049
          (      76.6959     59.5449      0.2285 ) (      86.9546     59.5384      0.2141 )
    5     1      64.0768    -25.7845     -0.2376          74.1890    -25.7845     -0.2376
          2     -25.7834     93.8485     -0.1366         -25.7834    103.9672     -0.1381
          3       0.1851      0.1079     72.1592           0.1851      0.1049     82.7044
          (      76.6948     59.5450      0.2285 ) (      86.9535     59.5483      0.2141 )
    6     1      64.0768     25.7845      0.2376          74.1890     25.7845      0.2376
          2      25.7834     93.8485     -0.1366          25.7834    103.9672     -0.1381
          3      -0.1851      0.1079     72.1592          -0.1851      0.1049     82.7044
          (      76.6948     59.5450      0.2285 ) (      86.9535     59.5483      0.2141 )
    7     1      37.6489     18.2817      0.2941          47.7611     18.2817      0.2941
          2      18.2792     58.7561     -0.1707          18.2792     68.8748     -0.1723
          3      -2.9245      1.6873    228.5736          -2.9245      1.6843    239.1188
          (     108.3262    201.5021      0.5809 ) (     118.5849    201.9334      0.5817 )
    8     1      37.6489    -18.2817     -0.2941          47.7611    -18.2817     -0.2941
          2     -18.2792     58.7561     -0.1707         -18.2792     68.8748     -0.1723
          3       2.9245      1.6873    228.5736           2.9245      1.6843    239.1188
          (     108.3262    201.5021      0.5809 ) (     118.5849    201.9334      0.5817 )
    9     1      69.3254      0.0000      0.0000          79.4376      0.0000      0.0000
          2       0.0000     27.0845      0.3478           0.0000     37.2032      0.3462
          3       0.0000     -3.3712    228.5704           0.0000     -3.3742    239.1156
          (     108.3268    201.5086      0.5806 ) (     118.5855    201.9351      0.5816 )
   10     1      37.6489     18.2817      0.2941          47.7611     18.2817      0.2941
          2      18.2792     58.7561     -0.1707          18.2792     68.8748     -0.1723
          3      -2.9245      1.6873    228.5736          -2.9245      1.6843    239.1188
          (     108.3262    201.5021      0.5809 ) (     118.5849    201.9334      0.5817 )
   11     1      37.6489    -18.2817     -0.2941          47.7611    -18.2817     -0.2941
          2     -18.2792     58.7561     -0.1707         -18.2792     68.8748     -0.1723
          3       2.9245      1.6873    228.5736           2.9245      1.6843    239.1188
          (     108.3262    201.5021      0.5809 ) (     118.5849    201.9334      0.5817 )
   12     1      69.3254      0.0000      0.0000          79.4376      0.0000      0.0000
          2       0.0000     27.0845      0.3478           0.0000     37.2032      0.3462
          3       0.0000     -3.3712    228.5704           0.0000     -3.3742    239.1156
          (     108.3268    201.5086      0.5806 ) (     118.5855    201.9351      0.5816 )
   13     1     101.5063      0.0000      0.0000         111.6185      0.0000      0.0000
          2       0.0000    136.1827      4.4898           0.0000    146.3014      4.4882
          3      -0.0000     -1.5960    242.1661          -0.0000     -1.5990    252.7113
          (     159.9517    140.6796      0.5073 ) (     170.2104    141.1124      0.5087 )
   14     1     127.5167    -15.0143      3.8889         137.6289    -15.0143      3.8889
          2     -15.0144    110.1769     -2.2450         -15.0144    120.2956     -2.2465
          3      -1.3816      0.7961    242.1611          -1.3816      0.7931    252.7063
          (     159.9516    140.6718      0.5073 ) (     170.2103    141.0999      0.5088 )
   15     1     127.5167     15.0143     -3.8889         137.6289     15.0143     -3.8889
          2      15.0144    110.1769     -2.2450          15.0144    120.2956     -2.2465
          3       1.3816      0.7961    242.1611           1.3816      0.7931    252.7063
          (     159.9516    140.6718      0.5073 ) (     170.2103    141.0999      0.5088 )
   16     1     101.5063      0.0000      0.0000         111.6185      0.0000      0.0000
          2       0.0000    136.1827      4.4898           0.0000    146.3014      4.4882
          3      -0.0000     -1.5960    242.1661          -0.0000     -1.5990    252.7113
          (     159.9517    140.6796      0.5073 ) (     170.2104    141.1124      0.5087 )
   17     1     127.5167    -15.0143      3.8889         137.6289    -15.0143      3.8889
          2     -15.0144    110.1769     -2.2450         -15.0144    120.2956     -2.2465
          3      -1.3816      0.7961    242.1611          -1.3816      0.7931    252.7063
          (     159.9516    140.6718      0.5073 ) (     170.2103    141.0999      0.5088 )
   18     1     127.5167     15.0143     -3.8889         137.6289     15.0143     -3.8889
          2      15.0144    110.1769     -2.2450          15.0144    120.2956     -2.2465
          3       1.3816      0.7961    242.1611           1.3816      0.7931    252.7063
          (     159.9516    140.6718      0.5073 ) (     170.2103    141.0999      0.5088 )
   19     1    3092.3403     -0.0000      0.0000        3102.4525     -0.0000      0.0000
          2       0.0000   3124.9366     14.5861           0.0000   3135.0553     14.5845
          3      -0.0000     -3.4281   3148.5107          -0.0000     -3.4311   3159.0560
          (    3121.9292     57.4241     -0.0916 ) (    3132.1879     57.8360     -0.0848 )
   20     1    3116.7459     14.1019    -12.6200        3126.8581     14.1019    -12.6200
          2      14.0961   3100.4688     -7.2608          14.0961   3110.5875     -7.2624
          3       2.9979      1.7457   3148.4735           2.9979      1.7427   3159.0187
          (    3121.8961     57.3842     -0.0916 ) (    3132.1548     57.7926     -0.0844 )
   21     1    3116.7459    -14.1019     12.6200        3126.8581    -14.1019     12.6200
          2     -14.0961   3100.4688     -7.2608         -14.0961   3110.5875     -7.2624
          3      -2.9979      1.7457   3148.4735          -2.9979      1.7427   3159.0187
          (    3121.8961     57.3842     -0.0916 ) (    3132.1548     57.7926     -0.0844 )
   22     1    3092.3403     -0.0000      0.0000        3102.4525     -0.0000      0.0000
          2       0.0000   3124.9366     14.5861           0.0000   3135.0553     14.5845
          3      -0.0000     -3.4281   3148.5107          -0.0000     -3.4311   3159.0560
          (    3121.9292     57.4241     -0.0916 ) (    3132.1879     57.8360     -0.0848 )
   23     1    3116.7459     14.1019    -12.6200        3126.8581     14.1019    -12.6200
          2      14.0961   3100.4688     -7.2608          14.0961   3110.5875     -7.2624
          3       2.9979      1.7457   3148.4735           2.9979      1.7427   3159.0187
          (    3121.8961     57.3842     -0.0916 ) (    3132.1548     57.7926     -0.0844 )
   24     1    3116.7459    -14.1019     12.6200        3126.8581    -14.1019     12.6200
          2     -14.0961   3100.4688     -7.2608         -14.0961   3110.5875     -7.2624
          3      -2.9979      1.7457   3148.4735          -2.9979      1.7427   3159.0187
          (    3121.8961     57.3842     -0.0916 ) (    3132.1548     57.7926     -0.0844 )
```

The susceptibility's mean is -230.5. For a cell of 376.5 Å³ that is -1.017×10⁻⁶ by volume, so the sample's own field adds −(8π/3) × (-1.017) = 8.52 ppm. Atom 1's tensor without that term has the diagonal 108.74, 49.19, 72.16, whose mean is 76.70. With the term, and averaged over like atoms, B1 has 85.21 ppm. Like atoms differ by at most 0.03 ppm before they are averaged.

| Site | σ₁₁ | σ₂₂ | σ₃₃ | Isotropic |
| --- | --- | --- | --- | --- |
| B1 | 57.5 | 81.1 | 117.0 | 85.2 |
| O1 | 35.4 | 77.6 | 237.6 | 116.8 |
| O2 | 109.8 | 144.5 | 251.2 | 168.5 |
| Rb1 | 3100.6 | 3132.0 | 3158.7 | 3130.4 |

The coarser mesh makes the crystal repeat after at least 22.6 Å, with 36 k-points. On it r²SCAN-L's least direct gap is 4.64 eV. VASP's susceptibility, in 10⁻⁶ cm³ per mole of cells, and its tensors, in ppm, are:

```
Approximate magnetic susceptibility, vGv (10^-6 cm^3/mole)
     1       -222.574035          0.000000          0.000000
     2          0.000000       -222.392974          0.057616
     3          0.000000          0.217932       -240.167605

CSA tensor (J. Mason, Solid State Nucl. Magn. Reson. 2, 285 (1993))
  for chemical shielding  (including the isotropic core contribution)
  BDIR labels direction of applied magnetic field (i.e. B0)
  For BDIR==1, B0 along x-axis, etc.
  Induced field listed along cartesian directions for each BDIR
 ------------------------------------------------------------------------------------------
                 EXCLUDING G=0 CONTRIBUTION              INCLUDING G=0 CONTRIBUTION
 ------------------------------------------------------------------------------------------
  ion  BDIR            X           Y           Z                X           Y           Z
          (   iso_shield        span        skew ) (   iso_shield        span        skew )
 ------------------------------------------------------------------------------------------
    1     1     108.7392      0.0000      0.0000         118.7679      0.0000      0.0000
          2       0.0000     49.1874      0.2749           0.0000     59.2097      0.2824
          3       0.0000     -0.2135     72.1621           0.0000     -0.2197     82.6138
          (      76.6962     59.5519      0.2284 ) (      86.8638     59.5583      0.2141 )
    2     1      64.0737    -25.7872     -0.2371          74.1023    -25.7872     -0.2371
          2     -25.7861     93.8499     -0.1365         -25.7861    103.8722     -0.1290
          3       0.1854      0.1076     72.1613           0.1854      0.1013     82.6130
          (      76.6949     59.5519      0.2284 ) (      86.8625     59.5487      0.2141 )
    3     1      64.0737     25.7872      0.2371          74.1023     25.7872      0.2371
          2      25.7861     93.8499     -0.1365          25.7861    103.8722     -0.1290
          3      -0.1854      0.1076     72.1613          -0.1854      0.1013     82.6130
          (      76.6949     59.5519      0.2284 ) (      86.8625     59.5487      0.2141 )
    4     1     108.7392      0.0000      0.0000         118.7679      0.0000      0.0000
          2       0.0000     49.1874      0.2749           0.0000     59.2097      0.2824
          3       0.0000     -0.2135     72.1621           0.0000     -0.2197     82.6138
          (      76.6962     59.5519      0.2284 ) (      86.8638     59.5583      0.2141 )
    5     1      64.0737    -25.7872     -0.2371          74.1023    -25.7872     -0.2371
          2     -25.7861     93.8499     -0.1365         -25.7861    103.8722     -0.1290
          3       0.1854      0.1076     72.1613           0.1854      0.1013     82.6130
          (      76.6949     59.5519      0.2284 ) (      86.8625     59.5487      0.2141 )
    6     1      64.0737     25.7872      0.2371          74.1023     25.7872      0.2371
          2      25.7861     93.8499     -0.1365          25.7861    103.8722     -0.1290
          3      -0.1854      0.1076     72.1613          -0.1854      0.1013     82.6130
          (      76.6949     59.5519      0.2284 ) (      86.8625     59.5487      0.2141 )
    7     1      37.6203     18.2736      0.3043          47.6490     18.2736      0.3043
          2      18.2721     58.7055     -0.1755          18.2721     68.7278     -0.1680
          3      -2.9187      1.6950    228.5490          -2.9187      1.6887    239.0006
          (     108.2916    201.5048      0.5811 ) (     118.4591    201.9293      0.5820 )
    8     1      37.6203    -18.2736     -0.3043          47.6490    -18.2736     -0.3043
          2     -18.2721     58.7055     -0.1755         -18.2721     68.7278     -0.1680
          3       2.9187      1.6950    228.5490           2.9187      1.6887    239.0006
          (     108.2916    201.5048      0.5811 ) (     118.4591    201.9293      0.5820 )
    9     1      69.2761      0.0000     -0.0000          79.3047      0.0000     -0.0000
          2       0.0000     27.0642      0.3564           0.0000     37.0866      0.3638
          3       0.0000     -3.3777    228.5370           0.0000     -3.3840    238.9887
          (     108.2924    201.4954      0.5809 ) (     118.4600    201.9247      0.5817 )
   10     1      37.6203     18.2736      0.3043          47.6490     18.2736      0.3043
          2      18.2721     58.7055     -0.1755          18.2721     68.7278     -0.1680
          3      -2.9187      1.6950    228.5490          -2.9187      1.6887    239.0006
          (     108.2916    201.5048      0.5811 ) (     118.4591    201.9293      0.5820 )
   11     1      37.6203    -18.2736     -0.3043          47.6490    -18.2736     -0.3043
          2     -18.2721     58.7055     -0.1755         -18.2721     68.7278     -0.1680
          3       2.9187      1.6950    228.5490           2.9187      1.6887    239.0006
          (     108.2916    201.5048      0.5811 ) (     118.4591    201.9293      0.5820 )
   12     1      69.2761      0.0000     -0.0000          79.3047      0.0000     -0.0000
          2       0.0000     27.0642      0.3564           0.0000     37.0866      0.3638
          3       0.0000     -3.3777    228.5370           0.0000     -3.3840    238.9887
          (     108.2924    201.4954      0.5809 ) (     118.4600    201.9247      0.5817 )
   13     1     101.5056      0.0000      0.0000         111.5343      0.0000      0.0000
          2       0.0000    136.2073      4.4853           0.0000    146.2296      4.4928
          3      -0.0000     -1.6031    242.1623          -0.0000     -1.6094    252.6139
          (     159.9584    140.6762      0.5069 ) (     170.1260    141.0992      0.5085 )
   14     1     127.5331    -15.0255      3.8842         137.5618    -15.0255      3.8842
          2     -15.0288    110.1857     -2.2439         -15.0288    120.2080     -2.2365
          3      -1.3824      0.7955    242.1569          -1.3824      0.7892    252.6085
          (     159.9585    140.6679      0.5069 ) (     170.1261    141.0956      0.5083 )
   15     1     127.5331     15.0255     -3.8842         137.5618     15.0255     -3.8842
          2      15.0288    110.1857     -2.2439          15.0288    120.2080     -2.2365
          3       1.3824      0.7955    242.1569           1.3824      0.7892    252.6085
          (     159.9585    140.6679      0.5069 ) (     170.1261    141.0956      0.5083 )
   16     1     101.5056      0.0000      0.0000         111.5343      0.0000      0.0000
          2       0.0000    136.2073      4.4853           0.0000    146.2296      4.4928
          3      -0.0000     -1.6031    242.1623          -0.0000     -1.6094    252.6139
          (     159.9584    140.6762      0.5069 ) (     170.1260    141.0992      0.5085 )
   17     1     127.5331    -15.0255      3.8842         137.5618    -15.0255      3.8842
          2     -15.0288    110.1857     -2.2439         -15.0288    120.2080     -2.2365
          3      -1.3824      0.7955    242.1569          -1.3824      0.7892    252.6085
          (     159.9585    140.6679      0.5069 ) (     170.1261    141.0956      0.5083 )
   18     1     127.5331     15.0255     -3.8842         137.5618     15.0255     -3.8842
          2      15.0288    110.1857     -2.2439          15.0288    120.2080     -2.2365
          3       1.3824      0.7955    242.1569           1.3824      0.7892    252.6085
          (     159.9585    140.6679      0.5069 ) (     170.1261    141.0956      0.5083 )
   19     1    3092.6310      0.0000      0.0000        3102.6597      0.0000      0.0000
          2      -0.0000   3125.1279     14.4802          -0.0000   3135.1502     14.4876
          3       0.0000     -3.4718   3148.9298           0.0000     -3.4781   3159.3815
          (    3122.2296     57.5100     -0.0880 ) (    3132.3971     57.9138     -0.0809 )
   20     1    3117.0154     14.0555    -12.5501        3127.0440     14.0555    -12.5501
          2      14.0664   3100.7423     -7.2372          14.0664   3110.7646     -7.2298
          3       2.9964      1.7285   3148.8684           2.9964      1.7222   3159.3201
          (    3122.2087     57.4530     -0.0886 ) (    3132.3762     57.8613     -0.0817 )
   21     1    3117.0154    -14.0555     12.5501        3127.0440    -14.0555     12.5501
          2     -14.0664   3100.7423     -7.2372         -14.0664   3110.7646     -7.2298
          3      -2.9964      1.7285   3148.8684          -2.9964      1.7222   3159.3201
          (    3122.2087     57.4530     -0.0886 ) (    3132.3762     57.8613     -0.0817 )
   22     1    3092.6310      0.0000      0.0000        3102.6597      0.0000      0.0000
          2      -0.0000   3125.1279     14.4802          -0.0000   3135.1502     14.4876
          3       0.0000     -3.4718   3148.9298           0.0000     -3.4781   3159.3815
          (    3122.2296     57.5100     -0.0880 ) (    3132.3971     57.9138     -0.0809 )
   23     1    3117.0154     14.0555    -12.5501        3127.0440     14.0555    -12.5501
          2      14.0664   3100.7423     -7.2372          14.0664   3110.7646     -7.2298
          3       2.9964      1.7285   3148.8684           2.9964      1.7222   3159.3201
          (    3122.2087     57.4530     -0.0886 ) (    3132.3762     57.8613     -0.0817 )
   24     1    3117.0154    -14.0555     12.5501        3127.0440    -14.0555     12.5501
          2     -14.0664   3100.7423     -7.2372         -14.0664   3110.7646     -7.2298
          3      -2.9964      1.7285   3148.8684          -2.9964      1.7222   3159.3201
          (    3122.2087     57.4530     -0.0886 ) (    3132.3762     57.8613     -0.0817 )
```

The susceptibility's mean is -228.4. For a cell of 376.5 Å³ that is -1.007×10⁻⁶ by volume, so the sample's own field adds −(8π/3) × (-1.007) = 8.44 ppm. Atom 1's tensor without that term has the diagonal 108.74, 49.19, 72.16, whose mean is 76.70. With the term, and averaged over like atoms, B1 has 85.13 ppm. Like atoms differ by at most 0.02 ppm before they are averaged.

| Site | σ₁₁ | σ₂₂ | σ₃₃ | Isotropic |
| --- | --- | --- | --- | --- |
| B1 | 57.4 | 81.0 | 117.0 | 85.1 |
| O1 | 35.3 | 77.5 | 237.4 | 116.7 |
| O2 | 109.7 | 144.4 | 251.1 | 168.4 |
| Rb1 | 3100.9 | 3132.2 | 3158.9 | 3130.7 |

| Site | Atoms | Isotropic shielding (ppm) | Span (ppm) | Skew |
| --- | --- | --- | --- | --- |
| B1 | 6 | 85.2 ± 0.1 | 59.5 ± <0.1 | +0.21 |
| O1 | 6 | 116.8 ± 0.1 | 202.2 ± <0.1 | +0.58 |
| O2 | 6 | 168.5 ± 0.1 | 141.4 ± <0.1 | +0.51 |
| Rb1 | 6 | 3130.4 ± 0.2 | 58.0 ± 0.1 | -0.08 |

### Cu2O, a competing phase

It has no shieldings, since its least direct gap is under 1 eV, where the response converges too slowly with the k-mesh to be trusted.

### Shifts

B's mean shielding in RbBO2 is 85.2 ppm, so B1 has a shift of 85.2 − (81.4) = +3.8 ppm. The others follow in the same way.

| Element | Reference | Its mean shielding (ppm) |
| --- | --- | --- |
| B | RbBO2 | 85.2 |
| O | RbBO2 | 142.7 |
| Rb | RbBO2 | 3130.4 |

| Phase | Site | Reference | Shift (ppm) |
| --- | --- | --- | --- |
| S3 | B1 | RbBO2 | +3.8 ± 0.1 |
| S3 | O1 | RbBO2 | -62.3 ± 0.2 |
| S3 | O2 | RbBO2 | -146.3 ± 0.1 |
| S3 | O3 | RbBO2 | -22.2 ± 0.1 |
| RbBO2 | O1 | RbBO2 | +25.8 ± <0.1 |
| RbBO2 | O2 | RbBO2 | -25.8 ± <0.1 |
| S3 | Rb1 | RbBO2 | +49.8 ± 0.1 |

### Pictures

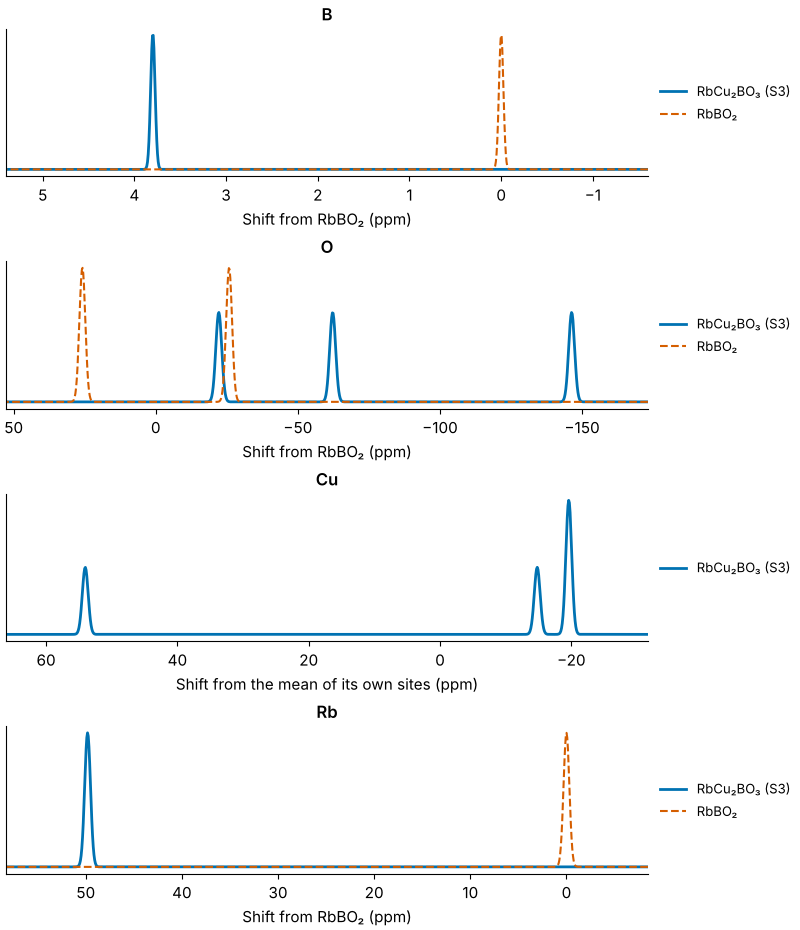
The isotropic NMR lines of RbCu2BO3 (S3) and of its competing phases, as fast spinning would leave them, in r²SCAN-L. Areas follow the numbers of atoms. The widths are only for drawing, and quadrupolar shifts and broadening are left out.

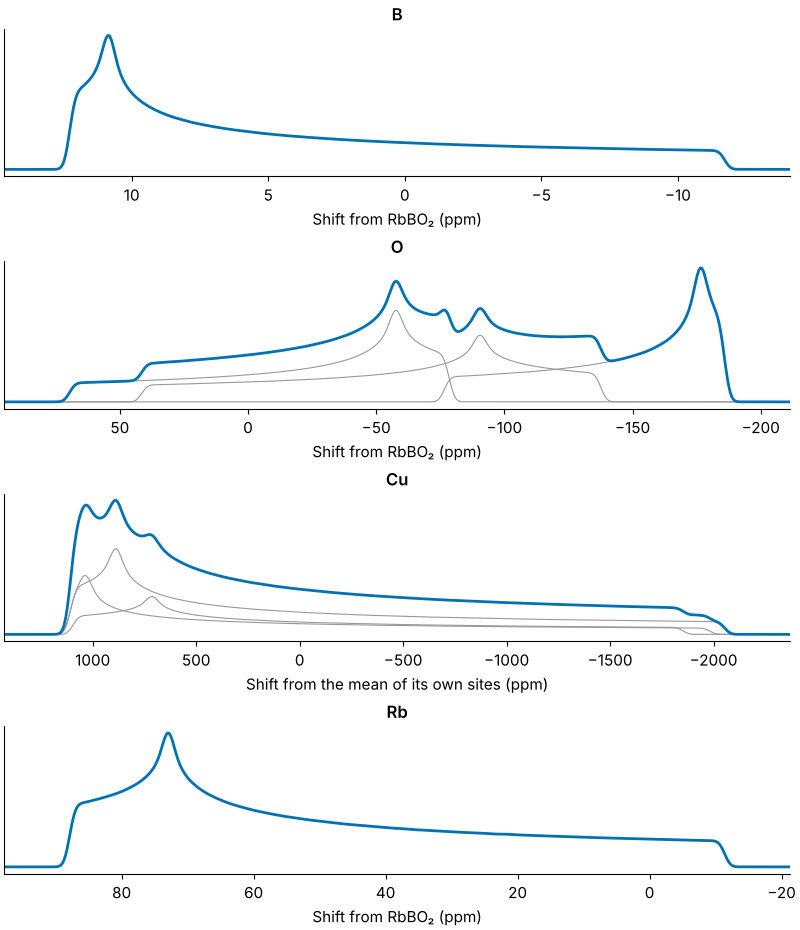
The lines of a powder of RbCu2BO3 (S3) at rest, from the shieldings' anisotropy alone. Thick lines are the sums, and thin ones single sites. Quadrupolar and dipolar broadening are left out.


Each is the whole time from the start to the converged result. Like runs can differ several times over from one machine to another.

```
```

## Core-level photoemission of RbCu2BO3, polymorph S3

A core electron's binding energy is the cost of taking it out, and has two parts. The first is the depth of its level in the ground state, which follows the electrostatic potential at the atom. The second is the energy that the other electrons gain as they screen the hole. The second's change between crystals can outweigh the first's, so both are calculated. What the hole adds to the depth is E(hole) − E(ground) + the level in that supercell + the images' correction, or in a metal less the Fermi level in place of that correction. Softer PAW files move the zero of all levels, so a supercell's level differs from that in the crystal's own cell.

The depths come from the crystal's own cell, in r²SCAN at a cutoff of 500 eV, on the structure that r²SCAN+rVV10 relaxed. They are repeated in LAK, a meta-GGA of another design, for an error bar. A level includes exchange and correlation, and feels the potential over its own shell, so its shifts differ from shell to shell, and from those of the electrostatic potential at the core. The holes are made one at a time in supercells, in the same functional at 450 eV with the atoms held, and with softer PAW files for the atoms that only screen. They are made on sites that are picked to differ in depth and in neighbours, and each other site takes the screening of the one that is most like it in both.

Every energy with a hole holds a constant of that atom's PAW file, so the sums below aren't binding energies, and only their differences between crystals or sites have meaning. Each crystal's energies are counted from its own valence top, or from its Fermi level if it has no gap. A spectrometer counts from the Fermi level, whose place in a gap depends on the sample, so a measurement would shift all of one insulator's lines together, and their spacings are the safer test. Spin–orbit partners, multiplets and satellites aren't calculated.

Polymorph S3 has the space group C2221 and 28 atoms in its cell.

For reference, RbBO2 and Cu2O are relaxed in the same way and put through the same calculation. They made up the lowest mixture of competing phases at 0 K in the learned potential of the structure search. DFT may favour another mixture, so a sample that split could hold other phases, with other spectra.

### RbCu2BO3, polymorph S3

Within 0.02 Å its space group is C2221, and its cell of 28 atoms has these vectors in Å, which fix x, y and z: a₁ = (3.9854, -5.6622, 0.0000); a₂ = (3.9854, 5.6622, 0.0000); a₃ = (0.0000, 0.0000, 9.9431). Each atom's number in VASP's tables for this cell (a supercell has its own), its site and its fractional coordinates are:

(This output is printed above, under “NMR shieldings of RbCu2BO3, polymorph S3”.)

(This table is printed above, under “NMR shieldings of RbCu2BO3, polymorph S3”.)

The ground state in r²SCAN, on a 4×4×3 mesh, where the highest filled level is at 2.2322 and the lowest empty one at 4.1329 eV. Its core levels, by atom, are:

```
       N       E                     dE             d eps       ncg     rms          rms(c)
DAV:  17    -0.295606854408E+03   -0.16582E-05   -0.52278E-06  2336   0.160E-02
   1 F= -.29560685E+03 E0= -.29560685E+03  d E =-.183878E-29

the core state eigenenergies are
   1-  1s   -179.0118
   2-  1s   -179.0118
   3-  1s   -179.0118
   4-  1s   -179.0118
   5-  1s   -516.5592
   6-  1s   -516.5592
   7-  1s   -517.4821
   8-  1s   -516.4133
   9-  1s   -516.4133
  10-  1s   -517.4821
  11-  1s   -517.4821
  12-  1s   -516.4133
  13-  1s   -517.4821
  14-  1s   -516.4133
  15-  1s   -516.5592
  16-  1s   -516.5592
  17-  1s  -8907.0953  2s  -1077.5055  2p   -933.1562  3s   -117.5736  3p    -74.1977
  18-  1s  -8906.9169  2s  -1077.3422  2p   -932.9930  3s   -117.3329  3p    -73.9490
  19-  1s  -8907.0953  2s  -1077.5055  2p   -933.1562  3s   -117.5736  3p    -74.1977
  20-  1s  -8906.9169  2s  -1077.3422  2p   -932.9930  3s   -117.3329  3p    -73.9490
  21-  1s  -8906.9397  2s  -1077.3501  2p   -933.0013  3s   -117.3956  3p    -74.0178
  22-  1s  -8906.9397  2s  -1077.3501  2p   -933.0013  3s   -117.3956  3p    -74.0178
  23-  1s  -8906.9397  2s  -1077.3501  2p   -933.0013  3s   -117.3956  3p    -74.0178
  24-  1s  -8906.9397  2s  -1077.3501  2p   -933.0013  3s   -117.3956  3p    -74.0178
  25-  1s -15106.7147  2s  -2028.7924  2p  -1802.4801  3s   -302.6809  3p   -228.8162
       3d   -106.2371
  26-  1s -15106.7147  2s  -2028.7924  2p  -1802.4801  3s   -302.6809  3p   -228.8162
       3d   -106.2371
  27-  1s -15106.7147  2s  -2028.7924  2p  -1802.4801  3s   -302.6809  3p   -228.8162
       3d   -106.2371
  28-  1s -15106.7147  2s  -2028.7924  2p  -1802.4801  3s   -302.6809  3p   -228.8162
       3d   -106.2371
```

The ground state in LAK, on a 4×4×3 mesh, where the highest filled level is at 2.4572 and the lowest empty one at 4.2963 eV. Its core levels, by atom, are:

```
       N       E                     dE             d eps       ncg     rms          rms(c)
DAV:  20     0.304743057791E+02   -0.44388E-05   -0.36336E-06  2240   0.110E-02
   1 F= 0.30474306E+02 E0= 0.30474306E+02  d E =-.735797E-11

the core state eigenenergies are
   1-  1s   -178.7135
   2-  1s   -178.7135
   3-  1s   -178.7135
   4-  1s   -178.7135
   5-  1s   -517.1122
   6-  1s   -517.1122
   7-  1s   -517.9943
   8-  1s   -516.9569
   9-  1s   -516.9569
  10-  1s   -517.9943
  11-  1s   -517.9943
  12-  1s   -516.9569
  13-  1s   -517.9943
  14-  1s   -516.9569
  15-  1s   -517.1122
  16-  1s   -517.1122
  17-  1s  -8918.1903  2s  -1082.5822  2p   -938.9475  3s   -119.9968  3p    -76.2463
  18-  1s  -8917.9871  2s  -1082.3924  2p   -938.7581  3s   -119.7433  3p    -75.9859
  19-  1s  -8918.1903  2s  -1082.5822  2p   -938.9475  3s   -119.9968  3p    -76.2463
  20-  1s  -8917.9871  2s  -1082.3924  2p   -938.7581  3s   -119.7433  3p    -75.9859
  21-  1s  -8918.0546  2s  -1082.4463  2p   -938.8122  3s   -119.8309  3p    -76.0775
  22-  1s  -8918.0546  2s  -1082.4463  2p   -938.8122  3s   -119.8309  3p    -76.0775
  23-  1s  -8918.0546  2s  -1082.4463  2p   -938.8122  3s   -119.8309  3p    -76.0775
  24-  1s  -8918.0546  2s  -1082.4463  2p   -938.8122  3s   -119.8309  3p    -76.0775
  25-  1s -15122.4931  2s  -2036.9553  2p  -1811.5268  3s   -306.4401  3p   -232.3365
       3d   -109.1983
  26-  1s -15122.4931  2s  -2036.9553  2p  -1811.5268  3s   -306.4401  3p   -232.3365
       3d   -109.1983
  27-  1s -15122.4931  2s  -2036.9553  2p  -1811.5268  3s   -306.4401  3p   -232.3365
       3d   -109.1983
  28-  1s -15122.4931  2s  -2036.9553  2p  -1811.5268  3s   -306.4401  3p   -232.3365
       3d   -109.1983
```

A level's depth is the highest filled level less its own energy:

| Site | Shell | Depth in r²SCAN (eV) | Depth in LAK (eV) |
| --- | --- | --- | --- |
| B1 | 1s | 181.244 | 181.171 |
| O1 | 1s | 518.791 | 519.569 |
| O2 | 1s | 519.714 | 520.451 |
| O3 | 1s | 518.646 | 519.414 |
| Cu1 | 2p | 935.388 | 941.405 |
| Cu2 | 2p | 935.225 | 941.215 |
| Cu3 | 2p | 935.234 | 941.269 |
| Rb1 | 3d | 108.469 | 111.656 |

Its holes are made in a supercell of 84 atoms, in which a hole's images lie at least 11.3 Å away. The electron leaves the cell, whose charge a uniform background cancels.

The charge's images are screened by the electrons' permittivity, which r²SCAN gives, for independent particles and at zero frequency, as:

```
  frequency dependent      REAL DIELECTRIC FUNCTION (independent particle, no local field effects) density-density
     E(ev)        X           Y           Z
  ------------------------------------------------
    0.000000    3.624215    3.537257    3.971758
```

Only the diagonal is shown and used.

With it, Ewald's sum for a point charge in this supercell gives 0.506 eV, which the images have taken off the hole's energy and is added back.

A hole in B1's 1s shell, on a 2×3×2 mesh. The settings with the hole are below, and then the last cycles without it and with it.

```
ENCUT = 450
LREAL = Auto
NBANDS = 313
ISMEAR = 0
SIGMA = 0.03
METAGGA = R2SCAN
ICORELEVEL = 2
CLNT = 1
CLN = 1
CLL = 0
CLZ = 1
NELECT = 600.0

       N       E                     dE             d eps       ncg     rms          rms(c)
DAV:   9    -0.856925356982E+03   -0.20572E-03   -0.24379E-03  7530   0.325E-01    0.699E-02
DAV:  10    -0.856925294066E+03    0.62916E-04   -0.38915E-04  4100   0.236E-01
   1 F= -.85692529E+03 E0= -.85692529E+03  d E =-.163118E-19
the core state eigenenergies are
   1-  1s   -180.2115

       N       E                     dE             d eps       ncg     rms          rms(c)
DAV:  14    -0.876428229223E+03   -0.12094E-03   -0.15393E-03  6520   0.142E-01    0.586E-02
DAV:  15    -0.876428224120E+03    0.51024E-05   -0.22614E-04  3680   0.868E-02
   1 F= -.87642822E+03 E0= -.87642822E+03  d E =-.598628E-20
```

VASP's list of core levels for the supercell without the hole has it at -180.2115 eV. So the hole adds (-876.428) − (-856.925) + (-180.212) + 0.506 = -199.208 eV to the level's depth.

A hole in O1's 1s shell, on a 2×3×2 mesh. The settings with the hole are below, and then the last cycles without it and with it.

```
ENCUT = 450
LREAL = Auto
NBANDS = 313
ISMEAR = 0
SIGMA = 0.03
METAGGA = R2SCAN
ICORELEVEL = 2
CLNT = 2
CLN = 1
CLL = 0
CLZ = 1
NELECT = 600.0

       N       E                     dE             d eps       ncg     rms          rms(c)
DAV:   9    -0.856939682832E+03   -0.20438E-03   -0.27152E-03  7580   0.315E-01    0.743E-02
DAV:  10    -0.856939611496E+03    0.71336E-04   -0.49193E-04  4560   0.244E-01
   1 F= -.85693961E+03 E0= -.85693961E+03  d E =-.204984E-19
the core state eigenenergies are
  13-  1s   -517.8649

       N       E                     dE             d eps       ncg     rms          rms(c)
DAV:  15    -0.983989722005E+03    0.11714E-03   -0.84245E-04  5510   0.162E-01    0.310E-02
DAV:  16    -0.983989790610E+03   -0.68604E-04   -0.71872E-04  6300   0.844E-02
   1 F= -.98398979E+03 E0= -.98398979E+03  d E =-.321038E-27
```

VASP's list of core levels for the supercell without the hole has it at -517.8649 eV. So the hole adds (-983.990) − (-856.940) + (-517.865) + 0.506 = -644.409 eV to the level's depth.

A hole in O2's 1s shell, on a 2×3×2 mesh. The settings with the hole are below, and then the last cycles without it and with it.

```
ENCUT = 450
LREAL = Auto
NBANDS = 313
ISMEAR = 0
SIGMA = 0.03
METAGGA = R2SCAN
ICORELEVEL = 2
CLNT = 2
CLN = 1
CLL = 0
CLZ = 1
NELECT = 600.0

       N       E                     dE             d eps       ncg     rms          rms(c)
DAV:   9    -0.856925406427E+03   -0.21755E-03   -0.25709E-03  7580   0.307E-01    0.706E-02
DAV:  10    -0.856925339332E+03    0.67095E-04   -0.42724E-04  4210   0.242E-01
   1 F= -.85692534E+03 E0= -.85692534E+03  d E =-.126972E-19
the core state eigenenergies are
  13-  1s   -518.7826

       N       E                     dE             d eps       ncg     rms          rms(c)
DAV:  14    -0.983204874774E+03    0.83254E-04   -0.17604E-03  6050   0.225E-01    0.935E-02
DAV:  15    -0.983204803194E+03    0.71580E-04   -0.21621E-04  3620   0.548E-02
   1 F= -.98320480E+03 E0= -.98320480E+03  d E =-.336610E-20
```

VASP's list of core levels for the supercell without the hole has it at -518.7826 eV. So the hole adds (-983.205) − (-856.925) + (-518.783) + 0.506 = -644.556 eV to the level's depth.

A hole in O3's 1s shell, on a 2×3×2 mesh. The settings with the hole are below, and then the last cycles without it and with it.

```
ENCUT = 450
LREAL = Auto
NBANDS = 313
ISMEAR = 0
SIGMA = 0.03
METAGGA = R2SCAN
ICORELEVEL = 2
CLNT = 2
CLN = 1
CLL = 0
CLZ = 1
NELECT = 600.0

       N       E                     dE             d eps       ncg     rms          rms(c)
DAV:   9    -0.856939819558E+03   -0.16074E-03   -0.24950E-03  7520   0.335E-01    0.679E-02
DAV:  10    -0.856939780502E+03    0.39057E-04   -0.41647E-04  4370   0.216E-01
   1 F= -.85693978E+03 E0= -.85693978E+03  d E =-.185516E-19
the core state eigenenergies are
  13-  1s   -517.7033

       N       E                     dE             d eps       ncg     rms          rms(c)
DAV:  14    -0.984138690928E+03   -0.47754E-04   -0.16314E-03  6870   0.199E-01    0.435E-02
DAV:  15    -0.984138696805E+03   -0.58774E-05   -0.15526E-04  3350   0.106E-01
   1 F= -.98413870E+03 E0= -.98413870E+03  d E =-.105089E-25
```

VASP's list of core levels for the supercell without the hole has it at -517.7033 eV. So the hole adds (-984.139) − (-856.940) + (-517.703) + 0.506 = -644.396 eV to the level's depth.

A hole in Cu1's 2p shell, on a 2×3×2 mesh. The settings with the hole are below, and then the last cycles without it and with it.

```
ENCUT = 450
LREAL = Auto
NBANDS = 313
ISMEAR = 0
SIGMA = 0.03
METAGGA = R2SCAN
ICORELEVEL = 2
CLNT = 3
CLN = 2
CLL = 1
CLZ = 1
NELECT = 600.0

       N       E                     dE             d eps       ncg     rms          rms(c)
DAV:   9    -0.856992846980E+03   -0.12615E-03   -0.97756E-04  5624   0.281E-01    0.495E-02
DAV:  10    -0.856992848640E+03   -0.16599E-05   -0.16536E-04  2872   0.111E-01
   1 F= -.85699285E+03 E0= -.85699285E+03  d E =-.342082E-18
the core state eigenenergies are
  49-  1s  -8908.3016  2s  -1078.7124  2p   -934.3631  3s   -118.7812  3p    -75.4053

       N       E                     dE             d eps       ncg     rms          rms(c)
DAV:  14    -0.112446597267E+04    0.81159E-04   -0.15642E-03  7088   0.123E-01    0.261E-01
DAV:  15    -0.112446594111E+04    0.31558E-04   -0.25171E-04  4176   0.178E-01
   1 F= -.11244659E+04 E0= -.11244659E+04  d E =-.771618E-13
```

VASP's list of core levels for the supercell without the hole has it at -934.3631 eV. So the hole adds (-1124.466) − (-856.993) + (-934.363) + 0.506 = -1201.330 eV to the level's depth.

A hole in Cu2's 2p shell, on a 2×3×2 mesh. The settings with the hole are below, and then the last cycles without it and with it.

```
ENCUT = 450
LREAL = Auto
NBANDS = 313
ISMEAR = 0
SIGMA = 0.03
METAGGA = R2SCAN
ICORELEVEL = 2
CLNT = 3
CLN = 2
CLL = 1
CLZ = 1
NELECT = 600.0

       N       E                     dE             d eps       ncg     rms          rms(c)
DAV:   9    -0.856996273660E+03   -0.93580E-04   -0.14134E-03  6928   0.206E-01    0.382E-02
DAV:  10    -0.856996331916E+03   -0.58257E-04   -0.24585E-04  3240   0.130E-01
   1 F= -.85699633E+03 E0= -.85699633E+03  d E =-.314499E-19
the core state eigenenergies are
  49-  1s  -8908.1161  2s  -1078.5417  2p   -934.1925  3s   -118.5328  3p    -75.1491

       N       E                     dE             d eps       ncg     rms          rms(c)
DAV:  14    -0.112483027232E+04    0.29300E-04   -0.16458E-03  6464   0.191E-01    0.107E-01
DAV:  15    -0.112483023499E+04    0.37329E-04   -0.59389E-04  4936   0.978E-02
   1 F= -.11248302E+04 E0= -.11248302E+04  d E =-.662780E-16
```

VASP's list of core levels for the supercell without the hole has it at -934.1925 eV. So the hole adds (-1124.830) − (-856.996) + (-934.192) + 0.506 = -1201.520 eV to the level's depth.

A hole in Cu3's 2p shell, on a 2×3×2 mesh. The settings with the hole are below, and then the last cycles without it and with it.

```
ENCUT = 450
LREAL = Auto
NBANDS = 313
ISMEAR = 0
SIGMA = 0.03
METAGGA = R2SCAN
ICORELEVEL = 2
CLNT = 3
CLN = 2
CLL = 1
CLZ = 1
NELECT = 600.0

       N       E                     dE             d eps       ncg     rms          rms(c)
DAV:   9    -0.856993656962E+03   -0.12748E-03   -0.11769E-03  6240   0.282E-01    0.438E-02
DAV:  10    -0.856993655051E+03    0.19110E-05   -0.17695E-04  3008   0.121E-01
   1 F= -.85699366E+03 E0= -.85699366E+03  d E =-.373156E-15
the core state eigenenergies are
  49-  1s  -8908.1475  2s  -1078.5586  2p   -934.2096  3s   -118.6050  3p    -75.2271

       N       E                     dE             d eps       ncg     rms          rms(c)
DAV:  14    -0.112461924559E+04    0.44975E-04   -0.17657E-03  6376   0.169E-01    0.335E-01
DAV:  15    -0.112461918369E+04    0.61907E-04   -0.19910E-04  3712   0.183E-01
   1 F= -.11246192E+04 E0= -.11246192E+04  d E =-.431575E-24
```

VASP's list of core levels for the supercell without the hole has it at -934.2096 eV. So the hole adds (-1124.619) − (-856.994) + (-934.210) + 0.506 = -1201.329 eV to the level's depth.

A hole in Rb1's 3d shell, on a 2×3×2 mesh. The settings with the hole are below, and then the last cycles without it and with it.

```
ENCUT = 450
LREAL = Auto
NBANDS = 314
ISMEAR = 0
SIGMA = 0.03
NELECT = 602.0
METAGGA = R2SCAN
ICORELEVEL = 2
CLNT = 4
CLN = 3
CLL = 2
CLZ = 1

       N       E                     dE             d eps       ncg     rms          rms(c)
DAV:  10    -0.859277186867E+03   -0.70626E-04   -0.16171E-03  6976   0.327E-01    0.981E-02
DAV:  11    -0.859277227098E+03   -0.40231E-04   -0.34178E-04  3896   0.168E-01
   1 F= -.85927723E+03 E0= -.85927723E+03  d E =-.192397E-14
the core state eigenenergies are
  73-  1s -15107.7914  2s  -2029.8682  2p  -1803.5560  3s   -303.7550  3p   -229.8903
       3d   -107.3111

       N       E                     dE             d eps       ncg     rms          rms(c)
DAV:  17    -0.962531250468E+03   -0.15372E-03   -0.23483E-03  6928   0.180E-01    0.665E-01
DAV:  18    -0.962531231834E+03    0.18634E-04   -0.27702E-04  3896   0.110E-01
   1 F= -.96253123E+03 E0= -.96253123E+03  d E =-.424507E-23
```

VASP's list of core levels for the supercell without the hole has it at -107.3111 eV. So the hole adds (-962.531) − (-859.277) + (-107.311) + 0.506 = -210.059 eV to the level's depth.

| Site | Depth (eV) | Hole taken from | What it adds (eV) | Sum (eV) |
| --- | --- | --- | --- | --- |
| B1 | 181.244 | B1 | -199.208 | -17.964 |
| O1 | 518.791 | O1 | -644.409 | -125.617 |
| O2 | 519.714 | O2 | -644.556 | -124.842 |
| O3 | 518.646 | O3 | -644.396 | -125.750 |
| Cu1 | 935.388 | Cu1 | -1201.330 | -265.942 |
| Cu2 | 935.225 | Cu2 | -1201.520 | -266.295 |
| Cu3 | 935.234 | Cu3 | -1201.329 | -266.095 |
| Rb1 | 108.469 | Rb1 | -210.059 | -101.590 |

### RbBO2, a competing phase

Within 0.02 Å its space group is R-3c, and its cell of 24 atoms has these vectors in Å, which fix x, y and z: a₁ = (0.0000, 0.0000, 7.5400); a₂ = (6.5763, 3.7968, 2.5133); a₃ = (-6.5763, 3.7968, 2.5133). Each atom's number in VASP's tables for this cell (a supercell has its own), its site and its fractional coordinates are:

```
  1 B1    0.75000 0.10988 0.89012
  2 B1    0.64012 0.10988 0.21977
  3 B1    0.85988 0.78023 0.89012
  4 B1    0.25000 0.89012 0.10988
  5 B1    0.35988 0.89012 0.78023
  6 B1    0.14012 0.21977 0.10988
  7 O1    0.04023 0.41953 0.20977
  8 O1    0.45977 0.79023 0.58047
  9 O1    0.25000 0.79023 0.20977
 10 O1    0.95977 0.58047 0.79023
 11 O1    0.54023 0.20977 0.41953
 12 O1    0.75000 0.20977 0.79023
 13 O2    0.25000 0.10499 0.89500
 14 O2    0.35500 0.79001 0.89500
 15 O2    0.14501 0.10499 0.20999
 16 O2    0.75000 0.89500 0.10499
 17 O2    0.64501 0.20999 0.10499
 18 O2    0.85500 0.89500 0.79001
 19 Rb1   0.75000 0.43877 0.56123
 20 Rb1   0.31123 0.43877 0.87755
 21 Rb1   0.18877 0.12245 0.56123
 22 Rb1   0.25000 0.56123 0.43877
 23 Rb1   0.68877 0.56123 0.12245
 24 Rb1   0.81123 0.87755 0.43877
```

(This table is printed above, under “NMR shieldings of RbCu2BO3, polymorph S3”.)

The ground state in r²SCAN, on a 4×4×4 mesh, where the highest filled level is at 0.7478 and the lowest empty one at 5.4330 eV. Its core levels, by atom, are:

```
       N       E                     dE             d eps       ncg     rms          rms(c)
DAV:  10    -0.271766746789E+03   -0.33655E-05   -0.18861E-06  1752   0.115E-02
   1 F= -.27176675E+03 E0= -.27176675E+03  d E =-.362180E-16

the core state eigenenergies are
   1-  1s   -178.7698
   2-  1s   -178.7705
   3-  1s   -178.7705
   4-  1s   -178.7698
   5-  1s   -178.7705
   6-  1s   -178.7705
   7-  1s   -515.2691
   8-  1s   -515.2691
   9-  1s   -515.2692
  10-  1s   -515.2691
  11-  1s   -515.2691
  12-  1s   -515.2692
  13-  1s   -516.9951
  14-  1s   -516.9951
  15-  1s   -516.9951
  16-  1s   -516.9951
  17-  1s   -516.9951
  18-  1s   -516.9951
  19-  1s -15106.3125  2s  -2028.3923  2p  -1802.0798  3s   -302.2816  3p   -228.4170
       3d   -105.8382
  20-  1s -15106.3125  2s  -2028.3923  2p  -1802.0798  3s   -302.2816  3p   -228.4170
       3d   -105.8382
  21-  1s -15106.3125  2s  -2028.3923  2p  -1802.0798  3s   -302.2816  3p   -228.4170
       3d   -105.8382
  22-  1s -15106.3125  2s  -2028.3923  2p  -1802.0798  3s   -302.2816  3p   -228.4170
       3d   -105.8382
  23-  1s -15106.3125  2s  -2028.3923  2p  -1802.0798  3s   -302.2816  3p   -228.4170
       3d   -105.8382
  24-  1s -15106.3125  2s  -2028.3923  2p  -1802.0798  3s   -302.2816  3p   -228.4170
       3d   -105.8382
```

The ground state in LAK, on a 4×4×4 mesh, where the highest filled level is at 0.7629 and the lowest empty one at 5.1676 eV. Its core levels, by atom, are:

```
       N       E                     dE             d eps       ncg     rms          rms(c)
DAV:  43    -0.535159779114E+02    0.18931E-06   -0.31468E-06  1402   0.158E-02
   1 F= -.53515978E+02 E0= -.53515978E+02  d E =-.917919E-23

the core state eigenenergies are
   1-  1s   -178.6384
   2-  1s   -178.6382
   3-  1s   -178.6382
   4-  1s   -178.6384
   5-  1s   -178.6382
   6-  1s   -178.6382
   7-  1s   -516.0116
   8-  1s   -516.0116
   9-  1s   -516.0079
  10-  1s   -516.0116
  11-  1s   -516.0116
  12-  1s   -516.0079
  13-  1s   -517.7593
  14-  1s   -517.7677
  15-  1s   -517.7677
  16-  1s   -517.7593
  17-  1s   -517.7677
  18-  1s   -517.7677
  19-  1s -15122.1719  2s  -2036.6323  2p  -1811.2042  3s   -306.1112  3p   -232.0075
       3d   -108.8693
  20-  1s -15122.1719  2s  -2036.6323  2p  -1811.2042  3s   -306.1113  3p   -232.0075
       3d   -108.8693
  21-  1s -15122.1719  2s  -2036.6323  2p  -1811.2042  3s   -306.1112  3p   -232.0075
       3d   -108.8693
  22-  1s -15122.1719  2s  -2036.6323  2p  -1811.2042  3s   -306.1112  3p   -232.0075
       3d   -108.8693
  23-  1s -15122.1719  2s  -2036.6323  2p  -1811.2042  3s   -306.1113  3p   -232.0075
       3d   -108.8693
  24-  1s -15122.1719  2s  -2036.6323  2p  -1811.2042  3s   -306.1112  3p   -232.0075
       3d   -108.8693
```

A level's depth is the highest filled level less its own energy:

| Site | Shell | Depth in r²SCAN (eV) | Depth in LAK (eV) |
| --- | --- | --- | --- |
| B1 | 1s | 179.518 | 179.401 |
| O1 | 1s | 516.017 | 516.773 |
| O2 | 1s | 517.743 | 518.528 |
| Rb1 | 3d | 106.586 | 109.632 |

Its holes are made in a supercell of 48 atoms, in which a hole's images lie at least 9.1 Å away. The electron leaves the cell, whose charge a uniform background cancels.

The charge's images are screened by the electrons' permittivity, which r²SCAN gives, for independent particles and at zero frequency, as:

```
  frequency dependent      REAL DIELECTRIC FUNCTION (independent particle, no local field effects) density-density
     E(ev)        X           Y           Z          XY          YZ          ZX
  --------------------------------------------------------------------------------------------------------------
    0.000000    2.648456    2.648456    2.408970    0.000000   -0.000000   -0.000000
```

With it, Ewald's sum for a point charge in this supercell gives 0.875 eV, which the images have taken off the hole's energy and is added back.

A hole in B1's 1s shell, on a 2×2×2 mesh. The settings with the hole are below, and then the last cycles without it and with it.

```
ENCUT = 450
LREAL = Auto
NBANDS = 140
ISMEAR = 0
SIGMA = 0.03
METAGGA = R2SCAN
ICORELEVEL = 2
CLNT = 1
CLN = 1
CLL = 0
CLZ = 1
NELECT = 264.0

       N       E                     dE             d eps       ncg     rms          rms(c)
DAV:   6    -0.514937276677E+03    0.18127E-03   -0.77237E-04  1872   0.751E-02    0.298E-02
DAV:   7    -0.514937288893E+03   -0.12216E-04   -0.50046E-05  1040   0.269E-02
   1 F= -.51493729E+03 E0= -.51493729E+03  d E =-.437850E-15
the core state eigenenergies are
   1-  1s   -181.5793

       N       E                     dE             d eps       ncg     rms          rms(c)
DAV:  11    -0.532736576046E+03    0.51637E-04   -0.49825E-04  1816   0.975E-02    0.516E-02
DAV:  12    -0.532736567619E+03    0.84262E-05   -0.28653E-04  1592   0.750E-02
   1 F= -.53273657E+03 E0= -.53273657E+03  d E =-.679494E-18
```

VASP's list of core levels for the supercell without the hole has it at -181.5793 eV. So the hole adds (-532.737) − (-514.937) + (-181.579) + 0.875 = -198.504 eV to the level's depth.

A hole in O1's 1s shell, on a 2×2×2 mesh. The settings with the hole are below, and then the last cycles without it and with it.

```
ENCUT = 450
LREAL = Auto
NBANDS = 140
ISMEAR = 0
SIGMA = 0.03
METAGGA = R2SCAN
ICORELEVEL = 2
CLNT = 2
CLN = 1
CLL = 0
CLZ = 1
NELECT = 264.0

       N       E                     dE             d eps       ncg     rms          rms(c)
DAV:   7    -0.514962446082E+03    0.37885E-04   -0.75090E-04  1888   0.924E-02    0.340E-02
DAV:   8    -0.514962412813E+03    0.33269E-04   -0.46196E-05  1056   0.316E-02
   1 F= -.51496241E+03 E0= -.51496241E+03  d E =-.172039E-14
the core state eigenenergies are
  13-  1s   -518.1362

       N       E                     dE             d eps       ncg     rms          rms(c)
DAV:  13    -0.641436528727E+03    0.16894E-03   -0.14854E-03  1888   0.162E-01    0.608E-02
DAV:  14    -0.641436509525E+03    0.19202E-04   -0.21088E-04  1584   0.508E-02
   1 F= -.64143651E+03 E0= -.64143651E+03  d E =-.154550E-11
```

VASP's list of core levels for the supercell without the hole has it at -518.1362 eV. So the hole adds (-641.437) − (-514.962) + (-518.136) + 0.875 = -643.735 eV to the level's depth.

A hole in O2's 1s shell, on a 2×2×2 mesh. The settings with the hole are below, and then the last cycles without it and with it.

```
ENCUT = 450
LREAL = Auto
NBANDS = 140
ISMEAR = 0
SIGMA = 0.03
METAGGA = R2SCAN
ICORELEVEL = 2
CLNT = 2
CLN = 1
CLL = 0
CLZ = 1
NELECT = 264.0

       N       E                     dE             d eps       ncg     rms          rms(c)
DAV:   6    -0.514962804796E+03    0.15906E-03   -0.61895E-04  1832   0.758E-02    0.310E-02
DAV:   7    -0.514962835582E+03   -0.30786E-04   -0.50576E-05  1048   0.285E-02
   1 F= -.51496284E+03 E0= -.51496284E+03  d E =-.158846E-14
the core state eigenenergies are
  13-  1s   -519.8757

       N       E                     dE             d eps       ncg     rms          rms(c)
DAV:  12    -0.639441639755E+03   -0.28581E-04   -0.17160E-03  2032   0.131E-01    0.534E-02
DAV:  13    -0.639441633745E+03    0.60102E-05   -0.21536E-04  1672   0.494E-02
   1 F= -.63944163E+03 E0= -.63944163E+03  d E =-.149336E-18
```

VASP's list of core levels for the supercell without the hole has it at -519.8757 eV. So the hole adds (-639.442) − (-514.963) + (-519.876) + 0.875 = -643.479 eV to the level's depth.

A hole in Rb1's 3d shell, on a 2×2×2 mesh. The settings with the hole are below, and then the last cycles without it and with it.

```
ENCUT = 450
LREAL = Auto
NBANDS = 141
ISMEAR = 0
SIGMA = 0.03
NELECT = 266.0
METAGGA = R2SCAN
ICORELEVEL = 2
CLNT = 3
CLN = 3
CLL = 2
CLZ = 1

       N       E                     dE             d eps       ncg     rms          rms(c)
DAV:   7    -0.517275195525E+03   -0.48316E-04   -0.31469E-04  1792   0.575E-02    0.130E-01
DAV:   8    -0.517275166948E+03    0.28577E-04   -0.75944E-05  1064   0.356E-02
   1 F= -.51727517E+03 E0= -.51727517E+03  d E =-.334526E-13
the core state eigenenergies are
  37-  1s -15108.8926  2s  -2030.9706  2p  -1804.6583  3s   -304.8569  3p   -230.9922
       3d   -108.4132

       N       E                     dE             d eps       ncg     rms          rms(c)
DAV:  14    -0.619303189764E+03    0.68437E-04   -0.45995E-04  1840   0.811E-02    0.164E-01
DAV:  15    -0.619303181472E+03    0.82916E-05   -0.90292E-05  1120   0.299E-02
   1 F= -.61930318E+03 E0= -.61930318E+03  d E =-.171184E-19
```

VASP's list of core levels for the supercell without the hole has it at -108.4132 eV. So the hole adds (-619.303) − (-517.275) + (-108.413) + 0.875 = -209.566 eV to the level's depth.

| Site | Depth (eV) | Hole taken from | What it adds (eV) | Sum (eV) |
| --- | --- | --- | --- | --- |
| B1 | 179.518 | B1 | -198.504 | -18.985 |
| O1 | 516.017 | O1 | -643.735 | -127.718 |
| O2 | 517.743 | O2 | -643.479 | -125.737 |
| Rb1 | 106.586 | Rb1 | -209.566 | -102.980 |

### Cu2O, a competing phase

Within 0.02 Å its space group is Pn-3m, and its cell of 6 atoms has these vectors in Å, which fix x, y and z: a₁ = (4.2335, 0.0000, 0.0000); a₂ = (0.0000, 4.2335, 0.0000); a₃ = (0.0000, 0.0000, 4.2335). Each atom's number in VASP's tables for this cell (a supercell has its own), its site and its fractional coordinates are:

```
  1 O1    0.50000 0.50000 0.50000
  2 O1    0.00000 0.00000 0.00000
  3 Cu1   0.25000 0.25000 0.75000
  4 Cu1   0.75000 0.25000 0.25000
  5 Cu1   0.25000 0.75000 0.25000
  6 Cu1   0.75000 0.75000 0.75000
```

| Site | Atoms in the cell | Neighbours (within 1.2 times either atom's nearest, as they are or scaled by covalent radii, with no atom but hydrogen between; a cation among anions lists only those) |
| --- | --- | --- |
| O1 | 2 | 4 Cu at 1.83 Å |
| Cu1 | 4 | 2 O at 1.83 Å |

The ground state in r²SCAN, on a 6×6×6 mesh, where the highest filled level is at 3.7351 and the lowest empty one at 4.5436 eV. Its core levels, by atom, are:

```
       N       E                     dE             d eps       ncg     rms          rms(c)
DAV:  10    -0.584196762619E+02    0.10566E-05   -0.17812E-07  1280   0.366E-03
   1 F= -.58419676E+02 E0= -.58419676E+02  d E =-.177607E-31

the core state eigenenergies are
   1-  1s   -516.6769
   2-  1s   -516.6769
   3-  1s  -8905.7702  2s  -1076.1798  2p   -931.8305  3s   -116.2373  3p    -72.8571
   4-  1s  -8905.7702  2s  -1076.1798  2p   -931.8305  3s   -116.2373  3p    -72.8571
   5-  1s  -8905.7702  2s  -1076.1798  2p   -931.8305  3s   -116.2373  3p    -72.8571
   6-  1s  -8905.7702  2s  -1076.1798  2p   -931.8305  3s   -116.2373  3p    -72.8571
```

The ground state in LAK, on a 6×6×6 mesh, where the highest filled level is at 4.1448 and the lowest empty one at 5.1297 eV. Its core levels, by atom, are:

```
       N       E                     dE             d eps       ncg     rms          rms(c)
DAV:  11     0.323221225151E+02    0.11502E-05   -0.71204E-08  1184   0.275E-03
   1 F= 0.32322123E+02 E0= 0.32322123E+02  d E =-.737370E-28

the core state eigenenergies are
   1-  1s   -516.8631
   2-  1s   -516.8631
   3-  1s  -8916.6125  2s  -1081.0088  2p   -937.3730  3s   -118.4463  3p    -74.6945
   4-  1s  -8916.6125  2s  -1081.0088  2p   -937.3730  3s   -118.4463  3p    -74.6945
   5-  1s  -8916.6125  2s  -1081.0088  2p   -937.3730  3s   -118.4463  3p    -74.6945
   6-  1s  -8916.6125  2s  -1081.0088  2p   -937.3730  3s   -118.4463  3p    -74.6945
```

A level's depth is the highest filled level less its own energy:

| Site | Shell | Depth in r²SCAN (eV) | Depth in LAK (eV) |
| --- | --- | --- | --- |
| O1 | 1s | 520.412 | 521.008 |
| Cu1 | 2p | 935.566 | 941.518 |

Its holes are made in a supercell of 48 atoms, in which a hole's images lie at least 8.5 Å away. The electron leaves the cell, whose charge a uniform background cancels.

The charge's images are screened by the electrons' permittivity, which r²SCAN gives, for independent particles and at zero frequency, as:

```
  frequency dependent      REAL DIELECTRIC FUNCTION (independent particle, no local field effects) density-density
     E(ev)        X           Y           Z          XY          YZ          ZX
  --------------------------------------------------------------------------------------------------------------
    0.000000    8.352131    8.352131    8.352131    0.000000   -0.000000    0.000000
```

With it, Ewald's sum for a point charge in this supercell gives 0.293 eV, which the images have taken off the hole's energy and is added back.

A hole in O1's 1s shell, on a 3×3×3 mesh. The settings with the hole are below, and then the last cycles without it and with it.

```
ENCUT = 450
LREAL = Auto
NBANDS = 232
ISMEAR = 0
SIGMA = 0.03
METAGGA = R2SCAN
ICORELEVEL = 2
CLNT = 1
CLN = 1
CLL = 0
CLZ = 1
NELECT = 448.0

       N       E                     dE             d eps       ncg     rms          rms(c)
DAV:  11    -0.465574873131E+03    0.57805E-04   -0.71674E-04  6104   0.217E-01    0.270E-02
DAV:  12    -0.465574887184E+03   -0.14053E-04   -0.42427E-04  4560   0.151E-01
   1 F= -.46557489E+03 E0= -.46557489E+03  d E =-.625606E-19
the core state eigenenergies are
   1-  1s   -515.7120

       N       E                     dE             d eps       ncg     rms          rms(c)
DAV:  16    -0.595927675536E+03   -0.18307E-04   -0.59607E-04  5752   0.235E-01    0.348E-02
DAV:  17    -0.595927685093E+03   -0.95568E-05   -0.11945E-04  2848   0.143E-01
   1 F= -.59592769E+03 E0= -.59592769E+03  d E =-.443168E-14
```

VASP's list of core levels for the supercell without the hole has it at -515.7120 eV. So the hole adds (-595.928) − (-465.575) + (-515.712) + 0.293 = -645.772 eV to the level's depth.

A hole in Cu1's 2p shell, on a 3×3×3 mesh. The settings with the hole are below, and then the last cycles without it and with it.

```
ENCUT = 450
LREAL = Auto
NBANDS = 232
ISMEAR = 0
SIGMA = 0.03
METAGGA = R2SCAN
ICORELEVEL = 2
CLNT = 2
CLN = 2
CLL = 1
CLZ = 1
NELECT = 448.0

       N       E                     dE             d eps       ncg     rms          rms(c)
DAV:  10    -0.465652146179E+03   -0.14005E-03   -0.11639E-03 10072   0.275E-01    0.416E-02
DAV:  11    -0.465652129567E+03    0.16611E-04   -0.25760E-04  5832   0.197E-01
   1 F= -.46565213E+03 E0= -.46565213E+03  d E =-.326103E-19
the core state eigenenergies are
  17-  1s  -8904.7362  2s  -1075.1464  2p   -930.7970  3s   -115.2040  3p    -71.8237

       N       E                     dE             d eps       ncg     rms          rms(c)
DAV:  14    -0.737323997121E+03   -0.19960E-03   -0.11154E-03  7952   0.166E-01    0.191E-01
DAV:  15    -0.737323999810E+03   -0.26886E-05   -0.23479E-04  5184   0.117E-01
   1 F= -.73732400E+03 E0= -.73732400E+03  d E =-.905064E-11
```

VASP's list of core levels for the supercell without the hole has it at -930.7970 eV. So the hole adds (-737.324) − (-465.652) + (-930.797) + 0.293 = -1202.176 eV to the level's depth.

| Site | Depth (eV) | Hole taken from | What it adds (eV) | Sum (eV) |
| --- | --- | --- | --- | --- |
| O1 | 520.412 | O1 | -645.772 | -125.360 |
| Cu1 | 935.566 | Cu1 | -1202.176 | -266.611 |

### Shifts

The mean of O's sums in RbBO2, weighted by atoms, is -126.727 eV. So O1's line lies at -125.617 − (-126.727) = +1.11 eV from it. The column without the hole is the same difference of the depths alone, and the error bar is how much that changes in LAK.

| Element | Reference | Mean of its sums (eV) |
| --- | --- | --- |
| B | RbBO2 | -18.985 |
| O | RbBO2 | -126.727 |
| Cu | Cu2O | -266.611 |
| Rb | RbBO2 | -102.980 |

| Line | Phase | Site | Atoms | Reference | Shift (eV) | That shell's level, without the hole (eV) | Own hole |
| --- | --- | --- | --- | --- | --- | --- | --- |
| B 1s | S3 | B1 | 4 | RbBO2 | +1.02 ± 0.04 | +1.73 | yes |
| O 1s | S3 | O1 | 4 | RbBO2 | +1.11 ± 0.01 | +1.91 | yes |
| O 1s | S3 | O2 | 4 | RbBO2 | +1.89 ± 0.03 | +2.83 | yes |
| O 1s | S3 | O3 | 4 | RbBO2 | +0.98 ± <0.01 | +1.77 | yes |
| O 1s | RbBO2 | O1 | 6 | RbBO2 | -0.99 ± 0.01 | -0.86 | yes |
| O 1s | RbBO2 | O2 | 6 | RbBO2 | +0.99 ± 0.01 | +0.86 | yes |
| O 1s | Cu2O | O1 | 2 | RbBO2 | +1.37 ± 0.17 | +3.53 | yes |
| Cu 2p | S3 | Cu1 | 2 | Cu2O | +0.67 ± 0.06 | -0.18 | yes |
| Cu 2p | S3 | Cu2 | 2 | Cu2O | +0.32 ± 0.04 | -0.34 | yes |
| Cu 2p | S3 | Cu3 | 4 | Cu2O | +0.52 ± 0.08 | -0.33 | yes |
| Rb 3d | S3 | Rb1 | 4 | RbBO2 | +1.39 ± 0.14 | +1.88 | yes |

The spacing of two elements' lines needs no valence top, and no correction for images while both holes stay compact, so its change from a competing phase is the surer mark. Its error bar is how much the same change, taken from the depths alone, differs in LAK.

| Lines | Phase | Competing phase | Difference of the mean sums (eV) | The same in the competing phase (eV) | Change (eV) |
| --- | --- | --- | --- | --- | --- |
| O 1s − B 1s | S3 | RbBO2 | -107.439 | -107.742 | +0.30 ± 0.05 |
| Rb 3d − B 1s | S3 | RbBO2 | -83.625 | -83.995 | +0.37 ± 0.10 |
| Cu 2p − O 1s | S3 | Cu2O | -140.704 | -141.250 | +0.55 ± 0.10 |
| Rb 3d − O 1s | S3 | RbBO2 | 23.814 | 23.747 | +0.07 ± 0.15 |

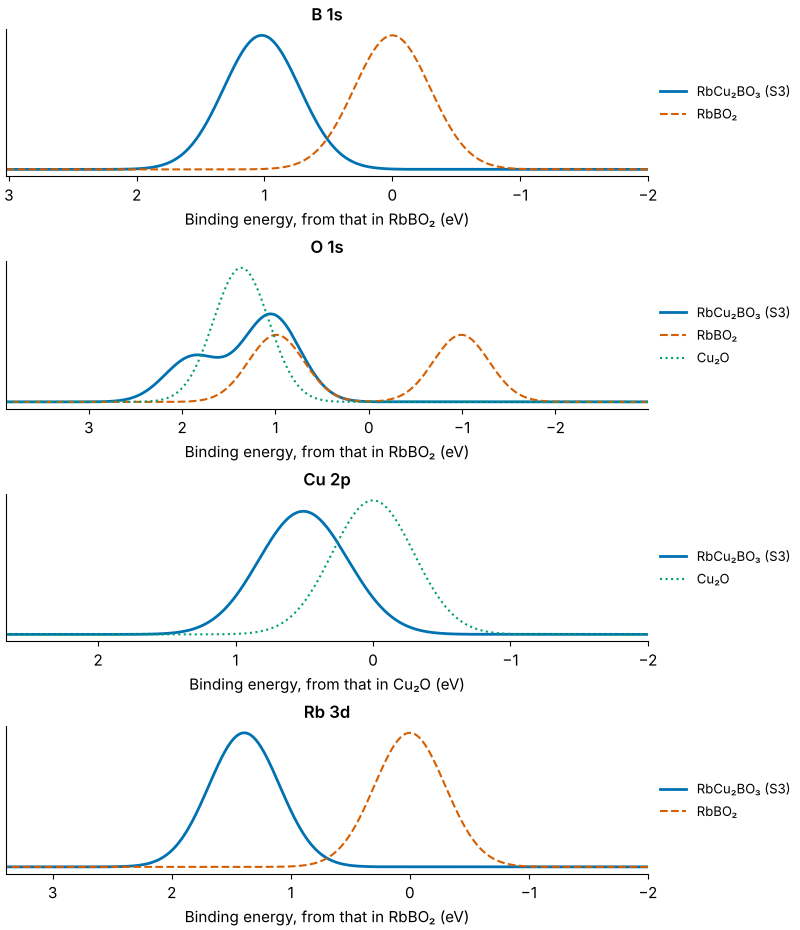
The core-level photoemission lines of RbCu2BO3 (S3) and of its competing phases, with a core hole, in r²SCAN. Each crystal's energies are counted from its own valence top, or Fermi level if it has no gap, so unless both are metals, an offset between two crystals' lines includes the difference between those zeros. Each panel's zero is the mean line of the phase that its axis names. Lines are drawn 0.7 eV wide, without spin–orbit partners or satellites.


Each is the whole time from the start to the converged result. Like runs can differ several times over from one machine to another.

```
```

## Valence photoemission of RbCu2BO3, polymorph S3

An X-ray ejects a valence electron from close to a nucleus, where its orbital is much as in the free atom. So the spectrum is the density of filled states, with each element's s, p, d and f parts weighted by that atomic shell's cross-section: I(E) = Σ (σ/s) × D(E), with s the share that is explained below. The weights fall at different rates as the photons harden, so two photon energies tell the orbitals apart.

The states are from r²SCAN, at a cutoff of 500 eV, on the structure that r²SCAN+rVV10 relaxed, and are repeated in LAK, a meta-GGA of another design, for an error bar. Their energies are Kohn–Sham levels, which put localised bands at too small a binding energy. Spin–orbit splitting, satellites, lifetimes and the angle of emission are left out. Spectra are broadened to 0.6 eV at half height.

A cross-section is for a whole electron, while D(E) counts only the part of each state that lies inside the atoms' spheres. So each cross-section is divided by the share of the free atom's orbital that lies inside the same sphere. That is rough where the share is small, as for a cation's empty outer shells.

Nothing bound by more than 34 eV is shown.

Polymorph S3 has the space group C2221 and 28 atoms in its cell.

For reference, RbBO2 and Cu2O are relaxed in the same way and put through the same calculation. They made up the lowest mixture of competing phases at 0 K in the learned potential of the structure search. DFT may favour another mixture, so a sample that split could hold other phases, with other spectra.

The cross-sections are calculated for free atoms in their ground configurations, in the Hartree–Fock–Slater model, without relativity. For each electron of a shell l they are σ = (4π²αω/3)[l R(l − 1)² + (l + 1) R(l + 1)²]/(2l + 1), with R the radial dipole integral to the continuum. Each orbital is given the cross-section of the element's outermost shell of that kind. Where the filled s or p shell beneath is in the valence too, states within 6 eV of that deep band's peak are given the deep shell's cross-section instead. A d or f part with no such shell in the valence is mostly the neighbours' tails, and gets no weight.

| Shell | Level in the free atom (eV) | Barns per electron at 1.5 keV | Barns per electron at 6 keV | Radius set for the sphere (Å) | Share inside it |
| --- | --- | --- | --- | --- | --- |
| B 2s | -12.6 | 146 | 2.13 | 0.85 | 0.422 |
| B 2p | -6.7 | 2.68 | 0.00998 | 0.85 | 0.358 |
| O 2s | -29.2 | 934 | 18.3 | 0.85 | 0.85 |
| O 2p | -14.2 | 63.5 | 0.31 | 0.85 | 0.778 |
| Cu 4s | -6.9 | 288 | 15.4 | 1.32 | 0.382 |
| Cu 4p | -3.4 | 62.2 | 1.28 | 1.32 | 0.0978 |
| Cu 3d | -10.2 | 784 | 3.57 | 1.32 | 0.975 |
| Rb 5s | -4.0 | 94.8 | 5.84 | 1.45 | 0.0643 |
| Rb 4s | -35.6 | 1690 | 105 | 1.45 | 0.981 |
| Rb 5p | -2.5 | 39.7 | 1.16 | 1.45 | 0.0171 |
| Rb 4p | -20.1 | 1380 | 40.5 | 1.45 | 0.94 |
| Rb 4d | -1.8 | 39.5 | 0.28 | 1.45 | 0.128 |

### RbCu2BO3, polymorph S3

In r²SCAN, on a 4×4×3 mesh, the highest filled level is at 2.2304 eV. The settings and the last cycles are below, and then, as a sample of VASP's projections, those of the highest filled band at the first k-point. The atoms are 4 B, 12 O, 8 Cu, 4 Rb, in that order.

```
ENCUT = 500
ISMEAR = 0
SIGMA = 0.03
METAGGA = R2SCAN
LORBIT = 1
RWIGS = 0.85 0.85 1.32 1.45

       N       E                     dE             d eps       ncg     rms          rms(c)
DAV:  26    -0.295606884485E+03    0.92319E-04   -0.40757E-04  5216   0.979E-02    0.535E-01
DAV:  27    -0.295606893452E+03   -0.89664E-05   -0.24794E-05  2256   0.295E-02
   1 F= -.29560689E+03 E0= -.29560689E+03  d E =-.115729E-29

band   104 # energy    2.23042783 # occ.  2.00000000
ion      s     py     pz     px    dxy    dyz    dz2    dxz  x2-y2  fy3x2   fxyz   fyz2    fz3   fxz2   fzx2    fx3    tot
    1  0.000  0.000  0.000  0.000  0.000  0.000  0.000  0.000  0.000  0.000  0.000  0.000  0.000  0.000  0.000  0.000  0.000
    2  0.000  0.000  0.000  0.000  0.000  0.000  0.000  0.000  0.000  0.000  0.000  0.000  0.000  0.000  0.000  0.000  0.000
    3  0.000  0.000  0.000  0.000  0.000  0.000  0.000  0.000  0.000  0.000  0.000  0.000  0.000  0.000  0.000  0.000  0.000
    4  0.000  0.000  0.000  0.000  0.000  0.000  0.000  0.000  0.000  0.000  0.000  0.000  0.000  0.000  0.000  0.000  0.000
    5  0.000  0.002  0.007  0.002  0.000  0.000  0.000  0.000  0.000  0.000  0.000  0.000  0.000  0.000  0.000  0.000  0.011
    6  0.000  0.002  0.007  0.002  0.000  0.000  0.000  0.000  0.000  0.000  0.000  0.000  0.000  0.000  0.000  0.000  0.011
    7  0.000  0.004  0.012  0.000  0.000  0.000  0.000  0.000  0.000  0.000  0.000  0.000  0.000  0.000  0.000  0.000  0.017
    8  0.000  0.014  0.000  0.001  0.000  0.000  0.000  0.000  0.000  0.000  0.000  0.000  0.000  0.000  0.000  0.000  0.015
    9  0.000  0.014  0.000  0.001  0.000  0.000  0.000  0.000  0.000  0.000  0.000  0.000  0.000  0.000  0.000  0.000  0.015
   10  0.000  0.004  0.012  0.000  0.000  0.000  0.000  0.000  0.000  0.000  0.000  0.000  0.000  0.000  0.000  0.000  0.017
   11  0.000  0.004  0.012  0.000  0.000  0.000  0.000  0.000  0.000  0.000  0.000  0.000  0.000  0.000  0.000  0.000  0.017
   12  0.000  0.014  0.000  0.001  0.000  0.000  0.000  0.000  0.000  0.000  0.000  0.000  0.000  0.000  0.000  0.000  0.015
   13  0.000  0.004  0.012  0.000  0.000  0.000  0.000  0.000  0.000  0.000  0.000  0.000  0.000  0.000  0.000  0.000  0.017
   14  0.000  0.014  0.000  0.001  0.000  0.000  0.000  0.000  0.000  0.000  0.000  0.000  0.000  0.000  0.000  0.000  0.015
   15  0.000  0.002  0.007  0.002  0.000  0.000  0.000  0.000  0.000  0.000  0.000  0.000  0.000  0.000  0.000  0.000  0.011
   16  0.000  0.002  0.007  0.002  0.000  0.000  0.000  0.000  0.000  0.000  0.000  0.000  0.000  0.000  0.000  0.000  0.011
   17  0.011  0.000  0.000  0.001  0.000  0.039  0.034  0.000  0.001  0.000  0.000  0.000  0.000  0.000  0.000  0.000  0.086
   18  0.016  0.000  0.000  0.000  0.000  0.082  0.003  0.000  0.009  0.000  0.000  0.000  0.000  0.000  0.000  0.000  0.111
   19  0.011  0.000  0.000  0.001  0.000  0.039  0.034  0.000  0.001  0.000  0.000  0.000  0.000  0.000  0.000  0.000  0.086
   20  0.016  0.000  0.000  0.000  0.000  0.082  0.003  0.000  0.009  0.000  0.000  0.000  0.000  0.000  0.000  0.000  0.111
   21  0.013  0.000  0.000  0.000  0.000  0.008  0.027  0.000  0.034  0.000  0.000  0.000  0.000  0.000  0.000  0.000  0.083
   22  0.013  0.000  0.000  0.000  0.000  0.008  0.027  0.000  0.034  0.000  0.000  0.000  0.000  0.000  0.000  0.000  0.083
   23  0.013  0.000  0.000  0.000  0.000  0.008  0.027  0.000  0.034  0.000  0.000  0.000  0.000  0.000  0.000  0.000  0.083
   24  0.013  0.000  0.000  0.000  0.000  0.008  0.027  0.000  0.034  0.000  0.000  0.000  0.000  0.000  0.000  0.000  0.083
   25  0.000  0.000  0.000  0.000  0.000  0.000  0.000  0.000  0.000  0.000  0.000  0.000  0.000  0.000  0.000  0.000  0.000
   26  0.000  0.000  0.000  0.000  0.000  0.000  0.000  0.000  0.000  0.000  0.000  0.000  0.000  0.000  0.000  0.000  0.000
   27  0.000  0.000  0.000  0.000  0.000  0.000  0.000  0.000  0.000  0.000  0.000  0.000  0.000  0.000  0.000  0.000  0.000
   28  0.000  0.000  0.000  0.000  0.000  0.000  0.000  0.000  0.000  0.000  0.000  0.000  0.000  0.000  0.000  0.000  0.000
tot    0.105  0.082  0.078  0.017  0.001  0.275  0.182  0.001  0.157  0.000  0.000  0.001  0.000  0.000  0.000  0.000  0.900
```

In LAK, on a 4×4×3 mesh, the highest filled level is at 2.4576 eV. The settings and the last cycles are below, and then, as a sample of VASP's projections, those of the highest filled band at the first k-point. The atoms are 4 B, 12 O, 8 Cu, 4 Rb, in that order.

```
ENCUT = 500
ISMEAR = 0
SIGMA = 0.03
METAGGA = LAK
LORBIT = 1
RWIGS = 0.85 0.85 1.32 1.45

       N       E                     dE             d eps       ncg     rms          rms(c)
DAV:  12     0.304742930857E+02    0.45026E-03   -0.87744E-04  5072   0.193E-01    0.148E-01
DAV:  13     0.304742884087E+02   -0.46770E-05   -0.24433E-04  3824   0.118E-01
   1 F= 0.30474288E+02 E0= 0.30474288E+02  d E =-.816389E-13

band   104 # energy    2.45761392 # occ.  2.00000000
ion      s     py     pz     px    dxy    dyz    dz2    dxz  x2-y2  fy3x2   fxyz   fyz2    fz3   fxz2   fzx2    fx3    tot
    1  0.000  0.000  0.000  0.000  0.000  0.000  0.000  0.000  0.000  0.000  0.000  0.000  0.000  0.000  0.000  0.000  0.000
    2  0.000  0.000  0.000  0.000  0.000  0.000  0.000  0.000  0.000  0.000  0.000  0.000  0.000  0.000  0.000  0.000  0.000
    3  0.000  0.000  0.000  0.000  0.000  0.000  0.000  0.000  0.000  0.000  0.000  0.000  0.000  0.000  0.000  0.000  0.000
    4  0.000  0.000  0.000  0.000  0.000  0.000  0.000  0.000  0.000  0.000  0.000  0.000  0.000  0.000  0.000  0.000  0.000
    5  0.000  0.002  0.006  0.001  0.000  0.000  0.000  0.000  0.000  0.000  0.000  0.000  0.000  0.000  0.000  0.000  0.010
    6  0.000  0.002  0.006  0.001  0.000  0.000  0.000  0.000  0.000  0.000  0.000  0.000  0.000  0.000  0.000  0.000  0.010
    7  0.000  0.004  0.011  0.000  0.000  0.000  0.000  0.000  0.000  0.000  0.000  0.000  0.000  0.000  0.000  0.000  0.016
    8  0.000  0.013  0.000  0.001  0.000  0.000  0.000  0.000  0.000  0.000  0.000  0.000  0.000  0.000  0.000  0.000  0.014
    9  0.000  0.013  0.000  0.001  0.000  0.000  0.000  0.000  0.000  0.000  0.000  0.000  0.000  0.000  0.000  0.000  0.014
   10  0.000  0.004  0.011  0.000  0.000  0.000  0.000  0.000  0.000  0.000  0.000  0.000  0.000  0.000  0.000  0.000  0.016
   11  0.000  0.004  0.011  0.000  0.000  0.000  0.000  0.000  0.000  0.000  0.000  0.000  0.000  0.000  0.000  0.000  0.016
   12  0.000  0.013  0.000  0.001  0.000  0.000  0.000  0.000  0.000  0.000  0.000  0.000  0.000  0.000  0.000  0.000  0.014
   13  0.000  0.004  0.011  0.000  0.000  0.000  0.000  0.000  0.000  0.000  0.000  0.000  0.000  0.000  0.000  0.000  0.016
   14  0.000  0.013  0.000  0.001  0.000  0.000  0.000  0.000  0.000  0.000  0.000  0.000  0.000  0.000  0.000  0.000  0.014
   15  0.000  0.002  0.006  0.001  0.000  0.000  0.000  0.000  0.000  0.000  0.000  0.000  0.000  0.000  0.000  0.000  0.010
   16  0.000  0.002  0.006  0.001  0.000  0.000  0.000  0.000  0.000  0.000  0.000  0.000  0.000  0.000  0.000  0.000  0.010
   17  0.011  0.000  0.000  0.001  0.000  0.036  0.036  0.000  0.001  0.000  0.000  0.000  0.000  0.000  0.000  0.000  0.086
   18  0.017  0.000  0.000  0.000  0.000  0.085  0.003  0.000  0.011  0.000  0.000  0.000  0.000  0.000  0.000  0.000  0.116
   19  0.011  0.000  0.000  0.001  0.000  0.036  0.036  0.000  0.001  0.000  0.000  0.000  0.000  0.000  0.000  0.000  0.086
   20  0.017  0.000  0.000  0.000  0.000  0.085  0.003  0.000  0.011  0.000  0.000  0.000  0.000  0.000  0.000  0.000  0.116
   21  0.013  0.000  0.000  0.000  0.000  0.010  0.026  0.000  0.034  0.000  0.000  0.000  0.000  0.000  0.000  0.000  0.083
   22  0.013  0.000  0.000  0.000  0.000  0.010  0.026  0.000  0.034  0.000  0.000  0.000  0.000  0.000  0.000  0.000  0.083
   23  0.013  0.000  0.000  0.000  0.000  0.010  0.026  0.000  0.034  0.000  0.000  0.000  0.000  0.000  0.000  0.000  0.083
   24  0.013  0.000  0.000  0.000  0.000  0.010  0.026  0.000  0.034  0.000  0.000  0.000  0.000  0.000  0.000  0.000  0.083
   25  0.000  0.000  0.000  0.000  0.000  0.000  0.000  0.000  0.000  0.000  0.000  0.000  0.000  0.000  0.000  0.000  0.000
   26  0.000  0.000  0.000  0.000  0.000  0.000  0.000  0.000  0.000  0.000  0.000  0.000  0.000  0.000  0.000  0.000  0.000
   27  0.000  0.000  0.000  0.000  0.000  0.000  0.000  0.000  0.000  0.000  0.000  0.000  0.000  0.000  0.000  0.000  0.000
   28  0.000  0.000  0.000  0.000  0.000  0.000  0.000  0.000  0.000  0.000  0.000  0.000  0.000  0.000  0.000  0.000  0.000
tot    0.107  0.077  0.073  0.017  0.001  0.282  0.181  0.001  0.159  0.000  0.000  0.001  0.000  0.000  0.000  0.000  0.899
```

The filled states of r²SCAN, per eV and atom, summed from VASP's projections with a Gaussian of standard deviation 0.15 eV, and the two spectra in barns per eV and atom, are below. Rows with next to no filled states are left out.

| Binding energy (eV) | B s | B p | B d | O s | O p | Cu s | Cu p | Cu d | Cu f | Rb s | Rb p | At 1.5 keV | At 6 keV |
| --- | --- | --- | --- | --- | --- | --- | --- | --- | --- | --- | --- | --- | --- |
| -0.2 | 0.000 | 0.000 | 0.000 | 0.000 | 0.001 | 0.001 | 0.000 | 0.004 | 0.000 | 0.000 | 0.000 | 14.9 | 0.161 |
| 0.0 | 0.000 | 0.000 | 0.000 | 0.000 | 0.008 | 0.005 | 0.000 | 0.032 | 0.000 | 0.000 | 0.000 | 44.2 | 0.469 |
| 0.2 | 0.000 | 0.000 | 0.000 | 0.000 | 0.023 | 0.014 | 0.001 | 0.094 | 0.000 | 0.000 | 0.000 | 94.1 | 0.949 |
| 0.4 | 0.000 | 0.000 | 0.000 | 0.000 | 0.035 | 0.021 | 0.002 | 0.152 | 0.000 | 0.000 | 0.000 | 170 | 1.53 |
| 0.6 | 0.000 | 0.001 | 0.001 | 0.000 | 0.069 | 0.023 | 0.003 | 0.271 | 0.000 | 0.000 | 0.001 | 291 | 2.25 |
| 0.8 | 0.000 | 0.002 | 0.002 | 0.001 | 0.142 | 0.024 | 0.004 | 0.538 | 0.000 | 0.000 | 0.001 | 459 | 3.17 |
| 1.0 | 0.000 | 0.004 | 0.002 | 0.001 | 0.160 | 0.029 | 0.005 | 0.739 | 0.001 | 0.000 | 0.002 | 642 | 4.15 |
| 1.2 | 0.001 | 0.009 | 0.002 | 0.002 | 0.135 | 0.033 | 0.006 | 0.954 | 0.001 | 0.000 | 0.002 | 834 | 5.02 |
| 1.4 | 0.002 | 0.010 | 0.001 | 0.003 | 0.114 | 0.019 | 0.006 | 1.237 | 0.001 | 0.000 | 0.002 | 1040 | 5.78 |
| 1.6 | 0.003 | 0.008 | 0.001 | 0.002 | 0.099 | 0.013 | 0.007 | 1.577 | 0.001 | 0.000 | 0.002 | 1230 | 6.47 |
| 1.8 | 0.002 | 0.005 | 0.000 | 0.001 | 0.072 | 0.017 | 0.008 | 1.718 | 0.001 | 0.000 | 0.002 | 1320 | 6.87 |
| 2.0 | 0.001 | 0.003 | 0.000 | 0.000 | 0.042 | 0.022 | 0.006 | 1.653 | 0.001 | 0.000 | 0.002 | 1230 | 6.56 |
| 2.2 | 0.000 | 0.001 | 0.000 | 0.000 | 0.029 | 0.024 | 0.005 | 1.180 | 0.000 | 0.000 | 0.002 | 972 | 5.51 |
| 2.4 | 0.000 | 0.001 | 0.000 | 0.000 | 0.025 | 0.026 | 0.005 | 0.752 | 0.000 | 0.000 | 0.001 | 660 | 4.25 |
| 2.6 | 0.000 | 0.000 | 0.000 | 0.001 | 0.046 | 0.038 | 0.007 | 0.338 | 0.001 | 0.000 | 0.002 | 401 | 3.26 |
| 2.8 | 0.000 | 0.000 | 0.001 | 0.001 | 0.111 | 0.037 | 0.012 | 0.200 | 0.002 | 0.000 | 0.003 | 243 | 2.5 |
| 3.0 | 0.000 | 0.000 | 0.002 | 0.001 | 0.177 | 0.013 | 0.014 | 0.112 | 0.003 | 0.000 | 0.004 | 166 | 1.87 |
| 3.2 | 0.000 | 0.001 | 0.003 | 0.001 | 0.248 | 0.004 | 0.014 | 0.086 | 0.003 | 0.001 | 0.007 | 146 | 1.57 |
| 3.4 | 0.000 | 0.001 | 0.004 | 0.002 | 0.327 | 0.003 | 0.015 | 0.121 | 0.004 | 0.001 | 0.009 | 162 | 1.63 |
| 3.6 | 0.001 | 0.002 | 0.004 | 0.004 | 0.380 | 0.004 | 0.017 | 0.171 | 0.004 | 0.001 | 0.009 | 182 | 1.77 |
| 3.8 | 0.000 | 0.004 | 0.006 | 0.004 | 0.350 | 0.004 | 0.017 | 0.129 | 0.004 | 0.001 | 0.008 | 191 | 1.89 |
| 4.0 | 0.001 | 0.007 | 0.009 | 0.005 | 0.455 | 0.006 | 0.024 | 0.146 | 0.005 | 0.001 | 0.010 | 197 | 1.99 |
| 4.2 | 0.001 | 0.008 | 0.008 | 0.005 | 0.454 | 0.006 | 0.019 | 0.174 | 0.004 | 0.002 | 0.009 | 184 | 1.83 |
| 4.4 | 0.000 | 0.005 | 0.004 | 0.003 | 0.262 | 0.004 | 0.009 | 0.115 | 0.002 | 0.001 | 0.005 | 135 | 1.32 |
| 4.6 | 0.000 | 0.003 | 0.002 | 0.001 | 0.089 | 0.002 | 0.005 | 0.035 | 0.001 | 0.000 | 0.001 | 82.2 | 0.846 |
| 4.8 | 0.000 | 0.008 | 0.002 | 0.001 | 0.117 | 0.003 | 0.011 | 0.028 | 0.002 | 0.000 | 0.002 | 63.7 | 0.759 |
| 5.0 | 0.000 | 0.016 | 0.004 | 0.002 | 0.207 | 0.008 | 0.017 | 0.048 | 0.003 | 0.000 | 0.003 | 69.6 | 0.894 |
| 5.2 | 0.000 | 0.016 | 0.003 | 0.002 | 0.200 | 0.010 | 0.015 | 0.047 | 0.003 | 0.000 | 0.003 | 72.1 | 0.948 |
| 5.4 | 0.000 | 0.014 | 0.002 | 0.002 | 0.157 | 0.009 | 0.010 | 0.037 | 0.002 | 0.000 | 0.002 | 67.4 | 0.898 |
| 5.6 | 0.000 | 0.019 | 0.002 | 0.002 | 0.175 | 0.009 | 0.011 | 0.039 | 0.002 | 0.000 | 0.002 | 63.4 | 0.851 |
| 5.8 | 0.000 | 0.018 | 0.001 | 0.001 | 0.163 | 0.009 | 0.010 | 0.036 | 0.002 | 0.000 | 0.003 | 60.5 | 0.818 |
| 6.0 | 0.000 | 0.021 | 0.001 | 0.001 | 0.158 | 0.006 | 0.007 | 0.032 | 0.002 | 0.000 | 0.005 | 55.4 | 0.749 |
| 6.2 | 0.000 | 0.023 | 0.000 | 0.001 | 0.157 | 0.004 | 0.006 | 0.030 | 0.001 | 0.000 | 0.005 | 45.5 | 0.611 |
| 6.4 | 0.000 | 0.009 | 0.000 | 0.001 | 0.061 | 0.002 | 0.003 | 0.011 | 0.001 | 0.000 | 0.001 | 36.4 | 0.504 |
| 6.6 | 0.003 | 0.018 | 0.000 | 0.005 | 0.101 | 0.001 | 0.013 | 0.005 | 0.003 | 0.000 | 0.001 | 43.6 | 0.652 |
| 6.8 | 0.008 | 0.043 | 0.000 | 0.011 | 0.237 | 0.004 | 0.030 | 0.014 | 0.006 | 0.000 | 0.004 | 65.3 | 1.02 |
| 7.0 | 0.007 | 0.048 | 0.001 | 0.011 | 0.266 | 0.009 | 0.030 | 0.027 | 0.006 | 0.000 | 0.006 | 83.5 | 1.36 |
| 7.2 | 0.006 | 0.040 | 0.001 | 0.008 | 0.223 | 0.014 | 0.020 | 0.033 | 0.004 | 0.000 | 0.005 | 94.2 | 1.6 |
| 7.4 | 0.006 | 0.040 | 0.001 | 0.007 | 0.234 | 0.027 | 0.011 | 0.053 | 0.002 | 0.000 | 0.005 | 103 | 1.82 |
| 7.6 | 0.008 | 0.049 | 0.001 | 0.007 | 0.280 | 0.038 | 0.006 | 0.072 | 0.002 | 0.000 | 0.005 | 96.6 | 1.75 |
| 7.8 | 0.004 | 0.022 | 0.000 | 0.003 | 0.122 | 0.017 | 0.002 | 0.032 | 0.000 | 0.000 | 0.002 | 64.1 | 1.16 |
| 8.0 | 0.002 | 0.002 | 0.000 | 0.001 | 0.017 | 0.002 | 0.001 | 0.003 | 0.000 | 0.000 | 0.000 | 33.1 | 0.595 |
| 8.2 | 0.008 | 0.002 | 0.000 | 0.003 | 0.037 | 0.001 | 0.005 | 0.003 | 0.001 | 0.000 | 0.001 | 30.5 | 0.539 |
| 8.4 | 0.022 | 0.005 | 0.000 | 0.008 | 0.102 | 0.006 | 0.011 | 0.012 | 0.003 | 0.000 | 0.003 | 50.4 | 0.894 |
| 8.6 | 0.034 | 0.007 | 0.001 | 0.011 | 0.154 | 0.014 | 0.013 | 0.025 | 0.003 | 0.000 | 0.004 | 72.9 | 1.31 |
| 8.8 | 0.036 | 0.010 | 0.001 | 0.011 | 0.174 | 0.020 | 0.008 | 0.037 | 0.002 | 0.000 | 0.004 | 82.7 | 1.5 |
| 9.0 | 0.032 | 0.009 | 0.001 | 0.009 | 0.155 | 0.021 | 0.004 | 0.037 | 0.001 | 0.000 | 0.004 | 70.5 | 1.3 |
| 9.2 | 0.012 | 0.003 | 0.000 | 0.003 | 0.057 | 0.008 | 0.001 | 0.014 | 0.000 | 0.000 | 0.002 | 41.3 | 0.769 |
| 9.4 | 0.001 | 0.000 | 0.000 | 0.000 | 0.006 | 0.001 | 0.000 | 0.002 | 0.000 | 0.000 | 0.000 | 15.3 | 0.288 |
| 10.2 | 0.000 | 0.000 | 0.000 | 0.000 | 0.000 | 0.000 | 0.000 | 0.000 | 0.000 | 0.000 | 0.001 | 77.6 | 2.28 |
| 10.4 | 0.000 | 0.000 | 0.000 | 0.000 | 0.001 | 0.000 | 0.000 | 0.000 | 0.000 | 0.000 | 0.054 | 353 | 10.4 |
| 10.6 | 0.001 | 0.001 | 0.000 | 0.001 | 0.008 | 0.000 | 0.000 | 0.000 | 0.000 | 0.000 | 0.530 | 938 | 27.6 |
| 10.8 | 0.002 | 0.002 | 0.000 | 0.002 | 0.021 | 0.001 | 0.001 | 0.001 | 0.000 | 0.000 | 1.428 | 1470 | 43.3 |
| 11.0 | 0.002 | 0.002 | 0.000 | 0.001 | 0.016 | 0.001 | 0.001 | 0.001 | 0.000 | 0.000 | 1.237 | 1380 | 40.6 |
| 11.2 | 0.000 | 0.000 | 0.000 | 0.000 | 0.003 | 0.001 | 0.000 | 0.000 | 0.000 | 0.000 | 0.341 | 769 | 22.6 |
| 11.4 | 0.000 | 0.000 | 0.000 | 0.000 | 0.000 | 0.000 | 0.000 | 0.000 | 0.000 | 0.000 | 0.024 | 253 | 7.45 |
| 19.6 | 0.000 | 0.000 | 0.000 | 0.002 | 0.000 | 0.000 | 0.000 | 0.000 | 0.000 | 0.000 | 0.000 | 44.7 | 0.88 |
| 19.8 | 0.000 | 0.005 | 0.001 | 0.055 | 0.001 | 0.000 | 0.002 | 0.001 | 0.000 | 0.000 | 0.000 | 168 | 3.32 |
| 20.0 | 0.000 | 0.034 | 0.004 | 0.371 | 0.007 | 0.004 | 0.010 | 0.005 | 0.003 | 0.000 | 0.001 | 373 | 7.35 |
| 20.2 | 0.001 | 0.049 | 0.006 | 0.553 | 0.010 | 0.008 | 0.013 | 0.010 | 0.004 | 0.001 | 0.001 | 530 | 10.5 |
| 20.4 | 0.007 | 0.038 | 0.005 | 0.525 | 0.008 | 0.009 | 0.014 | 0.012 | 0.004 | 0.000 | 0.001 | 545 | 10.8 |
| 20.6 | 0.007 | 0.029 | 0.004 | 0.439 | 0.006 | 0.010 | 0.010 | 0.013 | 0.003 | 0.000 | 0.001 | 412 | 8.15 |
| 20.8 | 0.002 | 0.006 | 0.001 | 0.094 | 0.001 | 0.002 | 0.002 | 0.003 | 0.001 | 0.000 | 0.000 | 207 | 4.09 |
| 21.0 | 0.000 | 0.000 | 0.000 | 0.004 | 0.000 | 0.000 | 0.000 | 0.000 | 0.000 | 0.000 | 0.000 | 65.2 | 1.29 |
| 21.2 | 0.000 | 0.000 | 0.000 | 0.000 | 0.000 | 0.000 | 0.000 | 0.000 | 0.000 | 0.000 | 0.000 | 35.3 | 0.692 |
| 21.4 | 0.003 | 0.000 | 0.000 | 0.021 | 0.001 | 0.000 | 0.001 | 0.000 | 0.000 | 0.000 | 0.000 | 108 | 2.12 |
| 21.6 | 0.026 | 0.001 | 0.001 | 0.217 | 0.005 | 0.004 | 0.007 | 0.005 | 0.002 | 0.000 | 0.000 | 258 | 5.05 |
| 21.8 | 0.057 | 0.002 | 0.003 | 0.467 | 0.011 | 0.010 | 0.012 | 0.012 | 0.003 | 0.000 | 0.000 | 346 | 6.78 |
| 22.0 | 0.026 | 0.001 | 0.001 | 0.216 | 0.005 | 0.005 | 0.005 | 0.007 | 0.001 | 0.000 | 0.000 | 258 | 5.06 |
| 22.2 | 0.003 | 0.000 | 0.000 | 0.021 | 0.000 | 0.001 | 0.000 | 0.001 | 0.000 | 0.000 | 0.000 | 107 | 2.11 |
| 26.8 | 0.000 | 0.000 | 0.000 | 0.000 | 0.000 | 0.000 | 0.000 | 0.000 | 0.000 | 0.014 | 0.000 | 181 | 11.2 |
| 27.0 | 0.000 | 0.000 | 0.000 | 0.000 | 0.000 | 0.000 | 0.000 | 0.000 | 0.000 | 0.235 | 0.000 | 488 | 30.3 |
| 27.2 | 0.000 | 0.000 | 0.000 | 0.001 | 0.000 | 0.000 | 0.000 | 0.000 | 0.000 | 0.695 | 0.000 | 710 | 44.1 |
| 27.4 | 0.000 | 0.000 | 0.000 | 0.000 | 0.000 | 0.000 | 0.000 | 0.000 | 0.000 | 0.349 | 0.000 | 559 | 34.7 |
| 27.6 | 0.000 | 0.000 | 0.000 | 0.000 | 0.000 | 0.000 | 0.000 | 0.000 | 0.000 | 0.030 | 0.000 | 238 | 14.8 |

The peaks at 1.5 keV are below. A peak's place in LAK is the energy that has the same share of the electrons above it.

| Phase | Binding energy (eV) | In LAK (eV) | Height (b/eV per atom) | Made of |
| --- | --- | --- | --- | --- |
| S3 | 1.8 ± 0.1 | 1.9 | 1320 | Cu d 98% |
| S3 | 10.9 ± 0.2 | 11.1 | 1520 | Rb p 100% |
| S3 | 20.3 ± 0.6 | 20.9 | 557 | O s 95% |
| S3 | 21.8 ± 0.6 | 22.4 | 346 | O s 92% |
| S3 | 27.2 ± 0.2 | 27.4 | 710 | Rb s 100% |

### RbBO2, a competing phase

In r²SCAN, on a 5×4×4 mesh, the highest filled level is at 0.7477 eV. The settings and the last cycles are below, and then, as a sample of VASP's projections, those of the highest filled band at the first k-point. The atoms are 6 B, 12 O, 6 Rb, in that order.

```
ENCUT = 500
ISMEAR = 0
SIGMA = 0.03
METAGGA = R2SCAN
LORBIT = 1
RWIGS = 0.85 0.85 1.45

       N       E                     dE             d eps       ncg     rms          rms(c)
DAV:  27    -0.271766421596E+03   -0.10132E-03   -0.71321E-04  6864   0.147E-01    0.179E-01
DAV:  28    -0.271766419090E+03    0.25057E-05   -0.33277E-05  3560   0.367E-02
   1 F= -.27176642E+03 E0= -.27176642E+03  d E =-.288036E-15

band    72 # energy    0.74774641 # occ.  2.00000000
ion      s     py     pz     px    dxy    dyz    dz2    dxz  x2-y2  fy3x2   fxyz   fyz2    fz3   fxz2   fzx2    fx3    tot
    1  0.000  0.000  0.000  0.000  0.003  0.000  0.000  0.000  0.000  0.000  0.000  0.000  0.000  0.000  0.000  0.000  0.003
    2  0.000  0.000  0.000  0.000  0.001  0.000  0.000  0.000  0.002  0.000  0.000  0.000  0.000  0.000  0.000  0.000  0.003
    3  0.000  0.000  0.000  0.000  0.001  0.000  0.000  0.000  0.002  0.000  0.000  0.000  0.000  0.000  0.000  0.000  0.003
    4  0.000  0.000  0.000  0.000  0.003  0.000  0.000  0.000  0.000  0.000  0.000  0.000  0.000  0.000  0.000  0.000  0.003
    5  0.000  0.000  0.000  0.000  0.001  0.000  0.000  0.000  0.002  0.000  0.000  0.000  0.000  0.000  0.000  0.000  0.003
    6  0.000  0.000  0.000  0.000  0.001  0.000  0.000  0.000  0.002  0.000  0.000  0.000  0.000  0.000  0.000  0.000  0.003
    7  0.000  0.025  0.001  0.075  0.000  0.000  0.000  0.000  0.000  0.000  0.000  0.000  0.000  0.000  0.000  0.000  0.101
    8  0.000  0.025  0.001  0.075  0.000  0.000  0.000  0.000  0.000  0.000  0.000  0.000  0.000  0.000  0.000  0.000  0.101
    9  0.000  0.100  0.001  0.000  0.000  0.000  0.000  0.000  0.000  0.000  0.000  0.000  0.000  0.000  0.000  0.000  0.101
   10  0.000  0.025  0.001  0.075  0.000  0.000  0.000  0.000  0.000  0.000  0.000  0.000  0.000  0.000  0.000  0.000  0.101
   11  0.000  0.025  0.001  0.075  0.000  0.000  0.000  0.000  0.000  0.000  0.000  0.000  0.000  0.000  0.000  0.000  0.101
   12  0.000  0.100  0.001  0.000  0.000  0.000  0.000  0.000  0.000  0.000  0.000  0.000  0.000  0.000  0.000  0.000  0.101
   13  0.000  0.014  0.000  0.000  0.000  0.000  0.000  0.000  0.000  0.000  0.000  0.000  0.000  0.000  0.000  0.000  0.014
   14  0.000  0.003  0.000  0.010  0.000  0.000  0.000  0.000  0.000  0.000  0.000  0.000  0.000  0.000  0.000  0.000  0.014
   15  0.000  0.003  0.000  0.010  0.000  0.000  0.000  0.000  0.000  0.000  0.000  0.000  0.000  0.000  0.000  0.000  0.014
   16  0.000  0.014  0.000  0.000  0.000  0.000  0.000  0.000  0.000  0.000  0.000  0.000  0.000  0.000  0.000  0.000  0.014
   17  0.000  0.003  0.000  0.010  0.000  0.000  0.000  0.000  0.000  0.000  0.000  0.000  0.000  0.000  0.000  0.000  0.014
   18  0.000  0.003  0.000  0.010  0.000  0.000  0.000  0.000  0.000  0.000  0.000  0.000  0.000  0.000  0.000  0.000  0.014
   19  0.000  0.001  0.000  0.000  0.000  0.000  0.000  0.001  0.000  0.000  0.000  0.000  0.000  0.000  0.000  0.000  0.003
   20  0.000  0.000  0.000  0.001  0.000  0.000  0.000  0.000  0.000  0.000  0.000  0.000  0.000  0.000  0.000  0.000  0.003
   21  0.000  0.000  0.000  0.001  0.000  0.000  0.000  0.000  0.000  0.000  0.000  0.000  0.000  0.000  0.000  0.000  0.003
   22  0.000  0.001  0.000  0.000  0.000  0.000  0.000  0.001  0.000  0.000  0.000  0.000  0.000  0.000  0.000  0.000  0.003
   23  0.000  0.000  0.000  0.001  0.000  0.000  0.000  0.000  0.000  0.000  0.000  0.000  0.000  0.000  0.000  0.000  0.003
   24  0.000  0.000  0.000  0.001  0.000  0.000  0.000  0.000  0.000  0.000  0.000  0.000  0.000  0.000  0.000  0.000  0.003
tot    0.000  0.347  0.004  0.347  0.010  0.002  0.000  0.002  0.010  0.003  0.000  0.000  0.001  0.000  0.000  0.000  0.726
```

In LAK, on a 5×4×4 mesh, the highest filled level is at 0.7618 eV. The settings and the last cycles are below, and then, as a sample of VASP's projections, those of the highest filled band at the first k-point. The atoms are 6 B, 12 O, 6 Rb, in that order.

```
ENCUT = 500
ISMEAR = 0
SIGMA = 0.03
METAGGA = LAK
LORBIT = 1
RWIGS = 0.85 0.85 1.45

       N       E                     dE             d eps       ncg     rms          rms(c)
DAV:  16    -0.535157416810E+02    0.15436E-03   -0.98487E-04  7344   0.122E-01    0.597E-01
DAV:  17    -0.535157196543E+02    0.22027E-04   -0.21498E-05  3584   0.278E-02
   1 F= -.53515720E+02 E0= -.53515720E+02  d E =-.204626E-23

band    72 # energy    0.76178242 # occ.  2.00000000
ion      s     py     pz     px    dxy    dyz    dz2    dxz  x2-y2  fy3x2   fxyz   fyz2    fz3   fxz2   fzx2    fx3    tot
    1  0.000  0.000  0.000  0.000  0.003  0.000  0.000  0.000  0.000  0.000  0.000  0.000  0.000  0.000  0.000  0.000  0.003
    2  0.000  0.000  0.000  0.000  0.001  0.000  0.000  0.000  0.002  0.000  0.000  0.000  0.000  0.000  0.000  0.000  0.003
    3  0.000  0.000  0.000  0.000  0.001  0.000  0.000  0.000  0.002  0.000  0.000  0.000  0.000  0.000  0.000  0.000  0.003
    4  0.000  0.000  0.000  0.000  0.003  0.000  0.000  0.000  0.000  0.000  0.000  0.000  0.000  0.000  0.000  0.000  0.003
    5  0.000  0.000  0.000  0.000  0.001  0.000  0.000  0.000  0.002  0.000  0.000  0.000  0.000  0.000  0.000  0.000  0.003
    6  0.000  0.000  0.000  0.000  0.001  0.000  0.000  0.000  0.002  0.000  0.000  0.000  0.000  0.000  0.000  0.000  0.003
    7  0.000  0.025  0.001  0.075  0.000  0.000  0.000  0.000  0.000  0.000  0.000  0.000  0.000  0.000  0.000  0.000  0.101
    8  0.000  0.025  0.001  0.075  0.000  0.000  0.000  0.000  0.000  0.000  0.000  0.000  0.000  0.000  0.000  0.000  0.101
    9  0.000  0.100  0.001  0.000  0.000  0.000  0.000  0.000  0.000  0.000  0.000  0.000  0.000  0.000  0.000  0.000  0.101
   10  0.000  0.025  0.001  0.075  0.000  0.000  0.000  0.000  0.000  0.000  0.000  0.000  0.000  0.000  0.000  0.000  0.101
   11  0.000  0.025  0.001  0.075  0.000  0.000  0.000  0.000  0.000  0.000  0.000  0.000  0.000  0.000  0.000  0.000  0.101
   12  0.000  0.100  0.001  0.000  0.000  0.000  0.000  0.000  0.000  0.000  0.000  0.000  0.000  0.000  0.000  0.000  0.101
   13  0.000  0.013  0.000  0.000  0.000  0.000  0.000  0.000  0.000  0.000  0.000  0.000  0.000  0.000  0.000  0.000  0.014
   14  0.000  0.003  0.000  0.010  0.000  0.000  0.000  0.000  0.000  0.000  0.000  0.000  0.000  0.000  0.000  0.000  0.014
   15  0.000  0.003  0.000  0.010  0.000  0.000  0.000  0.000  0.000  0.000  0.000  0.000  0.000  0.000  0.000  0.000  0.014
   16  0.000  0.013  0.000  0.000  0.000  0.000  0.000  0.000  0.000  0.000  0.000  0.000  0.000  0.000  0.000  0.000  0.014
   17  0.000  0.003  0.000  0.010  0.000  0.000  0.000  0.000  0.000  0.000  0.000  0.000  0.000  0.000  0.000  0.000  0.014
   18  0.000  0.003  0.000  0.010  0.000  0.000  0.000  0.000  0.000  0.000  0.000  0.000  0.000  0.000  0.000  0.000  0.014
   19  0.000  0.001  0.000  0.000  0.000  0.000  0.000  0.001  0.000  0.000  0.000  0.000  0.000  0.000  0.000  0.000  0.003
   20  0.000  0.000  0.000  0.001  0.000  0.000  0.000  0.000  0.000  0.000  0.000  0.000  0.000  0.000  0.000  0.000  0.003
   21  0.000  0.000  0.000  0.001  0.000  0.000  0.000  0.000  0.000  0.000  0.000  0.000  0.000  0.000  0.000  0.000  0.003
   22  0.000  0.001  0.000  0.000  0.000  0.000  0.000  0.001  0.000  0.000  0.000  0.000  0.000  0.000  0.000  0.000  0.003
   23  0.000  0.000  0.000  0.001  0.000  0.000  0.000  0.000  0.000  0.000  0.000  0.000  0.000  0.000  0.000  0.000  0.003
   24  0.000  0.000  0.000  0.001  0.000  0.000  0.000  0.000  0.000  0.000  0.000  0.000  0.000  0.000  0.000  0.000  0.003
tot    0.000  0.346  0.005  0.346  0.010  0.002  0.000  0.002  0.010  0.003  0.000  0.000  0.001  0.000  0.000  0.000  0.725
```

The filled states of r²SCAN, per eV and atom, summed from VASP's projections with a Gaussian of standard deviation 0.15 eV, and the two spectra in barns per eV and atom, are below. Rows with next to no filled states are left out.

| Binding energy (eV) | B s | B p | B d | O s | O p | O d | Rb s | Rb p | Rb d | At 1.5 keV | At 6 keV |
| --- | --- | --- | --- | --- | --- | --- | --- | --- | --- | --- | --- |
| -0.4 | 0.000 | 0.000 | 0.000 | 0.000 | 0.002 | 0.000 | 0.000 | 0.000 | 0.000 | 3.6 | 0.054 |
| -0.2 | 0.000 | 0.000 | 0.001 | 0.000 | 0.044 | 0.000 | 0.000 | 0.001 | 0.000 | 12.2 | 0.184 |
| 0.0 | 0.000 | 0.001 | 0.006 | 0.000 | 0.232 | 0.000 | 0.001 | 0.005 | 0.003 | 23.7 | 0.364 |
| 0.2 | 0.000 | 0.001 | 0.006 | 0.000 | 0.235 | 0.000 | 0.001 | 0.005 | 0.003 | 32.9 | 0.522 |
| 0.4 | 0.000 | 0.003 | 0.003 | 0.001 | 0.147 | 0.000 | 0.000 | 0.004 | 0.001 | 50.4 | 0.83 |
| 0.6 | 0.002 | 0.013 | 0.012 | 0.007 | 0.583 | 0.001 | 0.002 | 0.016 | 0.006 | 81 | 1.34 |
| 0.8 | 0.002 | 0.017 | 0.015 | 0.008 | 0.782 | 0.002 | 0.002 | 0.020 | 0.008 | 96.6 | 1.57 |
| 1.0 | 0.001 | 0.014 | 0.010 | 0.002 | 0.579 | 0.001 | 0.002 | 0.012 | 0.005 | 82.3 | 1.3 |
| 1.2 | 0.000 | 0.011 | 0.007 | 0.000 | 0.417 | 0.001 | 0.001 | 0.008 | 0.004 | 55.5 | 0.859 |
| 1.4 | 0.000 | 0.004 | 0.002 | 0.000 | 0.121 | 0.000 | 0.000 | 0.002 | 0.001 | 37.8 | 0.588 |
| 1.6 | 0.003 | 0.009 | 0.004 | 0.003 | 0.176 | 0.000 | 0.000 | 0.005 | 0.001 | 42.6 | 0.677 |
| 1.8 | 0.008 | 0.027 | 0.012 | 0.008 | 0.506 | 0.001 | 0.001 | 0.012 | 0.003 | 54.5 | 0.864 |
| 2.0 | 0.006 | 0.020 | 0.009 | 0.005 | 0.370 | 0.001 | 0.001 | 0.007 | 0.002 | 45.9 | 0.718 |
| 2.2 | 0.001 | 0.004 | 0.002 | 0.001 | 0.066 | 0.000 | 0.000 | 0.001 | 0.000 | 23 | 0.353 |
| 2.4 | 0.000 | 0.000 | 0.000 | 0.000 | 0.005 | 0.000 | 0.000 | 0.000 | 0.000 | 9.86 | 0.142 |
| 2.6 | 0.000 | 0.006 | 0.001 | 0.000 | 0.052 | 0.000 | 0.000 | 0.001 | 0.000 | 15.2 | 0.215 |
| 2.8 | 0.000 | 0.026 | 0.002 | 0.001 | 0.217 | 0.001 | 0.000 | 0.004 | 0.001 | 39.8 | 0.603 |
| 3.0 | 0.007 | 0.056 | 0.004 | 0.009 | 0.401 | 0.002 | 0.001 | 0.011 | 0.001 | 82.9 | 1.31 |
| 3.2 | 0.034 | 0.126 | 0.008 | 0.043 | 0.782 | 0.005 | 0.002 | 0.025 | 0.004 | 121 | 1.96 |
| 3.4 | 0.040 | 0.112 | 0.007 | 0.046 | 0.687 | 0.005 | 0.002 | 0.020 | 0.004 | 113 | 1.83 |
| 3.6 | 0.011 | 0.025 | 0.002 | 0.011 | 0.158 | 0.001 | 0.001 | 0.004 | 0.001 | 62.1 | 1.01 |
| 3.8 | 0.001 | 0.001 | 0.000 | 0.001 | 0.009 | 0.000 | 0.000 | 0.000 | 0.000 | 19.8 | 0.324 |
| 4.2 | 0.000 | 0.001 | 0.000 | 0.000 | 0.003 | 0.000 | 0.000 | 0.000 | 0.000 | 1.97 | 0.0248 |
| 4.4 | 0.000 | 0.006 | 0.000 | 0.000 | 0.031 | 0.000 | 0.000 | 0.001 | 0.000 | 4.6 | 0.0578 |
| 4.6 | 0.000 | 0.017 | 0.000 | 0.000 | 0.081 | 0.001 | 0.000 | 0.002 | 0.000 | 9.1 | 0.129 |
| 4.8 | 0.000 | 0.018 | 0.000 | 0.000 | 0.084 | 0.001 | 0.000 | 0.003 | 0.000 | 16.3 | 0.272 |
| 5.0 | 0.000 | 0.021 | 0.000 | 0.003 | 0.103 | 0.001 | 0.000 | 0.007 | 0.000 | 30.1 | 0.554 |
| 5.2 | 0.002 | 0.033 | 0.002 | 0.018 | 0.196 | 0.001 | 0.000 | 0.014 | 0.001 | 46.4 | 0.873 |
| 5.4 | 0.003 | 0.031 | 0.002 | 0.027 | 0.213 | 0.001 | 0.000 | 0.013 | 0.001 | 47.2 | 0.886 |
| 5.6 | 0.001 | 0.009 | 0.001 | 0.009 | 0.066 | 0.000 | 0.000 | 0.003 | 0.000 | 28.6 | 0.534 |
| 5.8 | 0.000 | 0.001 | 0.000 | 0.001 | 0.005 | 0.000 | 0.000 | 0.000 | 0.000 | 10 | 0.185 |
| 6.4 | 0.000 | 0.000 | 0.000 | 0.000 | 0.001 | 0.000 | 0.000 | 0.000 | 0.000 | 4.47 | 0.0924 |
| 6.6 | 0.000 | 0.011 | 0.000 | 0.000 | 0.029 | 0.000 | 0.000 | 0.003 | 0.000 | 15.4 | 0.317 |
| 6.8 | 0.000 | 0.069 | 0.002 | 0.000 | 0.179 | 0.001 | 0.000 | 0.018 | 0.000 | 29.1 | 0.596 |
| 7.0 | 0.000 | 0.077 | 0.002 | 0.000 | 0.200 | 0.001 | 0.000 | 0.019 | 0.000 | 31.4 | 0.642 |
| 7.2 | 0.000 | 0.016 | 0.000 | 0.000 | 0.041 | 0.000 | 0.000 | 0.004 | 0.000 | 28.7 | 0.594 |
| 7.4 | 0.008 | 0.005 | 0.000 | 0.002 | 0.028 | 0.000 | 0.000 | 0.006 | 0.000 | 52 | 1.1 |
| 7.6 | 0.067 | 0.036 | 0.004 | 0.017 | 0.228 | 0.003 | 0.000 | 0.042 | 0.000 | 102 | 2.13 |
| 7.8 | 0.114 | 0.061 | 0.006 | 0.028 | 0.387 | 0.004 | 0.000 | 0.060 | 0.000 | 123 | 2.59 |
| 8.0 | 0.038 | 0.020 | 0.002 | 0.009 | 0.130 | 0.001 | 0.000 | 0.017 | 0.000 | 115 | 2.7 |
| 8.2 | 0.003 | 0.001 | 0.000 | 0.001 | 0.009 | 0.000 | 0.000 | 0.016 | 0.000 | 234 | 6.61 |
| 8.4 | 0.001 | 0.001 | 0.000 | 0.001 | 0.004 | 0.000 | 0.000 | 0.274 | 0.000 | 654 | 19.2 |
| 8.6 | 0.003 | 0.003 | 0.000 | 0.002 | 0.018 | 0.000 | 0.000 | 1.026 | 0.000 | 1270 | 37.2 |
| 8.8 | 0.004 | 0.006 | 0.000 | 0.003 | 0.028 | 0.000 | 0.000 | 1.295 | 0.000 | 1710 | 50.1 |
| 9.0 | 0.005 | 0.005 | 0.000 | 0.003 | 0.031 | 0.000 | 0.000 | 1.343 | 0.000 | 1780 | 52.3 |
| 9.2 | 0.005 | 0.004 | 0.000 | 0.003 | 0.028 | 0.000 | 0.000 | 1.097 | 0.000 | 1550 | 45.6 |
| 9.4 | 0.005 | 0.004 | 0.000 | 0.002 | 0.025 | 0.000 | 0.000 | 0.855 | 0.000 | 1120 | 32.8 |
| 9.6 | 0.002 | 0.001 | 0.000 | 0.001 | 0.010 | 0.000 | 0.000 | 0.307 | 0.000 | 595 | 17.5 |
| 9.8 | 0.000 | 0.000 | 0.000 | 0.000 | 0.001 | 0.000 | 0.000 | 0.027 | 0.000 | 208 | 6.12 |
| 10.0 | 0.000 | 0.000 | 0.000 | 0.000 | 0.000 | 0.000 | 0.000 | 0.000 | 0.000 | 43.9 | 1.29 |
| 17.4 | 0.000 | 0.000 | 0.000 | 0.002 | 0.000 | 0.000 | 0.000 | 0.000 | 0.000 | 55.1 | 1.08 |
| 17.6 | 0.002 | 0.007 | 0.001 | 0.063 | 0.003 | 0.000 | 0.000 | 0.000 | 0.000 | 216 | 4.22 |
| 17.8 | 0.020 | 0.052 | 0.007 | 0.480 | 0.021 | 0.001 | 0.001 | 0.001 | 0.000 | 475 | 9.28 |
| 18.0 | 0.040 | 0.085 | 0.012 | 0.830 | 0.037 | 0.002 | 0.001 | 0.003 | 0.000 | 584 | 11.4 |
| 18.2 | 0.016 | 0.031 | 0.004 | 0.309 | 0.014 | 0.001 | 0.000 | 0.001 | 0.000 | 401 | 7.83 |
| 18.4 | 0.001 | 0.002 | 0.000 | 0.022 | 0.001 | 0.000 | 0.000 | 0.000 | 0.000 | 153 | 2.98 |
| 19.4 | 0.000 | 0.000 | 0.000 | 0.004 | 0.000 | 0.000 | 0.000 | 0.000 | 0.000 | 72.4 | 1.42 |
| 19.6 | 0.007 | 0.008 | 0.002 | 0.116 | 0.002 | 0.000 | 0.000 | 0.000 | 0.000 | 230 | 4.49 |
| 19.8 | 0.032 | 0.039 | 0.008 | 0.546 | 0.009 | 0.001 | 0.001 | 0.001 | 0.000 | 394 | 7.69 |
| 20.0 | 0.026 | 0.031 | 0.006 | 0.439 | 0.007 | 0.001 | 0.001 | 0.000 | 0.000 | 365 | 7.13 |
| 20.2 | 0.004 | 0.004 | 0.001 | 0.060 | 0.001 | 0.000 | 0.000 | 0.000 | 0.000 | 183 | 3.57 |
| 20.4 | 0.000 | 0.000 | 0.000 | 0.001 | 0.000 | 0.000 | 0.000 | 0.000 | 0.000 | 49.6 | 0.97 |
| 21.0 | 0.002 | 0.000 | 0.000 | 0.016 | 0.001 | 0.000 | 0.000 | 0.000 | 0.000 | 69.9 | 1.36 |
| 21.2 | 0.025 | 0.004 | 0.001 | 0.156 | 0.006 | 0.000 | 0.000 | 0.000 | 0.000 | 156 | 3.03 |
| 21.4 | 0.042 | 0.007 | 0.002 | 0.269 | 0.010 | 0.001 | 0.001 | 0.000 | 0.000 | 189 | 3.66 |
| 21.6 | 0.013 | 0.002 | 0.001 | 0.080 | 0.003 | 0.000 | 0.000 | 0.000 | 0.000 | 123 | 2.39 |
| 21.8 | 0.001 | 0.000 | 0.000 | 0.004 | 0.000 | 0.000 | 0.000 | 0.000 | 0.000 | 43.6 | 0.847 |
| 24.8 | 0.000 | 0.000 | 0.000 | 0.000 | 0.000 | 0.000 | 0.003 | 0.000 | 0.000 | 133 | 8.24 |
| 25.0 | 0.000 | 0.000 | 0.000 | 0.000 | 0.000 | 0.000 | 0.104 | 0.000 | 0.000 | 501 | 31.1 |
| 25.2 | 0.000 | 0.000 | 0.000 | 0.000 | 0.000 | 0.000 | 0.759 | 0.000 | 0.000 | 1040 | 64.8 |
| 25.4 | 0.000 | 0.000 | 0.000 | 0.001 | 0.000 | 0.000 | 1.102 | 0.000 | 0.000 | 1200 | 74.5 |
| 25.6 | 0.000 | 0.000 | 0.000 | 0.000 | 0.000 | 0.000 | 0.327 | 0.000 | 0.000 | 763 | 47.4 |
| 25.8 | 0.000 | 0.000 | 0.000 | 0.000 | 0.000 | 0.000 | 0.020 | 0.000 | 0.000 | 269 | 16.7 |

The peaks at 1.5 keV are below. A peak's place in LAK is the energy that has the same share of the electrons above it.

| Phase | Binding energy (eV) | In LAK (eV) | Height (b/eV per atom) | Made of |
| --- | --- | --- | --- | --- |
| RbBO2 | 0.8 ± <0.1 | 0.8 | 96.6 | O p 52%, Rb p 36% |
| RbBO2 | 1.8 ± <0.1 | 1.8 | 54.5 | O p 51%, Rb p 32%, O s 10% |
| RbBO2 | 3.3 ± 0.1 | 3.4 | 124 | O p 38%, O s 30%, Rb p 21% |
| RbBO2 | 5.3 ± <0.1 | 5.3 | 49.7 | O s 39%, Rb p 31%, O p 27% |
| RbBO2 | 7.8 ± 0.1 | 7.9 | 123 | Rb p 48%, B s 20%, O p 16%, O s 16% |
| RbBO2 | 8.9 ± <0.1 | 8.9 | 1790 | Rb p 100% |
| RbBO2 | 18.0 ± 0.5 | 18.5 | 584 | O s 97% |
| RbBO2 | 19.9 ± 0.5 | 20.4 | 409 | O s 98% |
| RbBO2 | 21.4 ± 0.5 | 21.9 | 189 | O s 95% |
| RbBO2 | 25.3 ± 0.1 | 25.4 | 1200 | Rb s 100% |

### Cu2O, a competing phase

In r²SCAN, on a 7×7×7 mesh, the highest filled level is at 3.7343 eV. The settings and the last cycles are below, and then, as a sample of VASP's projections, those of the highest filled band at the first k-point. The atoms are 2 O, 4 Cu, in that order.

```
ENCUT = 500
ISMEAR = 0
SIGMA = 0.03
METAGGA = R2SCAN
LORBIT = 1
RWIGS = 0.85 1.32

       N       E                     dE             d eps       ncg     rms          rms(c)
DAV:   8    -0.584201172794E+02   -0.77200E-05   -0.48331E-05  1920   0.126E-01    0.947E-03
DAV:   9    -0.584201185002E+02   -0.12207E-05   -0.14024E-05  1480   0.445E-02
   1 F= -.58420119E+02 E0= -.58420119E+02  d E =-.917024E-22

band    28 # energy    3.73434867 # occ.  2.00000000
ion      s     py     pz     px    dxy    dyz    dz2    dxz  x2-y2  fy3x2   fxyz   fyz2    fz3   fxz2   fzx2    fx3    tot
    1  0.000  0.053  0.000  0.009  0.000  0.000  0.000  0.000  0.000  0.000  0.000  0.000  0.000  0.000  0.000  0.000  0.062
    2  0.000  0.053  0.000  0.009  0.000  0.000  0.000  0.000  0.000  0.000  0.000  0.000  0.000  0.000  0.000  0.000  0.062
    3  0.008  0.000  0.000  0.000  0.009  0.005  0.006  0.025  0.091  0.000  0.000  0.000  0.000  0.000  0.000  0.000  0.144
    4  0.042  0.000  0.000  0.000  0.044  0.055  0.030  0.074  0.018  0.000  0.000  0.000  0.000  0.000  0.000  0.000  0.264
    5  0.042  0.000  0.000  0.000  0.044  0.055  0.030  0.074  0.018  0.000  0.000  0.000  0.000  0.000  0.000  0.000  0.264
    6  0.008  0.000  0.000  0.000  0.009  0.005  0.006  0.025  0.091  0.000  0.000  0.000  0.000  0.000  0.000  0.000  0.144
tot    0.101  0.107  0.000  0.017  0.105  0.120  0.073  0.198  0.219  0.000  0.000  0.000  0.000  0.000  0.000  0.000  0.940
```

In LAK, on a 7×7×7 mesh, the highest filled level is at 4.1441 eV. The settings and the last cycles are below, and then, as a sample of VASP's projections, those of the highest filled band at the first k-point. The atoms are 2 O, 4 Cu, in that order.

```
ENCUT = 500
ISMEAR = 0
SIGMA = 0.03
METAGGA = LAK
LORBIT = 1
RWIGS = 0.85 1.32

       N       E                     dE             d eps       ncg     rms          rms(c)
DAV:   9     0.323217354320E+02    0.72353E-05   -0.79988E-06  1232   0.458E-02    0.749E-03
DAV:  10     0.323217366845E+02    0.12525E-05   -0.18806E-06  1200   0.238E-02
   1 F= 0.32321737E+02 E0= 0.32321737E+02  d E =-.526307E-17

band    28 # energy    4.14407263 # occ.  2.00000000
ion      s     py     pz     px    dxy    dyz    dz2    dxz  x2-y2  fy3x2   fxyz   fyz2    fz3   fxz2   fzx2    fx3    tot
    1  0.000  0.054  0.000  0.005  0.000  0.000  0.000  0.000  0.000  0.000  0.000  0.000  0.000  0.000  0.000  0.000  0.059
    2  0.000  0.054  0.000  0.005  0.000  0.000  0.000  0.000  0.000  0.000  0.000  0.000  0.000  0.000  0.000  0.000  0.059
    3  0.023  0.000  0.000  0.000  0.026  0.027  0.016  0.047  0.057  0.000  0.000  0.000  0.000  0.000  0.000  0.000  0.195
    4  0.028  0.000  0.000  0.000  0.032  0.035  0.019  0.055  0.047  0.000  0.000  0.000  0.000  0.000  0.000  0.000  0.215
    5  0.028  0.000  0.000  0.000  0.032  0.035  0.019  0.055  0.047  0.000  0.000  0.000  0.000  0.000  0.000  0.000  0.215
    6  0.023  0.000  0.000  0.000  0.026  0.027  0.016  0.047  0.057  0.000  0.000  0.000  0.000  0.000  0.000  0.000  0.195
tot    0.103  0.109  0.000  0.009  0.115  0.122  0.069  0.203  0.208  0.000  0.000  0.000  0.000  0.000  0.000  0.000  0.938
```

The filled states of r²SCAN, per eV and atom, summed from VASP's projections with a Gaussian of standard deviation 0.15 eV, and the two spectra in barns per eV and atom, are below. Rows with next to no filled states are left out.

| Binding energy (eV) | O s | O p | O d | Cu s | Cu p | Cu d | Cu f | At 1.5 keV | At 6 keV |
| --- | --- | --- | --- | --- | --- | --- | --- | --- | --- |
| -0.4 | 0.000 | 0.000 | 0.000 | 0.000 | 0.000 | 0.001 | 0.000 | 9.52 | 0.0954 |
| -0.2 | 0.000 | 0.002 | 0.000 | 0.002 | 0.000 | 0.013 | 0.000 | 43.1 | 0.43 |
| 0.0 | 0.000 | 0.015 | 0.000 | 0.012 | 0.000 | 0.089 | 0.000 | 135 | 1.34 |
| 0.2 | 0.000 | 0.045 | 0.000 | 0.036 | 0.002 | 0.277 | 0.001 | 311 | 3.06 |
| 0.4 | 0.001 | 0.091 | 0.000 | 0.080 | 0.007 | 0.628 | 0.004 | 525 | 5.12 |
| 0.6 | 0.002 | 0.112 | 0.000 | 0.112 | 0.012 | 0.896 | 0.005 | 632 | 6.08 |
| 0.8 | 0.002 | 0.066 | 0.000 | 0.069 | 0.011 | 0.610 | 0.003 | 568 | 5.25 |
| 1.0 | 0.001 | 0.040 | 0.000 | 0.031 | 0.010 | 0.361 | 0.002 | 515 | 4.19 |
| 1.2 | 0.001 | 0.086 | 0.001 | 0.032 | 0.023 | 0.653 | 0.005 | 670 | 4.5 |
| 1.4 | 0.001 | 0.126 | 0.001 | 0.028 | 0.034 | 1.095 | 0.007 | 1080 | 6.21 |
| 1.6 | 0.002 | 0.104 | 0.002 | 0.021 | 0.031 | 1.841 | 0.006 | 1750 | 9.07 |
| 1.8 | 0.002 | 0.072 | 0.003 | 0.015 | 0.025 | 3.443 | 0.005 | 2530 | 12.4 |
| 2.0 | 0.002 | 0.039 | 0.004 | 0.012 | 0.018 | 4.194 | 0.003 | 2990 | 14.3 |
| 2.2 | 0.001 | 0.020 | 0.005 | 0.010 | 0.020 | 3.654 | 0.003 | 2970 | 14.2 |
| 2.4 | 0.001 | 0.023 | 0.005 | 0.013 | 0.026 | 3.522 | 0.003 | 2640 | 12.8 |
| 2.6 | 0.001 | 0.025 | 0.005 | 0.016 | 0.025 | 2.631 | 0.003 | 2090 | 10.4 |
| 2.8 | 0.000 | 0.018 | 0.003 | 0.019 | 0.020 | 1.526 | 0.002 | 1510 | 8.02 |
| 3.0 | 0.000 | 0.012 | 0.003 | 0.038 | 0.021 | 1.334 | 0.001 | 1100 | 6.58 |
| 3.2 | 0.000 | 0.009 | 0.002 | 0.055 | 0.018 | 0.951 | 0.000 | 793 | 5.49 |
| 3.4 | 0.001 | 0.006 | 0.001 | 0.049 | 0.011 | 0.478 | 0.000 | 506 | 4.15 |
| 3.6 | 0.001 | 0.006 | 0.000 | 0.041 | 0.008 | 0.259 | 0.000 | 294 | 2.91 |
| 3.8 | 0.001 | 0.006 | 0.000 | 0.029 | 0.005 | 0.141 | 0.000 | 171 | 2 |
| 4.0 | 0.001 | 0.006 | 0.000 | 0.023 | 0.003 | 0.090 | 0.000 | 107 | 1.43 |
| 4.2 | 0.001 | 0.007 | 0.000 | 0.019 | 0.003 | 0.069 | 0.000 | 71.9 | 1.04 |
| 4.4 | 0.001 | 0.006 | 0.000 | 0.012 | 0.002 | 0.036 | 0.000 | 46.1 | 0.711 |
| 4.6 | 0.000 | 0.005 | 0.000 | 0.008 | 0.001 | 0.021 | 0.000 | 26.2 | 0.428 |
| 4.8 | 0.000 | 0.002 | 0.000 | 0.002 | 0.001 | 0.006 | 0.000 | 13.3 | 0.224 |
| 5.0 | 0.000 | 0.006 | 0.000 | 0.001 | 0.001 | 0.002 | 0.000 | 10 | 0.15 |
| 5.2 | 0.000 | 0.034 | 0.000 | 0.000 | 0.008 | 0.004 | 0.002 | 20.2 | 0.252 |
| 5.4 | 0.000 | 0.091 | 0.000 | 0.001 | 0.022 | 0.015 | 0.006 | 50.2 | 0.578 |
| 5.6 | 0.000 | 0.186 | 0.000 | 0.003 | 0.045 | 0.046 | 0.011 | 111 | 1.23 |
| 5.8 | 0.000 | 0.416 | 0.000 | 0.005 | 0.104 | 0.121 | 0.021 | 200 | 2.17 |
| 6.0 | 0.001 | 0.676 | 0.000 | 0.008 | 0.176 | 0.203 | 0.032 | 264 | 2.89 |
| 6.2 | 0.001 | 0.541 | 0.000 | 0.011 | 0.136 | 0.178 | 0.025 | 257 | 2.9 |
| 6.4 | 0.002 | 0.303 | 0.000 | 0.019 | 0.063 | 0.117 | 0.013 | 207 | 2.52 |
| 6.6 | 0.002 | 0.257 | 0.000 | 0.028 | 0.043 | 0.112 | 0.010 | 176 | 2.39 |
| 6.8 | 0.002 | 0.241 | 0.000 | 0.035 | 0.033 | 0.112 | 0.008 | 180 | 2.7 |
| 7.0 | 0.002 | 0.289 | 0.000 | 0.054 | 0.029 | 0.146 | 0.008 | 218 | 3.52 |
| 7.2 | 0.002 | 0.364 | 0.000 | 0.081 | 0.024 | 0.199 | 0.008 | 287 | 4.91 |
| 7.4 | 0.001 | 0.536 | 0.001 | 0.137 | 0.029 | 0.297 | 0.009 | 348 | 6.23 |
| 7.6 | 0.001 | 0.562 | 0.001 | 0.156 | 0.030 | 0.304 | 0.008 | 323 | 5.97 |
| 7.8 | 0.000 | 0.227 | 0.000 | 0.066 | 0.013 | 0.119 | 0.003 | 200 | 3.78 |
| 8.0 | 0.000 | 0.022 | 0.000 | 0.007 | 0.001 | 0.011 | 0.000 | 75.7 | 1.46 |
| 8.2 | 0.000 | 0.000 | 0.000 | 0.000 | 0.000 | 0.000 | 0.000 | 16.8 | 0.327 |
| 20.4 | 0.002 | 0.000 | 0.000 | 0.000 | 0.000 | 0.000 | 0.000 | 47 | 0.932 |
| 20.6 | 0.051 | 0.000 | 0.000 | 0.001 | 0.007 | 0.001 | 0.002 | 191 | 3.81 |
| 20.8 | 0.355 | 0.000 | 0.000 | 0.010 | 0.044 | 0.013 | 0.013 | 475 | 9.47 |
| 21.0 | 0.766 | 0.000 | 0.000 | 0.034 | 0.077 | 0.044 | 0.023 | 745 | 14.9 |
| 21.2 | 0.777 | 0.000 | 0.000 | 0.054 | 0.050 | 0.069 | 0.015 | 761 | 15.3 |
| 21.4 | 0.386 | 0.000 | 0.000 | 0.034 | 0.016 | 0.042 | 0.005 | 508 | 10.3 |
| 21.6 | 0.066 | 0.000 | 0.000 | 0.007 | 0.002 | 0.008 | 0.001 | 217 | 4.39 |
| 21.8 | 0.003 | 0.000 | 0.000 | 0.000 | 0.000 | 0.000 | 0.000 | 57 | 1.16 |

The peaks at 1.5 keV are below. A peak's place in LAK is the energy that has the same share of the electrons above it.

| Phase | Binding energy (eV) | In LAK (eV) | Height (b/eV per atom) | Made of |
| --- | --- | --- | --- | --- |
| Cu2O | 2.1 ± <0.1 | 2.1 | 3030 | Cu d 99% |
| Cu2O | 7.5 ± <0.1 | 7.5 | 351 | Cu d 58%, Cu s 26%, O p 11% |
| Cu2O | 21.1 ± 0.6 | 21.7 | 794 | O s 88% |

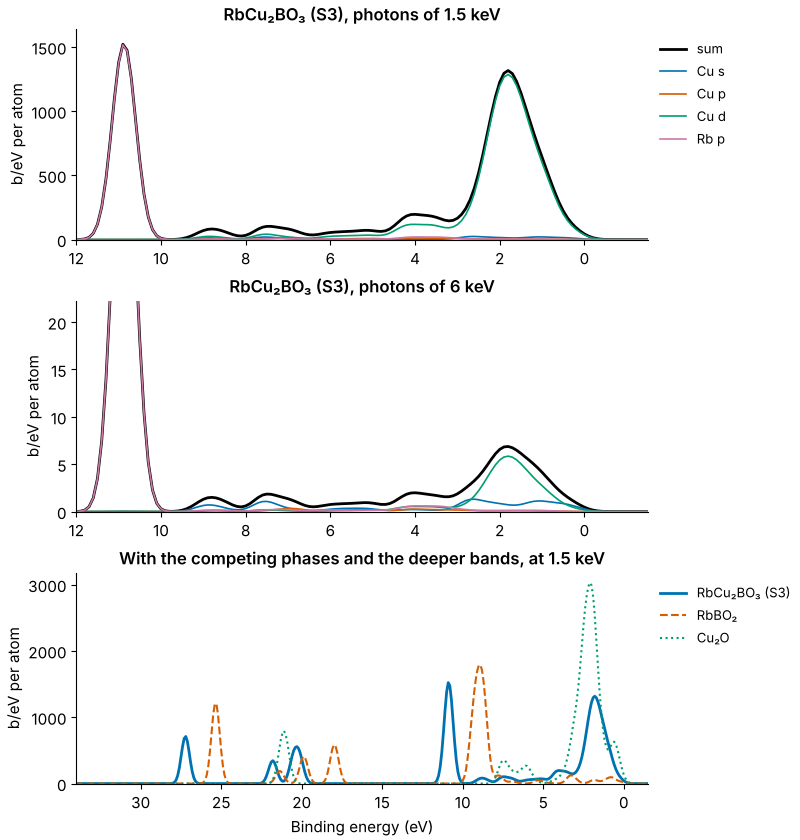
The valence photoemission of RbCu2BO3 (S3) in r²SCAN without spin–orbit coupling, by orbital at two photon energies, and beside its competing phases. Each crystal's energies are counted from its own valence top, or Fermi level if it has no gap, and lines are drawn 0.6 eV wide. The first two panels are scaled to the upper band, so a deeper peak may run off them.


Each is the whole time from the start to the converged result. Like runs can differ several times over from one machine to another.

```
```

## X-ray absorption at the K edges of RbCu2BO3, polymorph S3

At a K edge an X-ray lifts a 1s electron into the empty states that have p character at the same atom. The edge's place follows the atom's charge, and its shape the neighbours' arrangement, so it is a fingerprint of the site that needs no long-range order. An electron-loss spectrum at small angles has the same shape.

The hole pulls those states down, so it is put in. For each absorbing site a supercell is converged in r²SCAN at a cutoff of 450 eV, with the atoms held and one electron taken from that atom's 1s shell. With that density held, many more bands are found on a mesh at least as fine, and VASP sums the dipole transitions into the imaginary permittivity ε₂. It prints that multiplied by the factor CH_AMPLIFICATION, and the cross-section is σ = ωε₂V/c, with V the supercell's volume.

A transition's energy is the cost of making the hole, plus the empty level's own energy, which in a metal is counted from the Fermi level. That holds a constant of the absorber's PAW file, so only differences between crystals have meaning. The absorbing atom can have a fuller PAW file than the others, with its hole or without, so one supercell's energy and count of electrons can differ from one absorbing element to the next. The holes are made on sites that are picked to differ in the ground state's core levels and in neighbours, and each stands for the sites that are most like it in both. Quadrupole transitions, spin–orbit coupling, vibrations, multiplets and the hole's lifetime are left out.

Polymorph S3 has the space group C2221 and 28 atoms in its cell.

For reference, RbBO2 and Cu2O are relaxed in the same way and put through the same calculation. They made up the lowest mixture of competing phases at 0 K in the learned potential of the structure search. DFT may favour another mixture, so a sample that split could hold other phases, with other spectra.

### RbCu2BO3, polymorph S3

Within 0.02 Å its space group is C2221, and its cell of 28 atoms has these vectors in Å, which fix x, y and z: a₁ = (3.9854, -5.6622, 0.0000); a₂ = (3.9854, 5.6622, 0.0000); a₃ = (0.0000, 0.0000, 9.9431). Each atom's number in VASP's tables for this cell (a supercell has its own), its site and its fractional coordinates are:

(This output is printed above, under “NMR shieldings of RbCu2BO3, polymorph S3”.)

(This table is printed above, under “NMR shieldings of RbCu2BO3, polymorph S3”.)

Its holes are made in a supercell of 84 atoms, in which a hole's images lie at least 11.3 Å away. The electron leaves the cell, whose charge a uniform background cancels.

With this electronic permittivity, from r²SCAN for independent particles, the images' energy is 0.506 eV.

```
  frequency dependent      REAL DIELECTRIC FUNCTION (independent particle, no local field effects) density-density
     E(ev)        X           Y           Z
  ------------------------------------------------
    0.000000    3.624215    3.537257    3.971758
```

Only the diagonal is shown and used.

A hole in B1's 1s shell, on a 2×3×2 mesh. The settings with the hole are below, and then the last cycles without it and with it.

(This output is printed above, under “Core-level photoemission of RbCu2BO3, polymorph S3”.)

The transitions use 1080 bands on a 3×3×3 mesh, and are amplified 1000 times. These are VASP's rows round the strongest, with the energy in eV on its own scale and ε₂ along xx, yy and zz, cut of the off-diagonal columns, which aren't used:

```
    185.232653438562      0.238839117828      0.013164959833      0.004541207731
    185.252433592023      0.885579734496      0.048699003717      0.016829370824
    185.272213745483      2.564760243472      0.140583902806      0.048713541942
    185.291993898944      5.914544024524      0.322920100468      0.112253409488
    185.311774052405     11.001044303987      0.598138215774      0.208556132415
    185.331554205865     16.505468656465      0.894078784848      0.312423954897
    185.351334359326     19.726187978775      1.065456301737      0.372703418145
    185.371114512787     18.429100044581      0.993398243048      0.347537581633
    185.390894666248     13.216143777337      0.711467861438      0.248799252200
    185.410674819708      7.172635171999      0.385842034625      0.134879265995
    185.430454973169      2.917092662886      0.157048259111      0.055058811412
    185.450235126630      0.883793994775      0.048302747388      0.017614768502
    185.470015280090      0.200069290647      0.012847259657      0.006547771047
```

In the strongest row the mean of xx, yy and zz is 7.05, so before any further broadening σ = 185.4 eV × (7.05/1000) × 1346 Å³/(ħc = 1973.3 eV Å) = 89.2 Mb, as 1 Å² is 100 Mb. The table's scale differs from the bands' by a constant, and on theirs that row is at 2.59 eV.

With the PAW file's arbitrary constant, the hole changes the energy by (-876.428) − (-856.925) = -19.503 eV, and the lowest empty level is at 2.555 eV. So on the scale with that constant, which isn't the photon's energy, the transitions begin at -16.948 eV. This site stands for B1.

A hole in O1's 1s shell, on a 2×3×2 mesh. The settings with the hole are below, and then the last cycles without it and with it.

(This output is printed above, under “Core-level photoemission of RbCu2BO3, polymorph S3”.)

The transitions use 1080 bands on a 3×3×3 mesh, and are amplified 10000 times. These are VASP's rows round the strongest, with the energy in eV on its own scale and ε₂ along xx, yy and zz, cut of the off-diagonal columns, which aren't used:

```
    519.313989554313      0.216875118190      0.030096574417      0.026298210801
    519.335484542364      0.336285421043      0.034359712967      0.025008369681
    519.356979530416      0.622284941133      0.039009016575      0.023344250509
    519.378474518467      1.162010495743      0.043220334189      0.024351041122
    519.399969506518      1.957985576862      0.046210639164      0.029797085171
    519.421464494570      2.803068498744      0.048095048202      0.038626422641
    519.442959482621      3.336853046746      0.051534340424      0.049433833382
    519.464454470672      3.314098918890      0.059653908312      0.062374473245
    519.485949458724      2.804764525149      0.072451614155      0.077685873762
    519.507444446775      2.083745844780      0.086207256653      0.094283256800
    519.528939434826      1.394566111857      0.098171256885      0.113535889020
    519.550434422878      0.866993419761      0.111546056118      0.141525445513
    519.571929410929      0.539276452393      0.132913359173      0.181012879739
```

In the strongest row the mean of xx, yy and zz is 1.15, so before any further broadening σ = 519.4 eV × (1.15/10000) × 1346 Å³/(ħc = 1973.3 eV Å) = 4.06 Mb, as 1 Å² is 100 Mb. The table's scale differs from the bands' by a constant, and on theirs that row is at 4.74 eV.

With the PAW file's arbitrary constant, the hole changes the energy by (-983.990) − (-856.940) = -127.050 eV, and the lowest empty level is at 2.627 eV. So on the scale with that constant, which isn't the photon's energy, the transitions begin at -124.423 eV. This site stands for O1.

A hole in O2's 1s shell, on a 2×3×2 mesh. The settings with the hole are below, and then the last cycles without it and with it.

(This output is printed above, under “Core-level photoemission of RbCu2BO3, polymorph S3”.)

The transitions use 1080 bands on a 3×3×3 mesh, and are amplified 10000 times. These are VASP's rows round the strongest, with the energy in eV on its own scale and ε₂ along xx, yy and zz, cut of the off-diagonal columns, which aren't used:

```
    517.894099232384      0.921096668622      0.330962337202      0.187503503412
    517.915653070516      0.650188318383      0.264125441742      0.294656582324
    517.937206908649      0.378852010361      0.227737055614      0.472574083847
    517.958760746781      0.234728519610      0.301700529929      0.751705448161
    517.980314584914      0.213446223510      0.472916055968      1.098525108827
    518.001868423046      0.233976314173      0.626441685848      1.366630375809
    518.023422261179      0.234316255060      0.665576073642      1.416946531795
    518.044976099311      0.208945870765      0.631315678462      1.296220216350
    518.066529937444      0.181226827174      0.623649503234      1.160953668878
    518.088083775576      0.160686966480      0.644955980035      1.057134923872
    518.109637613709      0.136314751082      0.618699081710      0.917843982274
    518.131191451841      0.101424934519      0.514859531472      0.712744344054
    518.152745289974      0.066228282723      0.382275087766      0.497111145619
```

In the strongest row the mean of xx, yy and zz is 0.772, so before any further broadening σ = 518.0 eV × (0.772/10000) × 1346 Å³/(ħc = 1973.3 eV Å) = 2.73 Mb, as 1 Å² is 100 Mb. The table's scale differs from the bands' by a constant, and on theirs that row is at 3.32 eV.

With the PAW file's arbitrary constant, the hole changes the energy by (-983.205) − (-856.925) = -126.279 eV, and the lowest empty level is at 2.391 eV. So on the scale with that constant, which isn't the photon's energy, the transitions begin at -123.889 eV. This site stands for O2.

A hole in O3's 1s shell, on a 2×3×2 mesh. The settings with the hole are below, and then the last cycles without it and with it.

(This output is printed above, under “Core-level photoemission of RbCu2BO3, polymorph S3”.)

The transitions use 1080 bands on a 3×3×3 mesh, and are amplified 10000 times. These are VASP's rows round the strongest, with the energy in eV on its own scale and ε₂ along xx, yy and zz, cut of the off-diagonal columns, which aren't used:

```
    519.369566142844      0.374404539288      0.205370797496      0.094477969698
    519.391049495471      0.546496846860      0.286047268045      0.129872090193
    519.412532848098      0.762614523203      0.317187035324      0.145273436603
    519.434016200725      1.047812582189      0.288777491670      0.137506013497
    519.455499553352      1.399935786425      0.232401021136      0.122091899032
    519.476982905979      1.720127434708      0.182796049270      0.115390846607
    519.498466258607      1.887872225142      0.150677640019      0.119042909283
    519.519949611234      1.872463754792      0.131382110090      0.124429371344
    519.541432963861      1.691662495266      0.116775431607      0.122443504056
    519.562916316488      1.364426367444      0.098171214227      0.109046078101
    519.584399669115      0.972246623359      0.074800532146      0.089678212932
    519.605883021742      0.644295901108      0.058632562178      0.075092336352
    519.627366374369      0.456652026981      0.061287470071      0.071502575271
```

In the strongest row the mean of xx, yy and zz is 0.719, so before any further broadening σ = 519.5 eV × (0.719/10000) × 1346 Å³/(ħc = 1973.3 eV Å) = 2.55 Mb, as 1 Å² is 100 Mb. The table's scale differs from the bands' by a constant, and on theirs that row is at 4.79 eV.

With the PAW file's arbitrary constant, the hole changes the energy by (-984.139) − (-856.940) = -127.199 eV, and the lowest empty level is at 2.741 eV. So on the scale with that constant, which isn't the photon's energy, the transitions begin at -124.458 eV. This site stands for O3.

A hole in Cu1's 1s shell, on a 2×3×2 mesh. The settings with the hole are below, and then the last cycles without it and with it.

```
ENCUT = 450
LREAL = Auto
NBANDS = 313
ISMEAR = 0
SIGMA = 0.03
METAGGA = R2SCAN
ICORELEVEL = 2
CLNT = 3
CLN = 1
CLL = 0
CLZ = 1
NELECT = 600.0

       N       E                     dE             d eps       ncg     rms          rms(c)
DAV:   9    -0.856992829466E+03   -0.13434E-03   -0.86622E-04  5580   0.191E-01    0.497E-02
DAV:  10    -0.856992858106E+03   -0.28640E-04   -0.16898E-04  2980   0.112E-01
   1 F= -.85699286E+03 E0= -.85699286E+03  d E =-.249450E-20
the core state eigenenergies are
  49-  1s  -8908.2998  2s  -1078.7107  2p   -934.3613  3s   -118.7797  3p    -75.4039

       N       E                     dE             d eps       ncg     rms          rms(c)
DAV:  15    -0.913115249532E+03    0.11799E-03   -0.12546E-04  3450   0.118E-01    0.156E-01
DAV:  16    -0.913115222695E+03    0.26838E-04   -0.55501E-04  4950   0.123E-01
   1 F= -.91311522E+03 E0= -.91311522E+03  d E =-.905896E-12
```

The transitions use 1080 bands on a 3×3×3 mesh, and are amplified 3e+06 times. These are VASP's rows round the strongest, with the energy in eV on its own scale and ε₂ along xx, yy and zz, cut of the off-diagonal columns, which aren't used:

```
   8853.322032877615      0.000078567235      0.006297300639      0.000392125443
   8853.346188824065      0.000772563461      0.056947597556      0.003550896809
   8853.370344770516      0.005227923977      0.327438380008      0.020456772669
   8853.394500716966      0.025490250793      1.204928369838      0.075504714156
   8853.418656663416      0.093082754680      2.876326515657      0.181137484159
   8853.442812609866      0.258680525091      4.580284389943      0.290849184327
   8853.466968556317      0.545953905953      5.121004048898      0.329293183505
   8853.491124502769      0.880777902534      4.303593162932      0.280811297937
   8853.515280449219      1.160734947387      2.840230634012      0.187411544487
   8853.539436395669      1.483527122117      1.458326586597      0.096806496322
   8853.563592342120      2.033416976283      0.586255436327      0.039268383273
   8853.587748288570      2.520498143557      0.218713244611      0.014971819726
   8853.611904235020      2.328987606436      0.102065563506      0.006825265189
```

In the strongest row the mean of xx, yy and zz is 2, so before any further broadening σ = 8853.5 eV × (2/3e+06) × 1346 Å³/(ħc = 1973.3 eV Å) = 0.402 Mb, as 1 Å² is 100 Mb. The table's scale differs from the bands' by a constant, and on theirs that row is at 3.03 eV.

With the PAW file's arbitrary constant, the hole changes the energy by (-913.115) − (-856.993) = -56.122 eV, and the lowest empty level is at 1.904 eV. So on the scale with that constant, which isn't the photon's energy, the transitions begin at -54.218 eV. This site stands for Cu1.

A hole in Cu2's 1s shell, on a 2×3×2 mesh. The settings with the hole are below, and then the last cycles without it and with it.

```
ENCUT = 450
LREAL = Auto
NBANDS = 313
ISMEAR = 0
SIGMA = 0.03
METAGGA = R2SCAN
ICORELEVEL = 2
CLNT = 3
CLN = 1
CLL = 0
CLZ = 1
NELECT = 600.0

       N       E                     dE             d eps       ncg     rms          rms(c)
DAV:   9    -0.856996285845E+03   -0.95193E-04   -0.11660E-03  6700   0.193E-01    0.389E-02
DAV:  10    -0.856996328213E+03   -0.42368E-04   -0.16807E-04  3090   0.108E-01
   1 F= -.85699633E+03 E0= -.85699633E+03  d E =-.147735E-19
the core state eigenenergies are
  49-  1s  -8908.1171  2s  -1078.5427  2p   -934.1934  3s   -118.5336  3p    -75.1499

       N       E                     dE             d eps       ncg     rms          rms(c)
DAV:  15    -0.913497941088E+03    0.12397E-03   -0.58423E-04  4920   0.172E-01    0.556E-02
DAV:  16    -0.913497946896E+03   -0.58081E-05   -0.29268E-04  3930   0.113E-01
   1 F= -.91349795E+03 E0= -.91349795E+03  d E =-.129390E-12
```

The transitions use 1080 bands on a 3×3×3 mesh, and are amplified 3e+06 times. These are VASP's rows round the strongest, with the energy in eV on its own scale and ε₂ along xx, yy and zz, cut of the off-diagonal columns, which aren't used:

```
   8853.391431816201      0.451566264322      0.017989091122      0.027514284808
   8853.415578483191      0.846632183420      0.050807121456      0.077323373796
   8853.439725150181      1.223453138451      0.154408171533      0.233089539714
   8853.463871817172      1.623784540807      0.449201327543      0.673349157646
   8853.488018484162      2.132742219515      1.031537676205      1.537686585502
   8853.512165151153      2.429344859412      1.722838833850      2.556307725411
   8853.536311818143      2.092047588512      2.027379650541      2.997247934837
   8853.560458485132      1.290823155003      1.638897968995      2.416586008011
   8853.584605152122      0.569095209756      0.889855778355      1.309724141811
   8853.608751819113      0.192875049267      0.323499778138      0.475388431012
   8853.632898486103      0.074183532435      0.092781266472      0.135558427487
   8853.657045153093      0.059123237494      0.052864238441      0.076015390919
   8853.681191820084      0.067029778450      0.064945120959      0.093981318152
```

In the strongest row the mean of xx, yy and zz is 2.37, so before any further broadening σ = 8853.5 eV × (2.37/3e+06) × 1346 Å³/(ħc = 1973.3 eV Å) = 0.478 Mb, as 1 Å² is 100 Mb. The table's scale differs from the bands' by a constant, and on theirs that row is at 3.09 eV.

With the PAW file's arbitrary constant, the hole changes the energy by (-913.498) − (-856.996) = -56.502 eV, and the lowest empty level is at 2.252 eV. So on the scale with that constant, which isn't the photon's energy, the transitions begin at -54.250 eV. This site stands for Cu2.

A hole in Cu3's 1s shell, on a 2×3×2 mesh. The settings with the hole are below, and then the last cycles without it and with it.

```
ENCUT = 450
LREAL = Auto
NBANDS = 313
ISMEAR = 0
SIGMA = 0.03
METAGGA = R2SCAN
ICORELEVEL = 2
CLNT = 3
CLN = 1
CLL = 0
CLZ = 1
NELECT = 600.0

       N       E                     dE             d eps       ncg     rms          rms(c)
DAV:   9    -0.856993651603E+03   -0.12365E-03   -0.81483E-04  5580   0.181E-01    0.472E-02
DAV:  10    -0.856993662607E+03   -0.11004E-04   -0.15915E-04  2950   0.105E-01
   1 F= -.85699366E+03 E0= -.85699366E+03  d E =-.127638E-19
the core state eigenenergies are
  49-  1s  -8908.1465  2s  -1078.5575  2p   -934.2086  3s   -118.6037  3p    -75.2259

       N       E                     dE             d eps       ncg     rms          rms(c)
DAV:  15    -0.913267207895E+03    0.99344E-04   -0.71127E-05  3000   0.116E-01    0.213E-01
DAV:  16    -0.913267160738E+03    0.47158E-04   -0.55247E-04  4820   0.136E-01
   1 F= -.91326716E+03 E0= -.91326716E+03  d E =-.707438E-11
```

The transitions use 1080 bands on a 3×3×3 mesh, and are amplified 3e+06 times. These are VASP's rows round the strongest, with the energy in eV on its own scale and ε₂ along xx, yy and zz, cut of the off-diagonal columns, which aren't used:

```
   8853.381362209349      0.873883207213      0.063811039968      0.108647252740
   8853.405519769853      1.456978188074      0.122234099436      0.246170388903
   8853.429677330356      2.014284839872      0.202362050751      0.485503165877
   8853.453834890859      2.419485433495      0.286074134003      0.861021782573
   8853.477992451360      2.490495182150      0.351453921205      1.564757744688
   8853.502150011864      2.148038668858      0.420862826280      2.940509882205
   8853.526307572367      1.583106916324      0.504109047371      4.615523013869
   8853.550465132868      1.023149169489      0.508453499853      5.126638307626
   8853.574622693372      0.552252496532      0.368849441825      3.791172556087
   8853.598780253875      0.227956710007      0.180216067934      1.837561703091
   8853.622937814376      0.075468788124      0.059173313066      0.591400490239
   8853.647095374879      0.038300946536      0.016491495231      0.157093544220
   8853.671252935383      0.043284653801      0.010984212986      0.094270604597
```

In the strongest row the mean of xx, yy and zz is 2.23, so before any further broadening σ = 8853.5 eV × (2.23/3e+06) × 1346 Å³/(ħc = 1973.3 eV Å) = 0.45 Mb, as 1 Å² is 100 Mb. The table's scale differs from the bands' by a constant, and on theirs that row is at 3.08 eV.

With the PAW file's arbitrary constant, the hole changes the energy by (-913.267) − (-856.994) = -56.273 eV, and the lowest empty level is at 1.998 eV. So on the scale with that constant, which isn't the photon's energy, the transitions begin at -54.276 eV. This site stands for Cu3.

A hole in Rb1's 1s shell, on a 2×3×2 mesh. The settings with the hole are below, and then the last cycles without it and with it.

```
ENCUT = 450
LREAL = Auto
NBANDS = 314
ISMEAR = 0
SIGMA = 0.03
NELECT = 602.0
METAGGA = R2SCAN
ICORELEVEL = 2
CLNT = 4
CLN = 1
CLL = 0
CLZ = 1

       N       E                     dE             d eps       ncg     rms          rms(c)
DAV:  10    -0.859277163318E+03   -0.15159E-03   -0.26056E-03  7380   0.357E-01    0.560E-02
DAV:  11    -0.859277224848E+03   -0.61529E-04   -0.43263E-04  4200   0.178E-01
   1 F= -.85927722E+03 E0= -.85927722E+03  d E =-.165544E-17
the core state eigenenergies are
  73-  1s -15107.7920  2s  -2029.8686  2p  -1803.5564  3s   -303.7552  3p   -229.8905
       3d   -107.3113

       N       E                     dE             d eps       ncg     rms          rms(c)
DAV:  28    -0.589153309144E+03    0.20577E-03   -0.16629E-03  6530   0.126E-01    0.140E+00
DAV:  29    -0.589153271391E+03    0.37753E-04   -0.48586E-04  4180   0.147E-01
   1 F= -.58915327E+03 E0= -.58915327E+03  d E =-.205732E-34
```

The transitions use 1080 bands on a 3×3×3 mesh, and are amplified 9e+06 times. These are VASP's rows round the strongest, with the energy in eV on its own scale and ε₂ along xx, yy and zz, cut of the off-diagonal columns, which aren't used:

```
  15036.660638710533      0.033636881460      0.136635245705      0.065423353876
  15036.685379328623      0.051643620489      0.223809295453      0.088186148789
  15036.710119946712      0.071014272675      0.333495982861      0.118651345782
  15036.734860564802      0.087535797714      0.458289243447      0.155960540554
  15036.759601182892      0.097396919136      0.595340067020      0.199418734770
  15036.784341800983      0.096580710539      0.711825910116      0.242209357714
  15036.809082419073      0.085374362300      0.714892456685      0.257339713984
  15036.833823037163      0.071065820782      0.573455672875      0.222314362240
  15036.858563655253      0.065758085567      0.407874549938      0.159631150054
  15036.883304273342      0.073589406094      0.330303714068      0.109251371712
  15036.908044891432      0.087082316562      0.333996556030      0.093834333088
  15036.932785509523      0.099436675345      0.338459590343      0.114463711970
  15036.957526127613      0.116978359154      0.281786638067      0.154180997500
```

In the strongest row the mean of xx, yy and zz is 0.353, so before any further broadening σ = 15036.8 eV × (0.353/9e+06) × 1346 Å³/(ħc = 1973.3 eV Å) = 0.0402 Mb, as 1 Å² is 100 Mb. The table's scale differs from the bands' by a constant, and on theirs that row is at 3.52 eV.

With the PAW file's arbitrary constant, the hole changes the energy by (-589.153) − (-859.277) = 270.124 eV, and the lowest empty level is at 2.740 eV. So on the scale with that constant, which isn't the photon's energy, the transitions begin at 272.864 eV. This site stands for Rb1.

### RbBO2, a competing phase

Within 0.02 Å its space group is R-3c, and its cell of 24 atoms has these vectors in Å, which fix x, y and z: a₁ = (0.0000, 0.0000, 7.5400); a₂ = (6.5763, 3.7968, 2.5133); a₃ = (-6.5763, 3.7968, 2.5133). Each atom's number in VASP's tables for this cell (a supercell has its own), its site and its fractional coordinates are:

(This output is printed above, under “Core-level photoemission of RbCu2BO3, polymorph S3”.)

(This table is printed above, under “NMR shieldings of RbCu2BO3, polymorph S3”.)

Its holes are made in a supercell of 48 atoms, in which a hole's images lie at least 9.1 Å away. The electron leaves the cell, whose charge a uniform background cancels.

With this electronic permittivity, from r²SCAN for independent particles, the images' energy is 0.875 eV.

(This output is printed above, under “Core-level photoemission of RbCu2BO3, polymorph S3”.)

A hole in B1's 1s shell, on a 2×2×2 mesh. The settings with the hole are below, and then the last cycles without it and with it.

(This output is printed above, under “Core-level photoemission of RbCu2BO3, polymorph S3”.)

The transitions use 560 bands on a 3×3×3 mesh, and are amplified 1000 times. These are VASP's rows round the strongest, with the energy in eV on its own scale and ε₂ along xx, yy and zz, cut of the off-diagonal columns, which aren't used:

```
    183.249190325412      0.000000167613      0.000000756761      0.203385340728
    183.269006500562      0.000000953912      0.000003978985      1.096834864179
    183.288822675712      0.000003985887      0.000015650630      4.376408874972
    183.308638850862      0.000012231358      0.000046073604     12.918217748130
    183.328455026012      0.000027571622      0.000101456267     28.202435776824
    183.348271201162      0.000045664143      0.000166852233     45.520322434011
    183.368087376312      0.000055575087      0.000204464065     54.293290867392
    183.387903551462      0.000049707186      0.000186194251     47.825304916643
    183.407719726612      0.000032674453      0.000125653424     31.092777347395
    183.427535901763      0.000015784693      0.000062675871     14.909093717531
    183.447352076913      0.000005603559      0.000023053177      5.268923540893
    183.467168252063      0.000001461595      0.000006240306      1.371379074320
    183.486984427213      0.000000280052      0.000001241141      0.262692660508
```

In the strongest row the mean of xx, yy and zz is 18.1, so before any further broadening σ = 183.4 eV × (18.1/1000) × 753 Å³/(ħc = 1973.3 eV Å) = 127 Mb, as 1 Å² is 100 Mb. The table's scale differs from the bands' by a constant, and on theirs that row is at 0.61 eV.

With the PAW file's arbitrary constant, the hole changes the energy by (-532.737) − (-514.937) = -17.799 eV, and the lowest empty level is at 0.595 eV. So on the scale with that constant, which isn't the photon's energy, the transitions begin at -17.204 eV. This site stands for B1.

A hole in O1's 1s shell, on a 2×2×2 mesh. The settings with the hole are below, and then the last cycles without it and with it.

(This output is printed above, under “Core-level photoemission of RbCu2BO3, polymorph S3”.)

The transitions use 560 bands on a 3×3×3 mesh, and are amplified 10000 times. These are VASP's rows round the strongest, with the energy in eV on its own scale and ε₂ along xx, yy and zz, cut of the off-diagonal columns, which aren't used:

```
    517.518777396664      0.048491530197      0.139026889328      0.698779677654
    517.540074066600      0.030660543858      0.087358894408      1.167302404193
    517.561370736537      0.019756147713      0.054146182773      3.078698768264
    517.582667406473      0.025283604055      0.066152639338      7.522097428967
    517.603964076410      0.046496884833      0.122167763395     13.972660095542
    517.625260746346      0.074139613454      0.198598111994     19.201674715702
    517.646557416283      0.093850593470      0.256795600470     19.551732511489
    517.667854086220      0.093681590310      0.261472662217     14.816766835650
    517.689150756156      0.073353440054      0.208255083925      8.370790856546
    517.710447426093      0.047316568690      0.136474257282      3.523015574962
    517.731744096029      0.034996974793      0.102755442724      1.132675197249
    517.753040765966      0.045107253030      0.133811367717      0.362132673642
    517.774337435902      0.068496439001      0.203392220888      0.239918438755
```

In the strongest row the mean of xx, yy and zz is 6.63, so before any further broadening σ = 517.6 eV × (6.63/10000) × 753 Å³/(ħc = 1973.3 eV Å) = 13.1 Mb, as 1 Å² is 100 Mb. The table's scale differs from the bands' by a constant, and on theirs that row is at 2.94 eV.

With the PAW file's arbitrary constant, the hole changes the energy by (-641.437) − (-514.962) = -126.474 eV, and the lowest empty level is at 2.504 eV. So on the scale with that constant, which isn't the photon's energy, the transitions begin at -123.970 eV. This site stands for O1.

A hole in O2's 1s shell, on a 2×2×2 mesh. The settings with the hole are below, and then the last cycles without it and with it.

(This output is printed above, under “Core-level photoemission of RbCu2BO3, polymorph S3”.)

The transitions use 560 bands on a 3×3×3 mesh, and are amplified 10000 times. These are VASP's rows round the strongest, with the energy in eV on its own scale and ε₂ along xx, yy and zz, cut of the off-diagonal columns, which aren't used:

```
    517.861639704013      0.000571159342      0.000048642886      0.234790364689
    517.883351975069      0.002514432625      0.000232702293      1.002441504189
    517.905064246124      0.007949715231      0.000779927142      3.105538060323
    517.926776517180      0.018166280161      0.001832973067      7.134032558151
    517.948488788235      0.030157886602      0.003030669827     12.464686820343
    517.970201059291      0.036509617998      0.003555370873     16.968924620332
    517.991913330346      0.032324022606      0.003015670929     18.281360880359
    518.013625601402      0.020976547849      0.001917596324     15.620934942272
    518.035337872457      0.009993284557      0.000964246540     10.487628341706
    518.057050143513      0.003495803763      0.000401119945      5.449774884355
    518.078762414568      0.000896258347      0.000137643911      2.157365045491
    518.100474685624      0.000167678215      0.000037083376      0.641019518479
    518.122186956679      0.000022744495      0.000007420927      0.140997470203
```

In the strongest row the mean of xx, yy and zz is 6.11, so before any further broadening σ = 518.0 eV × (6.11/10000) × 753 Å³/(ħc = 1973.3 eV Å) = 12.1 Mb, as 1 Å² is 100 Mb. The table's scale differs from the bands' by a constant, and on theirs that row is at 3.29 eV.

With the PAW file's arbitrary constant, the hole changes the energy by (-639.442) − (-514.963) = -124.479 eV, and the lowest empty level is at 2.306 eV. So on the scale with that constant, which isn't the photon's energy, the transitions begin at -122.172 eV. This site stands for O2.

A hole in Rb1's 1s shell, on a 2×2×2 mesh. The settings with the hole are below, and then the last cycles without it and with it.

```
ENCUT = 450
LREAL = Auto
NBANDS = 141
ISMEAR = 0
SIGMA = 0.03
NELECT = 266.0
METAGGA = R2SCAN
ICORELEVEL = 2
CLNT = 3
CLN = 1
CLL = 0
CLZ = 1

       N       E                     dE             d eps       ncg     rms          rms(c)
DAV:   7    -0.517275195523E+03   -0.48316E-04   -0.31469E-04  1792   0.575E-02    0.130E-01
DAV:   8    -0.517275166946E+03    0.28577E-04   -0.75944E-05  1064   0.356E-02
   1 F= -.51727517E+03 E0= -.51727517E+03  d E =-.334526E-13
the core state eigenenergies are
  37-  1s -15108.8926  2s  -2030.9706  2p  -1804.6583  3s   -304.8569  3p   -230.9922
       3d   -108.4132

       N       E                     dE             d eps       ncg     rms          rms(c)
DAV:  26    -0.245904716093E+03    0.88318E-04   -0.24175E-04  1550   0.485E-02    0.493E-01
DAV:  27    -0.245904704969E+03    0.11124E-04   -0.18175E-05   911   0.162E-02
   1 F= -.24590470E+03 E0= -.24590470E+03  d E =-.201130E-25
```

The transitions use 560 bands on a 3×3×3 mesh, and are amplified 9e+06 times. These are VASP's rows round the strongest, with the energy in eV on its own scale and ε₂ along xx, yy and zz, cut of the off-diagonal columns, which aren't used:

```
  15039.209745353535      0.234262036419      0.254556837046      0.545745000653
  15039.234467748180      0.318285726337      0.288939713550      0.744500578322
  15039.259190142826      0.367431189219      0.319309651003      0.900034000401
  15039.283912537472      0.385634488689      0.334012651306      0.905325875779
  15039.308634932117      0.434621656611      0.343212550571      0.857223724903
  15039.333357326763      0.506467951422      0.351500234244      0.913026877667
  15039.358079721409      0.502146683028      0.331935306623      1.055671386359
  15039.382802116053      0.391930529382      0.273744622291      1.087744098717
  15039.407524510700      0.275906711813      0.229172320515      0.939943496071
  15039.432246905346      0.246638897477      0.248437053575      0.809317939033
  15039.456969299992      0.292068121360      0.290827799372      0.819469676438
  15039.481691694637      0.345300789504      0.277071917224      0.820005636321
  15039.506414089283      0.368910094137      0.207319967806      0.668132581241
```

In the strongest row the mean of xx, yy and zz is 0.63, so before any further broadening σ = 15039.4 eV × (0.63/9e+06) × 753 Å³/(ħc = 1973.3 eV Å) = 0.0402 Mb, as 1 Å² is 100 Mb. The table's scale differs from the bands' by a constant, and on theirs that row is at 6.07 eV.

With the PAW file's arbitrary constant, the hole changes the energy by (-245.905) − (-517.275) = 271.370 eV, and the lowest empty level is at 2.682 eV. So on the scale with that constant, which isn't the photon's energy, the transitions begin at 274.052 eV. This site stands for Rb1.

### Cu2O, a competing phase

Within 0.02 Å its space group is Pn-3m, and its cell of 6 atoms has these vectors in Å, which fix x, y and z: a₁ = (4.2335, 0.0000, 0.0000); a₂ = (0.0000, 4.2335, 0.0000); a₃ = (0.0000, 0.0000, 4.2335). Each atom's number in VASP's tables for this cell (a supercell has its own), its site and its fractional coordinates are:

```
  1 O1    0.50000 0.50000 0.50000
  2 O1    0.00000 0.00000 0.00000
  3 Cu1   0.25000 0.25000 0.75000
  4 Cu1   0.75000 0.25000 0.25000
  5 Cu1   0.25000 0.75000 0.25000
  6 Cu1   0.75000 0.75000 0.75000
```

| Site | Atoms in the cell | Neighbours (within 1.2 times either atom's nearest, as they are or scaled by covalent radii, with no atom but hydrogen between; a cation among anions lists only those) |
| --- | --- | --- |
| O1 | 2 | 4 Cu at 1.83 Å |
| Cu1 | 4 | 2 O at 1.83 Å |

Its holes are made in a supercell of 48 atoms, in which a hole's images lie at least 8.5 Å away. The electron leaves the cell, whose charge a uniform background cancels.

With this electronic permittivity, from r²SCAN for independent particles, the images' energy is 0.293 eV.

(This output is printed above, under “Core-level photoemission of RbCu2BO3, polymorph S3”.)

A hole in O1's 1s shell, on a 3×3×3 mesh. The settings with the hole are below, and then the last cycles without it and with it.

(This output is printed above, under “Core-level photoemission of RbCu2BO3, polymorph S3”.)

The transitions use 576 bands on a 4×3×4 mesh, and are amplified 10000 times. These are VASP's rows round the strongest, with the energy in eV on its own scale and ε₂ along xx, yy and zz, cut of the off-diagonal columns, which aren't used:

```
    521.396940485092      0.633999919197      1.897229225885      0.966289705816
    521.418029453459      0.657977673434      1.903755054571      0.728383580688
    521.439118421826      0.805250936729      1.746889863017      0.645178234829
    521.460207390194      1.087183190174      1.644078370218      0.711998592267
    521.481296358561      1.533560559897      1.714861260817      0.918768483308
    521.502385326928      2.079616860191      1.826240164346      1.293370261141
    521.523474295295      2.415574162597      1.756405086648      1.744962438641
    521.544563263662      2.250851824062      1.450464106262      1.973000554052
    521.565652232029      1.752689553504      1.073246548178      1.750488960429
    521.586741200397      1.402678877014      0.840034102669      1.248138458059
    521.607830168764      1.444749255501      0.819070965636      0.878932120450
    521.628919137131      1.700834201064      0.906092931151      0.895417503036
    521.650008105498      1.865050951381      0.951233565022      1.258285936377
```

In the strongest row the mean of xx, yy and zz is 1.97, so before any further broadening σ = 521.5 eV × (1.97/10000) × 607 Å³/(ħc = 1973.3 eV Å) = 3.16 Mb, as 1 Å² is 100 Mb. The table's scale differs from the bands' by a constant, and on theirs that row is at 6.82 eV.

With the PAW file's arbitrary constant, the hole changes the energy by (-595.928) − (-465.575) = -130.353 eV, and the lowest empty level is at 5.513 eV. So on the scale with that constant, which isn't the photon's energy, the transitions begin at -124.839 eV. This site stands for O1.

A hole in Cu1's 1s shell, on a 3×3×3 mesh. The settings with the hole are below, and then the last cycles without it and with it.

```
ENCUT = 450
LREAL = Auto
NBANDS = 232
ISMEAR = 0
SIGMA = 0.03
METAGGA = R2SCAN
ICORELEVEL = 2
CLNT = 2
CLN = 1
CLL = 0
CLZ = 1
NELECT = 448.0

       N       E                     dE             d eps       ncg     rms          rms(c)
DAV:  10    -0.465652146179E+03   -0.14005E-03   -0.11639E-03 10072   0.275E-01    0.416E-02
DAV:  11    -0.465652129567E+03    0.16611E-04   -0.25760E-04  5832   0.197E-01
   1 F= -.46565213E+03 E0= -.46565213E+03  d E =-.326103E-19
the core state eigenenergies are
  17-  1s  -8904.7362  2s  -1075.1464  2p   -930.7970  3s   -115.2040  3p    -71.8237

       N       E                     dE             d eps       ncg     rms          rms(c)
DAV:  13    -0.525971240248E+03   -0.53280E-04   -0.43895E-04  6576   0.136E-01    0.166E-01
DAV:  14    -0.525971248788E+03   -0.85395E-05   -0.10884E-05  3584   0.230E-02
   1 F= -.52597125E+03 E0= -.52597125E+03  d E =-.198466E-22
```

The transitions use 576 bands on a 4×3×4 mesh, and are amplified 3e+06 times. These are VASP's rows round the strongest, with the energy in eV on its own scale and ε₂ along xx, yy and zz, cut of the off-diagonal columns, which aren't used:

```
   8871.748896190666      0.682734141540      0.815810162140      1.047408014665
   8871.773007045469      0.543768132703      0.828628547690      1.021485810050
   8871.797117900272      0.483679105096      0.778374581039      0.891117386986
   8871.821228755078      0.571351451695      0.732831146864      0.738887136416
   8871.845339609881      0.817644501861      0.805142199139      0.700801229443
   8871.869450464685      1.061181406874      0.949287835666      0.788649442398
   8871.893561319490      1.106518321102      0.969191011106      0.871240186846
   8871.917672174293      0.998230549500      0.821788652858      0.885456670892
   8871.941783029097      0.901051219582      0.691891738184      0.848469764399
   8871.965893883902      0.814586681618      0.707108058611      0.748663457060
   8871.990004738705      0.662532057525      0.778340770581      0.610183303862
   8872.014115593509      0.499809637107      0.765220016248      0.517921394600
   8872.038226448314      0.465460553118      0.700283362246      0.539335131103
```

In the strongest row the mean of xx, yy and zz is 0.982, so before any further broadening σ = 8871.9 eV × (0.982/3e+06) × 607 Å³/(ħc = 1973.3 eV Å) = 0.0894 Mb, as 1 Å² is 100 Mb. The table's scale differs from the bands' by a constant, and on theirs that row is at 21.45 eV.

With the PAW file's arbitrary constant, the hole changes the energy by (-525.971) − (-465.652) = -60.319 eV, and the lowest empty level is at 5.417 eV. So on the scale with that constant, which isn't the photon's energy, the transitions begin at -54.902 eV. This site stands for Cu1.

### The spectra

Each is the mean over directions and sites, broadened by a Gaussian of 0.7 eV and a Lorentzian of 0.4 eV. Energies are counted from where the reference's curve first reaches half its greatest height. Two crystals' maxima need not be the same features. So the reference's whole curve is moved, in steps of 0.01 eV up to 4 either way, and scaled, until it fits the other best by least squares, leaving out the last 4 eV. The misfit is the root mean square of what is left, as a share of the curve's own, and the shift is given only where that is under 15%. Transitions are kept up to 20 eV above the lowest empty level, or until bands run out, so an edge with weak low states ends soon after its main peak. A charged cell's images would raise a tightly bound final state by their energy and lower a free one by as much, so they aren't corrected for. The error bar is the largest of the difference between two crystals' image energies, the fit's own uncertainty, taken as half the range of shifts whose misfit is within a tenth of the best, and the spectra's step of 0.05 eV.

#### B

The curves' zero, the half height of RbBO2's, lies at -17.62 eV on the scale with the file's constant. The cross-sections are in Mb per atom.

| Energy (eV) | RbCu2BO3 (S3) | RbBO2 |
| --- | --- | --- |
| -2.60 | 0.0636 | 0.0832 |
| -2.35 | 0.0745 | 0.0993 |
| -2.10 | 0.0884 | 0.121 |
| -1.85 | 0.106 | 0.15 |
| -1.60 | 0.131 | 0.192 |
| -1.35 | 0.165 | 0.254 |
| -1.10 | 0.215 | 0.355 |
| -0.85 | 0.294 | 0.539 |
| -0.60 | 0.431 | 0.932 |
| -0.35 | 0.715 | 1.91 |
| -0.10 | 1.4 | 4.14 |
| +0.15 | 3 | 7.57 |
| +0.40 | 5.67 | 9.78 |
| +0.65 | 7.81 | 8.4 |
| +0.90 | 7.39 | 4.97 |
| +1.15 | 5.21 | 2.35 |
| +1.40 | 3.51 | 1.13 |
| +1.65 | 2.72 | 0.642 |
| +1.90 | 2.14 | 0.437 |
| +2.15 | 1.55 | 0.343 |
| +2.40 | 1.1 | 0.302 |
| +2.65 | 0.856 | 0.284 |
| +2.90 | 0.759 | 0.269 |
| +3.15 | 0.714 | 0.255 |
| +3.40 | 0.669 | 0.258 |
| +3.65 | 0.626 | 0.288 |
| +3.90 | 0.599 | 0.347 |
| +4.15 | 0.608 | 0.453 |
| +4.40 | 0.654 | 0.635 |
| +4.65 | 0.704 | 0.913 |
| +4.90 | 0.73 | 1.28 |
| +5.15 | 0.742 | 1.7 |
| +5.40 | 0.76 | 2.13 |
| +5.65 | 0.792 | 2.41 |
| +5.90 | 0.853 | 2.55 |
| +6.15 | 0.966 | 2.72 |
| +6.40 | 1.14 | 3.03 |
| +6.65 | 1.36 | 3.38 |
| +6.90 | 1.62 | 3.82 |
| +7.15 | 1.98 | 4.55 |
| +7.40 | 2.4 | 5.71 |
| +7.65 | 2.82 | 6.95 |
| +7.90 | 3.2 | 7.45 |
| +8.15 | 3.52 | 6.72 |
| +8.40 | 3.72 | 5.3 |
| +8.65 | 3.81 | 4.05 |
| +8.90 | 3.92 | 3.3 |
| +9.15 | 4.21 | 2.97 |
| +9.40 | 4.75 | 2.93 |
| +9.65 | 5.48 | 3.02 |
| +9.90 | 6.27 | 3.11 |
| +10.15 | 7 | 3.19 |
| +10.40 | 7.56 | 3.38 |
| +10.65 | 7.86 | 3.77 |
| +10.90 | 7.67 | 4.24 |
| +11.15 | 6.86 | 4.47 |
| +11.40 | 5.74 | 4.22 |
| +11.65 | 4.59 | 3.62 |
| +11.90 | 3.59 | 2.95 |
| +12.15 | 2.83 | 2.43 |
| +12.40 | 2.32 | 2.09 |
| +12.65 | 1.96 | 1.83 |
| +12.90 | 1.7 | 1.59 |
| +13.15 | 1.52 | 1.38 |
| +13.40 | 1.42 | 1.25 |
| +13.65 | 1.36 | 1.2 |
| +13.90 | 1.31 | 1.21 |
| +14.15 | 1.26 | 1.24 |
| +14.40 | 1.23 | 1.26 |
| +14.65 | 1.21 | 1.26 |
| +14.90 | 1.19 | 1.25 |
| +15.15 | 1.19 | 1.27 |
| +15.40 | 1.19 | 1.31 |
| +15.65 | 1.21 | 1.36 |
| +15.90 | 1.22 | 1.41 |
| +16.15 | 1.22 | 1.44 |
| +16.40 | 1.22 | 1.43 |
| +16.65 | 1.23 | 1.4 |
| +16.90 | 1.25 | 1.38 |
| +17.15 | 1.26 | 1.37 |
| +17.40 | 1.29 | 1.38 |
| +17.65 | 1.32 | 1.41 |
| +17.90 | 1.3 | 1.44 |
| +18.15 | 1.25 | 1.45 |
| +18.40 | 1.2 | 1.48 |
| +18.65 | 1.2 | 1.53 |
| +18.90 | 1.26 | 1.54 |
| +19.15 | 1.31 | 1.5 |
| +19.40 | 1.34 |  |

#### O

The curves' zero, the half height of RbBO2's, lies at -123.68 eV on the scale with the file's constant. The cross-sections are in Mb per atom.

| Energy (eV) | RbCu2BO3 (S3) | RbBO2 | Cu2O |
| --- | --- | --- | --- |
| -4.15 | 0.00516 | 0.0027 | 0.00901 |
| -3.90 | 0.00613 | 0.00317 | 0.0105 |
| -3.65 | 0.00719 | 0.00378 | 0.0122 |
| -3.40 | 0.00846 | 0.00545 | 0.0141 |
| -3.15 | 0.01 | 0.00669 | 0.0165 |
| -2.90 | 0.012 | 0.00797 | 0.0196 |
| -2.65 | 0.0144 | 0.00949 | 0.0241 |
| -2.40 | 0.0176 | 0.0113 | 0.0309 |
| -2.15 | 0.0219 | 0.0137 | 0.0402 |
| -1.90 | 0.0285 | 0.0171 | 0.0503 |
| -1.65 | 0.0401 | 0.0219 | 0.0618 |
| -1.40 | 0.064 | 0.0292 | 0.0812 |
| -1.15 | 0.114 | 0.0419 | 0.121 |
| -0.90 | 0.198 | 0.0678 | 0.202 |
| -0.65 | 0.299 | 0.13 | 0.363 |
| -0.40 | 0.39 | 0.269 | 0.638 |
| -0.15 | 0.465 | 0.485 | 0.994 |
| +0.10 | 0.523 | 0.635 | 1.31 |
| +0.35 | 0.579 | 0.571 | 1.45 |
| +0.60 | 0.647 | 0.374 | 1.44 |
| +0.85 | 0.715 | 0.222 | 1.34 |
| +1.10 | 0.779 | 0.168 | 1.16 |
| +1.35 | 0.809 | 0.182 | 0.949 |
| +1.60 | 0.766 | 0.257 | 0.781 |
| +1.85 | 0.679 | 0.42 | 0.676 |
| +2.10 | 0.606 | 0.67 | 0.595 |
| +2.35 | 0.57 | 0.899 | 0.507 |
| +2.60 | 0.562 | 0.925 | 0.431 |
| +2.85 | 0.551 | 0.752 | 0.402 |
| +3.10 | 0.509 | 0.562 | 0.421 |
| +3.35 | 0.443 | 0.458 | 0.451 |
| +3.60 | 0.384 | 0.437 | 0.445 |
| +3.85 | 0.355 | 0.465 | 0.397 |
| +4.10 | 0.353 | 0.501 | 0.342 |
| +4.35 | 0.364 | 0.531 | 0.309 |
| +4.60 | 0.377 | 0.562 | 0.3 |
| +4.85 | 0.395 | 0.595 | 0.302 |
| +5.10 | 0.425 | 0.62 | 0.312 |
| +5.35 | 0.468 | 0.642 | 0.335 |
| +5.60 | 0.522 | 0.68 | 0.376 |
| +5.85 | 0.582 | 0.742 | 0.438 |
| +6.10 | 0.636 | 0.813 | 0.503 |
| +6.35 | 0.674 | 0.871 | 0.544 |
| +6.60 | 0.7 | 0.906 | 0.545 |
| +6.85 | 0.726 | 0.911 | 0.508 |
| +7.10 | 0.752 | 0.911 | 0.449 |
| +7.35 | 0.772 | 0.943 | 0.393 |
| +7.60 | 0.789 | 1.02 | 0.361 |
| +7.85 | 0.806 | 1.11 | 0.357 |
| +8.10 | 0.818 | 1.15 | 0.365 |
| +8.35 | 0.833 | 1.12 | 0.37 |
| +8.60 | 0.857 | 1.08 | 0.379 |
| +8.85 | 0.885 | 1.04 | 0.407 |
| +9.10 | 0.902 | 1.03 | 0.461 |
| +9.35 | 0.903 | 1.02 | 0.528 |
| +9.60 | 0.895 | 0.952 | 0.591 |
| +9.85 | 0.894 | 0.826 | 0.649 |
| +10.10 | 0.907 | 0.696 | 0.709 |
| +10.35 | 0.921 | 0.631 | 0.79 |
| +10.60 | 0.925 | 0.658 | 0.903 |
| +10.85 | 0.926 | 0.757 | 1.02 |
| +11.10 | 0.934 | 0.869 | 1.09 |
| +11.35 | 0.94 | 0.935 | 1.06 |
| +11.60 | 0.931 | 0.935 | 0.957 |
| +11.85 | 0.91 | 0.887 | 0.854 |
| +12.10 | 0.883 | 0.816 | 0.787 |
| +12.35 | 0.85 | 0.749 | 0.746 |
| +12.60 | 0.807 | 0.703 | 0.7 |
| +12.85 | 0.754 | 0.68 | 0.648 |
| +13.10 | 0.701 | 0.671 | 0.61 |
| +13.35 | 0.655 | 0.665 | 0.587 |
| +13.60 | 0.613 | 0.656 | 0.568 |
| +13.85 | 0.57 | 0.63 | 0.55 |
| +14.10 | 0.53 | 0.592 | 0.53 |
| +14.35 | 0.497 | 0.562 | 0.512 |
| +14.60 | 0.47 | 0.549 | 0.501 |
| +14.85 | 0.447 | 0.549 | 0.48 |
| +15.10 | 0.43 | 0.557 | 0.441 |
| +15.35 | 0.423 | 0.566 | 0.4 |
| +15.60 | 0.423 | 0.564 | 0.384 |
| +15.85 | 0.427 | 0.546 | 0.389 |
| +16.10 | 0.431 | 0.528 | 0.393 |
| +16.35 | 0.434 | 0.517 | 0.377 |
| +16.60 | 0.435 | 0.511 | 0.341 |
| +16.85 | 0.436 | 0.505 | 0.301 |
| +17.10 | 0.437 | 0.502 | 0.278 |
| +17.35 | 0.436 | 0.494 | 0.274 |
| +17.60 | 0.432 | 0.473 | 0.289 |
| +17.85 | 0.423 | 0.444 |  |
| +18.10 | 0.41 | 0.417 |  |
| +18.35 |  | 0.4 |  |
| +18.60 |  | 0.391 |  |

#### Cu

The curves' zero, the half height of Cu2O's, lies at -53.44 eV on the scale with the file's constant. The cross-sections are in Mb per atom.

| Energy (eV) | RbCu2BO3 (S3) | Cu2O |
| --- | --- | --- |
| -4.45 | 0.000254 | 0.000202 |
| -4.20 | 0.0003 | 0.000234 |
| -3.95 | 0.00035 | 0.00027 |
| -3.70 | 0.000407 | 0.000312 |
| -3.45 | 0.000473 | 0.000362 |
| -3.20 | 0.000552 | 0.000422 |
| -2.95 | 0.000649 | 0.000499 |
| -2.70 | 0.00077 | 0.000595 |
| -2.45 | 0.00093 | 0.000721 |
| -2.20 | 0.00114 | 0.000889 |
| -1.95 | 0.00145 | 0.00112 |
| -1.70 | 0.00191 | 0.00147 |
| -1.45 | 0.00271 | 0.00206 |
| -1.20 | 0.00414 | 0.00318 |
| -0.95 | 0.0065 | 0.00548 |
| -0.70 | 0.0106 | 0.01 |
| -0.45 | 0.0189 | 0.0175 |
| -0.20 | 0.0341 | 0.0269 |
| +0.05 | 0.0514 | 0.0349 |
| +0.30 | 0.0584 | 0.0385 |
| +0.55 | 0.0506 | 0.0377 |
| +0.80 | 0.0385 | 0.0341 |
| +1.05 | 0.0316 | 0.0293 |
| +1.30 | 0.0298 | 0.0245 |
| +1.55 | 0.0293 | 0.0206 |
| +1.80 | 0.0278 | 0.0178 |
| +2.05 | 0.0255 | 0.0161 |
| +2.30 | 0.0232 | 0.0153 |
| +2.55 | 0.0213 | 0.015 |
| +2.80 | 0.0202 | 0.0149 |
| +3.05 | 0.0197 | 0.0149 |
| +3.30 | 0.0194 | 0.0156 |
| +3.55 | 0.019 | 0.017 |
| +3.80 | 0.0185 | 0.0184 |
| +4.05 | 0.018 | 0.019 |
| +4.30 | 0.0178 | 0.0192 |
| +4.55 | 0.0176 | 0.0196 |
| +4.80 | 0.0178 | 0.0206 |
| +5.05 | 0.0183 | 0.0216 |
| +5.30 | 0.0193 | 0.0222 |
| +5.55 | 0.0205 | 0.0226 |
| +5.80 | 0.0216 | 0.0237 |
| +6.05 | 0.0229 | 0.0255 |
| +6.30 | 0.0242 | 0.0275 |
| +6.55 | 0.0253 | 0.0296 |
| +6.80 | 0.0261 | 0.031 |
| +7.05 | 0.0263 | 0.0315 |
| +7.30 | 0.0267 | 0.0317 |
| +7.55 | 0.0277 | 0.0322 |
| +7.80 | 0.0293 | 0.0323 |
| +8.05 | 0.0313 | 0.0313 |
| +8.30 | 0.0334 | 0.0299 |
| +8.55 | 0.0353 | 0.0294 |
| +8.80 | 0.0368 | 0.0306 |
| +9.05 | 0.0381 | 0.0335 |
| +9.30 | 0.0394 | 0.0368 |
| +9.55 | 0.0406 | 0.0393 |
| +9.80 | 0.0418 | 0.0403 |
| +10.05 | 0.0429 | 0.0401 |
| +10.30 | 0.0438 | 0.0405 |
| +10.55 | 0.0448 | 0.0434 |
| +10.80 | 0.0459 | 0.049 |
| +11.05 | 0.0469 | 0.0554 |
| +11.30 | 0.0473 | 0.0599 |
| +11.55 | 0.0478 | 0.0623 |
| +11.80 | 0.049 | 0.0628 |
| +12.05 | 0.0504 | 0.0612 |
| +12.30 | 0.0507 | 0.0572 |
| +12.55 | 0.0498 | 0.0529 |
| +12.80 | 0.0491 | 0.0509 |
| +13.05 | 0.0498 | 0.0513 |
| +13.30 | 0.0511 | 0.0533 |
| +13.55 | 0.0518 | 0.0566 |
| +13.80 | 0.0513 | 0.0603 |
| +14.05 | 0.0499 | 0.0632 |
| +14.30 | 0.0479 | 0.0643 |
| +14.55 | 0.0456 | 0.0625 |
| +14.80 | 0.0429 | 0.058 |
| +15.05 | 0.0402 | 0.0535 |
| +15.30 | 0.0378 | 0.0511 |
| +15.55 | 0.0359 | 0.0496 |
| +15.80 | 0.0348 | 0.0464 |
| +16.05 | 0.0347 | 0.0415 |
| +16.30 | 0.0353 | 0.0365 |
| +16.55 | 0.0359 | 0.0333 |
| +16.80 | 0.0362 | 0.0325 |
| +17.05 | 0.0362 | 0.0334 |
| +17.30 | 0.0359 | 0.0352 |
| +17.55 | 0.0355 |  |
| +17.80 | 0.0351 |  |

#### Rb

The curves' zero, the half height of RbBO2's, lies at 276.30 eV on the scale with the file's constant. The cross-sections are in Mb per atom.

| Energy (eV) | RbCu2BO3 (S3) | RbBO2 |
| --- | --- | --- |
| -6.45 | 0.0000985 | 0 |
| -6.20 | 0.000117 | 0 |
| -5.95 | 0.000138 | 0.0000263 |
| -5.70 | 0.000163 | 0.0000348 |
| -5.45 | 0.000194 | 0.0000499 |
| -5.20 | 0.000234 | 0.0000652 |
| -4.95 | 0.000286 | 0.0000862 |
| -4.70 | 0.00036 | 0.000111 |
| -4.45 | 0.000473 | 0.000135 |
| -4.20 | 0.000666 | 0.000162 |
| -3.95 | 0.00103 | 0.000192 |
| -3.70 | 0.00172 | 0.00023 |
| -3.45 | 0.00291 | 0.000274 |
| -3.20 | 0.00503 | 0.00033 |
| -2.95 | 0.00837 | 0.000403 |
| -2.70 | 0.0118 | 0.000509 |
| -2.45 | 0.0131 | 0.00068 |
| -2.20 | 0.012 | 0.000979 |
| -1.95 | 0.01 | 0.0015 |
| -1.70 | 0.00844 | 0.00237 |
| -1.45 | 0.00751 | 0.00369 |
| -1.20 | 0.00711 | 0.00538 |
| -0.95 | 0.00706 | 0.00695 |
| -0.70 | 0.00731 | 0.00801 |
| -0.45 | 0.00772 | 0.00914 |
| -0.20 | 0.00787 | 0.0111 |
| +0.05 | 0.0076 | 0.0141 |
| +0.30 | 0.00706 | 0.0174 |
| +0.55 | 0.00653 | 0.0204 |
| +0.80 | 0.00626 | 0.0224 |
| +1.05 | 0.00631 | 0.0231 |
| +1.30 | 0.00653 | 0.0222 |
| +1.55 | 0.00678 | 0.0205 |
| +1.80 | 0.00704 | 0.0191 |
| +2.05 | 0.00732 | 0.0182 |
| +2.30 | 0.00766 | 0.0175 |
| +2.55 | 0.00809 | 0.0167 |
| +2.80 | 0.00865 | 0.0159 |
| +3.05 | 0.00955 | 0.0151 |
| +3.30 | 0.0111 | 0.0143 |
| +3.55 | 0.0134 | 0.0133 |
| +3.80 | 0.0161 | 0.0124 |
| +4.05 | 0.0186 | 0.0117 |
| +4.30 | 0.0207 | 0.0115 |
| +4.55 | 0.0224 | 0.0117 |
| +4.80 | 0.0236 | 0.0122 |
| +5.05 | 0.0241 | 0.0128 |
| +5.30 | 0.0238 | 0.0135 |
| +5.55 | 0.023 | 0.0145 |
| +5.80 | 0.0222 | 0.0156 |
| +6.05 | 0.0216 | 0.0166 |
| +6.30 | 0.0212 | 0.0174 |
| +6.55 | 0.0212 | 0.0183 |
| +6.80 | 0.0213 | 0.0193 |
| +7.05 | 0.0212 | 0.0201 |
| +7.30 | 0.0208 | 0.0204 |
| +7.55 | 0.0202 | 0.0204 |
| +7.80 | 0.0194 | 0.0204 |
| +8.05 | 0.0185 | 0.0205 |
| +8.30 | 0.0179 | 0.0213 |
| +8.55 | 0.018 | 0.0225 |
| +8.80 | 0.0186 | 0.0238 |
| +9.05 | 0.019 | 0.0247 |
| +9.30 | 0.0189 | 0.0253 |
| +9.55 | 0.0184 | 0.0256 |
| +9.80 | 0.0179 | 0.0256 |
| +10.05 | 0.0177 | 0.0251 |
| +10.30 | 0.0177 | 0.0238 |
| +10.55 | 0.0177 | 0.0221 |
| +10.80 | 0.0176 | 0.0204 |
| +11.05 | 0.0176 | 0.0191 |
| +11.30 | 0.0175 | 0.0182 |
| +11.55 | 0.0169 | 0.0175 |
| +11.80 | 0.0162 | 0.0166 |
| +12.05 | 0.0155 | 0.016 |
| +12.30 | 0.0152 | 0.0157 |
| +12.55 | 0.0153 | 0.0153 |
| +12.80 | 0.0157 | 0.0146 |
| +13.05 | 0.0162 | 0.0139 |
| +13.30 | 0.0165 | 0.0133 |
| +13.55 | 0.0165 | 0.0126 |
| +13.80 | 0.016 | 0.0119 |
| +14.05 | 0.015 | 0.0113 |
| +14.30 | 0.014 | 0.0108 |
| +14.55 | 0.0135 | 0.0104 |
| +14.80 | 0.0134 | 0.00992 |
| +15.05 | 0.0135 | 0.00947 |
| +15.30 | 0.0135 | 0.00901 |
| +15.55 |  | 0.00852 |
| +15.80 |  | 0.00812 |
| +16.05 |  | 0.00795 |
| +16.30 |  | 0.00794 |
| +16.55 |  | 0.00794 |

| Element | Phase | Reference | Up to five most prominent maxima, in eV (height in Mb) | Misfit to the reference (%) | Shift that aligns them (eV) |
| --- | --- | --- | --- | --- | --- |
| B | RbCu2BO3 (S3) | RbBO2 | +0.7 (7.98), +10.7 (7.87) | 46.9 | shapes differ |
| B | RbBO2 | RbBO2 | +0.4 (9.81), +7.9 (7.45), +11.1 (4.47) | the reference |  |
| O | RbCu2BO3 (S3) | RbBO2 | +1.3 (0.809), +11.3 (0.94) | 29.6 | shapes differ |
| O | RbBO2 | RbBO2 | +0.1 (0.641), +2.5 (0.945), +8.1 (1.15), +11.4 (0.943) | the reference |  |
| O | Cu2O | RbBO2 | +0.4 (1.46), +3.4 (0.454), +6.5 (0.55), +11.1 (1.09) | 54.7 | shapes differ |
| Cu | RbCu2BO3 (S3) | Cu2O | +0.3 (0.0584), +13.5 (0.0518) | 18.7 | shapes differ |
| Cu | Cu2O | Cu2O | +0.4 (0.0387), +7.7 (0.0324), +11.7 (0.0628), +14.3 (0.0643) | the reference |  |
| Rb | RbCu2BO3 (S3) | RbBO2 | -2.4 (0.0131), -0.2 (0.00788), +5.1 (0.0241), +9.1 (0.019), +13.4 (0.0165) | 34.4 | shapes differ |
| Rb | RbBO2 | RbBO2 | +1.1 (0.0231), +9.7 (0.0257) | the reference |  |

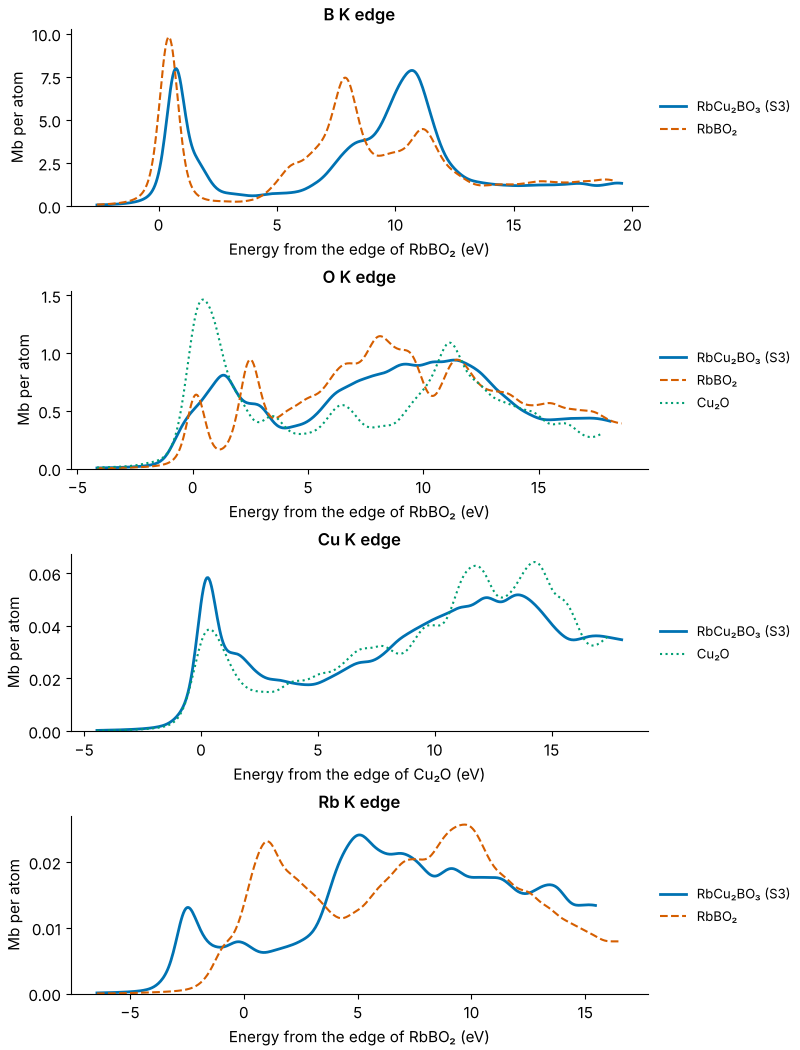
The K edges of a powder of RbCu2BO3 (S3) and of its competing phases, with a whole core hole, in r²SCAN. Lines are broadened by a Gaussian of 0.7 eV and a Lorentzian of 0.4 eV. The hole's lifetime isn't included, and would blur a heavy element's edge much more.

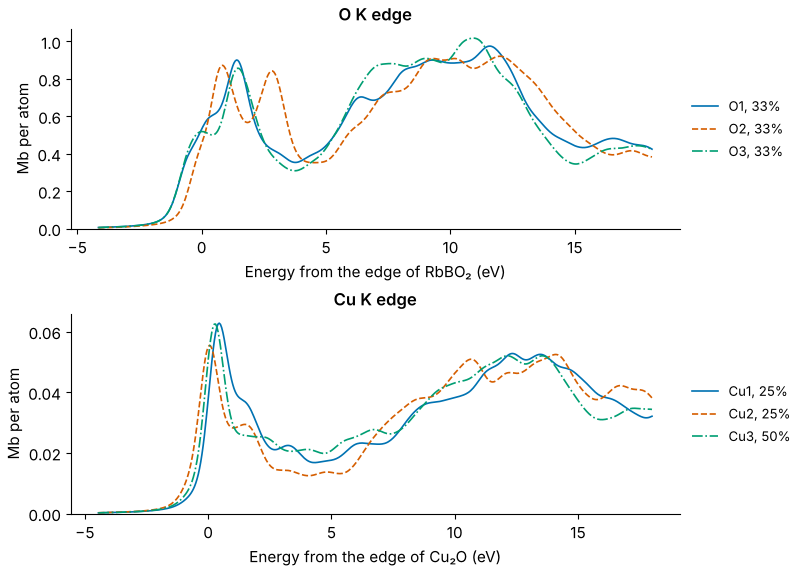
The K edges of single sites of RbCu2BO3 (S3), each with the share of the element's atoms that it stands for.


Each is the whole time from the start to the converged result. Like runs can differ several times over from one machine to another.

```
```

## Surface energies, cleavage and equilibrium shape of RbCu₂BO₃, polymorph S3

### Set-up

The slabs are cut from polymorph S3, as DFT relaxed it. Miller indices refer to the conventional C222_1 cell with a = 7.971, b = 11.324 and c = 9.943 Å, α = 90.0°, β = 90.0° and γ = 90.0°.

A face's energy γ is what it costs to make a unit of its area, found from a slab with two faces: γ = (E_slab − N e_crystal)/2A, where the slab has N atoms and A is the area of one side. It sets which faces a crystal shows, where it cleaves, and how much small particles or thin films pay for their surface.

The many faces and cuts are ranked first in PET-MAD, an open machine-learned potential trained on r²SCAN, with the D3 dispersion correction added. The faces tried are the lattice's densest planes and those whose planes of atoms lie furthest apart. Each is cut between every two planes of atoms, through a plane whose atoms can be shared between the two sides, and along the path that breaks the weakest bonds, which needn't be flat. Every slab has the crystal's own composition. The lowest cuts are relaxed with their middle held, first in their own symmetry and then after a random shake of 0.1 Å.

### The ranking in PET-MAD

| Face | Spacing of lattice planes (Å) | Widest empty space between planes of atoms (Å) | Faces of its kind, with their opposites |
| --- | --- | --- | --- |
| (001) | 9.94 | 1.05 | 2 |
| (110) | 6.52 | 0.93 | 4 |
| (010) | 5.66 | 1.08 | 2 |
| (111) | 5.45 | 0.62 | 8 |
| (021) | 4.92 | 0.59 | 4 |
| (100) | 3.98 | 1.31 | 2 |
| (112) | 3.95 | 0.82 | 8 |
| (011) | 3.74 | 0.30 | 4 |
| (201) | 3.70 | 0.56 | 4 |
| (130) | 3.41 | 0.42 | 4 |

For the cuts that were relaxed the program returned the following, with energies in J/m². Each relaxation has at most 90 steps, and a shake is kept only if it gains over 0.02 J/m² and 4%. A result is rejected if an atom moves over 3 Å, atoms come too close, the slab swells by 2.4 Å or its surface energy falls below −0.03 J/m², which may also drop a real reconstruction. Broken bonds are counted for one surface cell, whose area is given. A bond's cutoff is put in the widest gap among that pair's distances in the crystal, between 1.15 and 1.4 times the shortest, which gives 1.73 Å for B–O, 2.30 Å for Cu–O and 3.37 Å for Rb–O.

| Face | Atoms | Area (Å²) | Like sides | Broken bonds | Largest move (Å) | As cut | Relaxed | Shaken |
| --- | --- | --- | --- | --- | --- | --- | --- | --- |
| (100) | 84 | 112.6 | yes | 8 Rb–O | 0.40 | 0.455 | 0.420 | 0.420 |
| (100) | 84 | 112.6 | yes | 8 Rb–O | 0.18 | 0.494 | 0.457 | 0.457 |
| (100) | 84 | 112.6 | yes | 8 Rb–O | 0.55 | 0.551 | 0.470 | 0.470 |
| (100) | 84 | 112.6 | yes | 8 Rb–O | 0.42 | 0.564 | 0.503 | 0.503 |
| (001) | 56 | 45.1 | no | 4 Rb–O, 2 Cu–O | 2.00 | 1.515 | 0.583 | 0.583 |
| (201) | 84 | 121.3 | no | 8 Rb–O, 2 Cu–O | 1.88 | 0.792 | 0.591 | 0.590 |
| (201) | 84 | 121.3 | no | 2 Cu–O, 8 Rb–O | 1.93 | 0.819 | 0.613 | 0.613 |
| (201) | 84 | 121.3 | yes | 8 Rb–O, 2 B–O | 1.05 | 0.963 | 0.625 | 0.625 |
| (110) | 56 | 68.8 | yes | 4 Rb–O, 2 Cu–O | 1.77 | 1.032 | 0.626 | 0.626 |
| (001) | 56 | 45.1 | no | 2 Cu–O, 4 Rb–O | 1.98 | 1.490 | 0.642 | 0.642 |
| (201) | 168 | 242.6 | no | 16 Rb–O, 1 B–O, 3 Cu–O | 1.94 | 0.870 | 0.646 | 0.646 |
| (201) | 168 | 242.6 | no | 16 Rb–O, 1 B–O, 3 Cu–O | 1.99 | 0.878 | 0.653 | 0.653 |
| (130) | 84 | 131.5 | yes | 4 Rb–O, 4 B–O, 4 Cu–O | 2.90 | 2.172 | 0.656 | 0.654 |
| (201) | 168 | 242.6 | no | 16 Rb–O, 1 B–O, 3 Cu–O | 1.92 | 0.882 | 0.663 | 0.663 |
| (021) | 56 | 91.2 | no | 6 Cu–O, 4 Rb–O | 2.38 | 1.666 | 0.717 | 0.716 |
| (021) | 56 | 91.2 | no | 6 Cu–O, 4 Rb–O | 2.66 | 1.729 | 0.727 | 0.716 |
| (110) | 56 | 68.8 | no | 2 Cu–O, 1 B–O, 4 Rb–O | 2.52 | 1.375 | 0.786 | 0.782 |
| (100) | 84 | 112.6 | yes | 8 Rb–O, 4 Cu–O | 1.77 | 1.242 | 0.822 | 0.822 |
| (112) | 84 | 113.5 | no | 2 Cu–O, 2 B–O, 8 Rb–O | 2.91 | 1.345 | 0.847 | 0.847 |
| (112) | 168 | 227.0 | no | 16 Rb–O, 4 Cu–O, 4 B–O | 2.80 | 1.392 | 0.926 | 0.877 |
| (111) | 56 | 82.3 | no | 2 Cu–O, 1 B–O, 4 Rb–O | 1.83 | 1.368 | 0.882 | 0.882 |
| (111) | 112 | 164.6 | no | 4 Cu–O, 2 B–O, 8 Rb–O | 2.61 | 1.367 | 0.893 | 0.892 |
| (110) | 56 | 68.8 | yes | 2 Cu–O, 4 Rb–O | 0.73 | 1.167 | 0.914 | 0.914 |
| (111) | 56 | 82.3 | no | 2 Cu–O, 1 B–O, 4 Rb–O | 2.62 | 1.369 | 0.916 | 0.916 |
| (110) | 56 | 68.8 | yes | 2 Cu–O, 4 Rb–O | 0.69 | 0.988 | 0.927 | 0.927 |
| (110) | 56 | 68.8 | no | 4 Rb–O, 1 B–O, 1 Cu–O | 2.12 | 1.476 | 0.930 | 0.930 |
| (111) | 56 | 82.3 | no | 1 B–O, 2 Cu–O, 4 Rb–O | 1.41 | 1.341 | 0.935 | 0.934 |
| (130) | 84 | 131.5 | yes | 6 Cu–O, 4 Rb–O, 2 B–O | 1.96 | 1.795 | 0.954 | 0.942 |
| (112) | 168 | 227.0 | no | 16 Rb–O, 4 Cu–O, 4 B–O | 1.69 | 1.379 | 0.962 | 0.962 |
| (112) | 84 | 113.5 | no | 8 Rb–O, 2 Cu–O, 2 B–O | 1.69 | 1.379 | 0.962 | 0.962 |
| (112) | 84 | 113.5 | no | 6 Cu–O, 8 Rb–O | 2.60 | 1.555 | 0.962 | 0.959 |
| (111) | 56 | 82.3 | no | 4 Cu–O, 4 Rb–O | 1.84 | 1.385 | 0.963 | 0.963 |
| (130) | 84 | 131.5 | yes | 4 Rb–O, 2 B–O, 6 Cu–O | 2.04 | 1.777 | 0.970 | 0.970 |
| (011) | 168 | 240.2 | no | 12 Rb–O, 5 B–O, 8 Cu–O | 1.79 | 1.714 | 1.000 | 1.000 |
| (111) | 56 | 82.3 | no | 4 Cu–O, 6 Rb–O | 2.02 | 1.403 | 1.044 | 1.044 |
| (010) | 56 | 79.3 | no | 3 Cu–O, 2 Rb–O, 2 B–O | 1.88 | 2.008 | 1.046 | 1.046 |
| (001) | 56 | 45.1 | no | 1 B–O, 1 Cu–O, 2 Rb–O | 1.22 | 1.853 | 1.050 | 1.050 |
| (010) | 56 | 79.3 | no | 4 Cu–O, 2 B–O | 2.06 | 2.005 | 1.075 | 1.075 |
| (130) | 84 | 131.5 | no | 4 Rb–O, 3 B–O, 5 Cu–O | 1.82 | 1.874 | 1.093 | 1.093 |
| (011) | 84 | 120.1 | yes | 8 Rb–O, 4 B–O, 2 Cu–O | 2.45 | 1.961 | 1.101 | 1.100 |
| (011) | 84 | 120.1 | no | 6 Rb–O, 2 B–O, 5 Cu–O | 1.50 | 1.775 | 1.118 (cut to 40 steps, as more were rejected) | rejected |
| (130) | 84 | 131.5 | no | 6 Rb–O, 3 B–O, 5 Cu–O | 1.72 | 1.872 | 1.136 | 1.136 |
| (001) | 112 | 90.3 | no | 3 Cu–O, 6 Rb–O, 1 B–O | 1.23 | 1.861 | 1.175 | 1.175 |
| (021) | 56 | 91.2 | no | 6 Cu–O, 4 Rb–O | 2.49 | 1.676 | 1.184 (cut to 40 steps, as more were rejected) | rejected |
| (001) | 56 | 45.1 | yes | 2 B–O, 2 Cu–O | 1.29 | 2.813 | 1.202 | 1.202 |
| (021) | 56 | 91.2 | no | 6 Cu–O, 4 Rb–O | 1.98 | 1.768 | 1.238 | 1.236 |
| (011) | 84 | 120.1 | yes | 8 Cu–O, 8 Rb–O | 2.69 | 1.774 | 1.247 | rejected |
| (010) | 56 | 79.3 | yes | 8 Rb–O, 4 Cu–O | 1.21 | 1.777 | 1.257 | 1.233 |
| (110) | 56 | 68.8 | yes | 4 Rb–O, 2 B–O | 2.85 | 1.901 | 1.276 | 1.276 |
| (010) | 56 | 79.3 | yes | 8 Cu–O | 1.32 | 2.279 | 1.350 | 1.350 |
| (130) | 84 | 131.5 | yes | 12 Rb–O, 6 Cu–O | 1.89 | 1.678 | 1.353 | 1.353 |
| (001) | 56 | 45.1 | no | 2 Cu–O, 4 Rb–O | 1.13 | 1.879 | 1.372 | 1.372 |
| (010) | 56 | 79.3 | yes | 4 Cu–O, 8 Rb–O | 0.53 | 1.554 | 1.388 | 1.387 |
| (010) | 56 | 79.3 | no | 4 Rb–O, 2 B–O, 2 Cu–O | 0.83 | 1.952 | 1.408 | 1.408 |
| (021) | 56 | 91.2 | no | 6 Cu–O, 8 Rb–O | 2.09 | 1.876 | 1.429 (cut to 40 steps, as more were rejected) | rejected |
| (021) | 56 | 91.2 | no | 4 Rb–O, 6 Cu–O | 1.67 | 1.990 | 1.502 | 1.502 |

A face's best cut is its lowest, though a tie within 5% goes to one with like sides, and then to the one with fewest atoms.

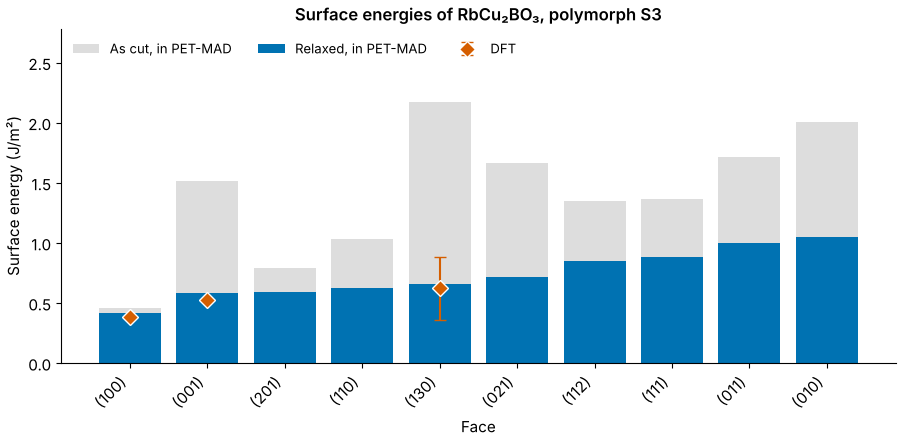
The energy of each face's best cut, before and after relaxing in PET-MAD, and in DFT for the faces that were run there, with their numerical errors where those are larger than the markers.

### The equilibrium shape

By Wulff's construction, the shape of least surface energy for its volume has each face at a distance from the centre in proportion to its γ. A face whose plane lies outside the others' doesn't appear. Where a slab's sides differ, both get their mean energy.

| Face | γ (J/m²) | Share of the area |
| --- | --- | --- |
| (100) | 0.420 | 34% |
| (001) | 0.583 | 26% |
| (201) | 0.591 | 3% |
| (110) | 0.626 | 5% |
| (130) | 0.656 | 18% |
| (021) | 0.717 | 14% |
| (112) | 0.847 | none |
| (111) | 0.882 | none |
| (011) | 1.000 | none |
| (010) | 1.046 | none |

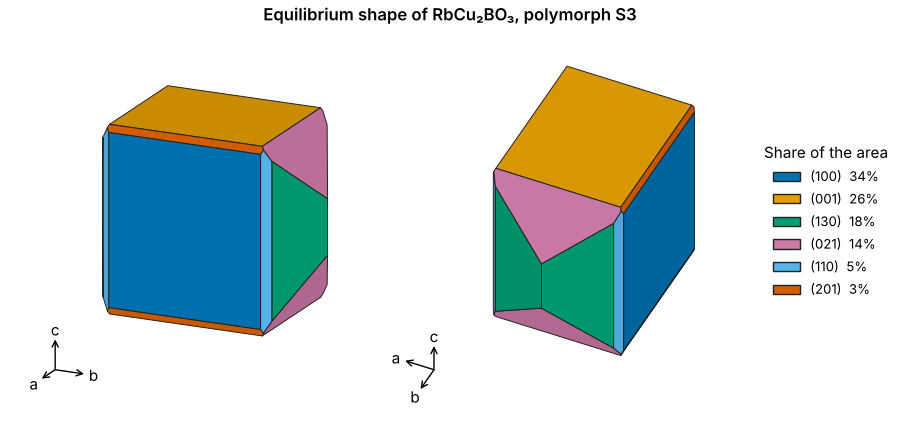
The equilibrium shape by Wulff's construction from PET-MAD's surface energies, seen from two directions. Faces that symmetry makes equal share a colour with their opposites, and the arrows are the cell's edges.

The mean over the area is Σ share × γ = 0.562 J/m², and the faces' spread about it is 20% of that. With the distances in units of γ, the shape has an area of 6.195 and a volume of 1.161, so its shape factor A/V^(2/3) is 5.61, against (36π)^(1/3) = 4.84 for a sphere. The crystal has 16.03 Å³ an atom, so a particle whose volume is that of a cube of side L has a surface energy per atom of 35.10 meV/Å² × 5.61 × 16.03 Å³/L, which is 63 meV for 5 nm, 16 meV for 20 nm and 3 meV for 100 nm.

### Slabs in DFT

The faces (100), (001) and (130) are calculated in r²SCAN+rVV10, in VASP with a 600 eV cutoff. Each run starts from PET-MAD's slab. After each DFT point, the next geometry is the least of PET-MAD's energy with its slope corrected to DFT's forces, within 0.2 Å.

#### The (100) face

The slab has 84 atoms in 3 repeats of the crystal, and as cut is 12.0 Å thick between its outermost atoms, with 15.9 Å of vacuum. Its surface cell is 9.943 by 11.324 Å at 90.0°, with an area of 112.60 Å², and its k-mesh is 2×2×1. The cut breaks 8 Rb–O bonds in each surface cell. For speed the projectors are applied in real space, here and in the crystal's run. A symmetry turns one side into the other, so the slab has no dipole. The 32 atoms nearest the middle are held.

The crystal itself is calculated first, in a cell with the same surface vectors and a 2×2×5 mesh, so that errors of the mesh cancel. VASP printed:

```
  FREE ENERGIE OF THE ION-ELECTRON SYSTEM (eV)
  ---------------------------------------------------
  free  energy   TOTEN  =      -288.92289893 eV

  energy  without entropy=     -288.92289893  energy(sigma->0) =     -288.92289893

 POSITION                                       TOTAL-FORCE (eV/Angst)
 -----------------------------------------------------------------------------------
      2.54679     12.80233      2.35647         0.000432      0.012476      0.006842
      7.39633      9.84667      2.35647        -0.000432     -0.012476      0.006842
      7.51835     15.50892      2.97512         0.000432     -0.012476     -0.006842
      2.42477      7.14008      2.97512        -0.000432      0.012476     -0.006842
      6.84562     14.37124      2.63779        -0.000144      0.000927      0.000688
      3.09750      8.27776      2.63779         0.000144     -0.000927      0.000688
      3.18626      5.96780      3.11359        -0.001990     -0.000314      0.001281
      8.86311     15.54441      3.13953        -0.004378     -0.000389     -0.000567
      1.08001      7.10459      3.13953         0.004378      0.000389     -0.000567
      6.75686      5.35670      3.11359         0.001990      0.000314      0.001281
      8.15783     11.01895      2.21800        -0.001990      0.000314     -0.001281
      3.89155     12.76684      2.19206        -0.004378      0.000389      0.000567
      1.78530     11.63005      2.21800         0.001990     -0.000314     -0.001281
      6.05157      9.88216      2.19206         0.004378     -0.000389      0.000567
      1.87406     13.94000      2.69379        -0.000144     -0.000927     -0.000688
      8.06906      8.70899      2.69379         0.000144      0.000927     -0.000688
      4.97156      5.66225      3.29769         0.000000     -0.000000     -0.003816
      0.00000      5.66225      3.32827         0.000000     -0.000000     -0.006120
      0.00000     11.32450      2.03390         0.000000      0.000000      0.003816
      4.97156     11.32450      2.00331         0.000000      0.000000      0.006120
      2.48054      9.94063      2.29359        -0.002145     -0.001844      0.000617
      7.46258     12.70837      2.29359         0.002145      0.001844      0.000617
      7.45210      7.04612      3.03800        -0.002145      0.001844     -0.000617
      2.49102     15.60288      3.03800         0.002145     -0.001844     -0.000617
      5.00141      7.87803      0.65710        -0.000463     -0.000511     -0.000764
      0.02985      3.44647      0.68912        -0.000463      0.000511      0.000764
      9.91327      7.87803      0.68912         0.000463     -0.000511      0.000764
      4.94171      3.44647      0.65710         0.000463      0.000511     -0.000764
 -----------------------------------------------------------------------------------
    total drift:                               -0.000060      0.000409      0.000743
```

Its 28 atoms have −288.9229 eV, or −10.31867 eV each, and its largest force is 0.014 eV/Å. Those leftover forces are taken off the slab's, and the work that they do is added back to its energy, so that only the face moves the atoms.

The slab's point 1:

```
       N       E                     dE             d eps       ncg     rms          rms(c)
DAV:   1    -0.861305094748E+03   -0.86131E+03   -0.10931E-03  4896   0.222E-01    0.916E-01
DAV:   2    -0.861305071006E+03    0.23742E-04   -0.26428E-04  4216   0.705E-02    0.690E-01
DAV:   3    -0.861304981892E+03    0.89114E-04   -0.29904E-04  3728   0.863E-02    0.364E-01
DAV:   4    -0.861305002344E+03   -0.20452E-04   -0.10083E-04  3040   0.580E-02    0.111E-01
DAV:   5    -0.861305001516E+03    0.82771E-06   -0.14550E-05  2464   0.175E-02    0.836E-02
DAV:   6    -0.861304991400E+03    0.10117E-04   -0.73607E-06  2240   0.135E-02    0.102E-02
DAV:   7    -0.861304984010E+03    0.73893E-05   -0.75913E-06  2160   0.153E-02    0.575E-02
DAV:   8    -0.861304989200E+03   -0.51892E-05   -0.97187E-06  2216   0.147E-02
   1 F= -.86130499E+03 E0= -.86130499E+03  d E =-.402388E-21

  FREE ENERGIE OF THE ION-ELECTRON SYSTEM (eV)
  ---------------------------------------------------
  free  energy   TOTEN  =      -861.30498920 eV

  energy  without entropy=     -861.30498920  energy(sigma->0) =     -861.30498920

 POSITION                                       TOTAL-FORCE (eV/Angst)
 -----------------------------------------------------------------------------------
      2.49936      1.45161      9.57557        -0.051178      0.069290      0.116727
      7.34510      9.78896      9.63361        -0.014454     -0.059595      0.138522
      7.49754      4.14131     10.26523         0.071849      0.157110      0.062659
      2.39841      7.12631     10.25133        -0.072918     -0.119920      0.028294
      2.54679      7.14008     13.63474        -0.079012      0.012638     -0.023223
      7.39633      4.18442     13.63474        -0.061817      0.003694     -0.001816
      7.51835      9.84667     14.25339         0.061817      0.003694      0.001816
      2.42477      1.47783     14.25339         0.079012      0.012638      0.023223
      2.57315      1.46407     17.63680         0.072918     -0.119920     -0.028294
      7.41715      9.80356     17.62290        -0.071849      0.157110     -0.062659
      7.56959      4.12672     18.25452         0.014454     -0.059595     -0.138522
      2.47220      7.11386     18.31257         0.051178      0.069290     -0.116727
      3.83890      1.38897      9.53744         0.066121     -0.018059     -0.062259
      6.01420      9.84070      9.33705        -0.049882      0.030135     -0.066990
      8.11478     10.96615      9.48677        -0.013271      0.046972     -0.041928
      1.72214      0.28157      9.35064         0.015954     -0.030321     -0.083666
      6.83770      2.99402      9.97064        -0.007521     -0.128462     -0.054465
      3.08496      8.29092     10.01034         0.042595      0.101706     -0.099675
      1.79315      2.59337      9.84147        -0.023543     -0.086626     -0.099873
      7.97127      8.68799     10.09808        -0.046150      0.077201     -0.035003
      3.17540      5.94377     10.21716        -0.002671      0.048608     -0.027177
      6.74073      5.30102     10.47509         0.039573     -0.035704      0.016346
      8.86083      4.20487     10.32863        -0.052070     -0.062531     -0.065244
      1.07305      7.08971     10.46581         0.054872      0.051219      0.000906
      3.89155      7.10459     13.47033         0.033339      0.008864     -0.017459
      6.05157      4.21991     13.47033         0.023669      0.005357      0.043066
      8.15783      5.35670     13.49627         0.027672     -0.016412     -0.014776
      1.78530      5.96780     13.49627         0.050331     -0.007300     -0.009167
      6.84562      8.70899     13.91606        -0.043416     -0.007464      0.038355
      3.09750      2.61551     13.91606        -0.036912      0.008777     -0.033698
      1.87406      8.27776     13.97207         0.036912      0.008777      0.033698
      8.06906      3.04674     13.97207         0.043416     -0.007464     -0.038355
      3.18626      0.30555     14.39186        -0.050331     -0.007300      0.009167
      6.75686     11.01895     14.39186        -0.027672     -0.016412      0.014776
      8.86311      9.88216     14.41780        -0.023669      0.005357     -0.043066
      1.08001      1.44234     14.41780        -0.033339      0.008864      0.017459
      3.89851      1.42746     17.42232        -0.054872      0.051219     -0.000906
      6.05386      9.86712     17.55950         0.052070     -0.062531      0.065244
      8.17396     10.96327     17.41304        -0.039573     -0.035704     -0.016346
      1.79616      0.28152     17.67097         0.002671      0.048608      0.027177
      6.94341      3.02574     17.79006         0.046150      0.077201      0.035003
      3.17841      8.25562     18.04666         0.023543     -0.086626      0.099873
      1.88660      2.62867     17.87779        -0.042595      0.101706      0.099675
      8.07699      8.65627     17.91749         0.007521     -0.128462      0.054465
      3.24942      5.94382     18.53750        -0.015954     -0.030321      0.083666
      6.79990      5.30390     18.40136         0.013271      0.046972      0.041928
      8.90048      4.17845     18.55108         0.049882      0.030135      0.066990
      1.13266      7.05122     18.35069        -0.066121     -0.018059      0.062259
      4.92651     11.29423      9.35257         0.008462     -0.025310      0.013928
      9.89457     11.25961      9.41468        -0.016397      0.019816      0.022390
      2.43139      9.93804      9.64376         0.010655     -0.083996      0.079752
      7.41612      1.32092      9.68584         0.009972      0.032042      0.027225
      7.41534      7.00137     10.39316        -0.015469     -0.020341     -0.006050
      2.45993      4.25659     10.14070         0.006278      0.026281      0.024748
      4.94132      5.58749     10.53608        -0.020577      0.020804     -0.013069
      9.93201      5.65504     10.53813        -0.003132     -0.008569     -0.011499
      4.97156      5.66225     13.28159         0.005564     -0.014885     -0.026830
      0.00000      5.66225     13.31217        -0.006896      0.000948     -0.038130
      2.48054      4.27838     13.57186        -0.004766      0.000992      0.048018
      7.46258      7.04612     13.57186         0.002255      0.008186     -0.007746
      7.45210      1.38387     14.31627        -0.002255      0.008186      0.007746
      2.49102      9.94063     14.31627         0.004766      0.000992     -0.048018
      4.97156      0.00000     14.57596         0.006896      0.000948      0.038130
      0.00000      0.00000     14.60655        -0.005564     -0.014885      0.026830
      4.98268     11.31729     17.35000         0.003132     -0.008569      0.011499
      0.03024     11.24974     17.35206         0.020577      0.020804      0.013069
      2.51163      9.91884     17.74743        -0.006278      0.026281     -0.024748
      7.49935      1.33912     17.49497         0.015469     -0.020341      0.006050
      7.49856      6.98317     18.20229        -0.009972      0.032042     -0.027225
      2.54017      4.27579     18.24438        -0.010655     -0.083996     -0.079752
      5.02012      5.59736     18.47345         0.016397      0.019816     -0.022390
      0.04505      5.63198     18.53556        -0.008462     -0.025310     -0.013928
      4.86195      7.82661      8.05356         0.019276     -0.071734      0.120129
      9.75229      3.12221      8.05446         0.046013      0.015824      0.130727
      4.94171      9.10872     11.93537         0.090867     -0.003030      0.056195
      5.00141      2.21578     11.93537        -0.071909      0.056057     -0.042681
      9.91327      2.21578     11.96739         0.024478      0.134556      0.066185
      0.02985      9.10872     11.96739        -0.030480     -0.136817     -0.032359
      4.94171      3.44647     15.92074         0.030480     -0.136817      0.032359
      5.00141      7.87803     15.92074        -0.024478      0.134556     -0.066185
      9.91327      7.87803     15.95276         0.071909      0.056057      0.042681
      0.02985      3.44647     15.95276        -0.090867     -0.003030     -0.056195
      5.16239      8.78446     19.83367        -0.046013      0.015824     -0.130727
      0.10961      2.16436     19.83457        -0.019276     -0.071734     -0.120129
 -----------------------------------------------------------------------------------
    total drift:                                0.000011     -0.106488      0.001100
```

The slab's point 2, which is its lowest:

```
       N       E                     dE             d eps       ncg     rms          rms(c)
DAV:   1    -0.861346630013E+03   -0.86135E+03   -0.18373E-05  2152   0.168E-02    0.175E+00
DAV:   2    -0.861346566837E+03    0.63176E-04   -0.10667E-04  2600   0.107E-01    0.128E+00
DAV:   3    -0.861346708310E+03   -0.14147E-03   -0.77013E-04  4640   0.101E-01    0.351E-01
DAV:   4    -0.861346717378E+03   -0.90677E-05   -0.29919E-04  3352   0.785E-02    0.374E-01
DAV:   5    -0.861346712878E+03    0.45000E-05   -0.87122E-05  2712   0.286E-02    0.130E-01
DAV:   6    -0.861346773702E+03   -0.60825E-04   -0.10524E-04  2576   0.483E-02    0.668E-01
DAV:   7    -0.861346806263E+03   -0.32560E-04   -0.69915E-05  2456   0.475E-02    0.221E-01
DAV:   8    -0.861346840328E+03   -0.34065E-04   -0.46082E-05  2408   0.209E-02    0.427E-02
DAV:   9    -0.861346860911E+03   -0.20583E-04   -0.10532E-05  2288   0.158E-02
   1 F= -.86134686E+03 E0= -.86134686E+03  d E =-.898416E-27

  FREE ENERGIE OF THE ION-ELECTRON SYSTEM (eV)
  ---------------------------------------------------
  free  energy   TOTEN  =      -861.34686091 eV

  energy  without entropy=     -861.34686091  energy(sigma->0) =     -861.34686091

 POSITION                                       TOTAL-FORCE (eV/Angst)
 -----------------------------------------------------------------------------------
      2.49808      1.43158      9.58113         0.014179      0.012862      0.004519
      7.32552      9.79647      9.65601         0.008206     -0.023022      0.001202
      7.50274      4.14904     10.28514         0.000187     -0.007622     -0.027241
      2.40573      7.11027     10.24841         0.015296      0.033462      0.002051
      2.54679      7.14008     13.63474        -0.096164      0.013763     -0.021141
      7.39633      4.18442     13.63474        -0.060714     -0.000352      0.009452
      7.51835      9.84667     14.25339         0.060714     -0.000352     -0.009452
      2.42477      1.47783     14.25339         0.096164      0.013763      0.021141
      2.56583      1.44802     17.63972        -0.015296      0.033462     -0.002051
      7.41194      9.81129     17.60299        -0.000187     -0.007622      0.027241
      7.58917      4.13422     18.23213        -0.008206     -0.023022     -0.001202
      2.47348      7.09383     18.30700        -0.014179      0.012862     -0.004519
      3.83873      1.38126      9.52693        -0.024953     -0.000788     -0.004325
      6.00650      9.83826      9.31037         0.015883      0.000816      0.012181
      8.10515     10.96904      9.50142         0.005627     -0.004086     -0.001479
      1.72408      0.25946      9.34518         0.001937     -0.005913     -0.001438
      6.84519      3.00104      9.97457        -0.000477      0.006893      0.000839
      3.10020      8.26798      9.98356        -0.001137     -0.009697      0.008258
      1.79074      2.57048      9.85078        -0.004291     -0.001213      0.003085
      7.93515      8.70319     10.15655        -0.006737     -0.008196      0.008445
      3.17668      5.92423     10.21823        -0.000726     -0.005704     -0.000646
      6.74348      5.29981     10.51973         0.000617      0.003282     -0.007400
      8.86490      4.21161     10.33342        -0.004777      0.000395      0.005610
      1.08363      7.09117     10.47691         0.001886     -0.000773     -0.000619
      3.89155      7.10459     13.47033         0.039862      0.009291     -0.020968
      6.05157      4.21991     13.47033         0.020522      0.000917      0.055175
      8.15783      5.35670     13.49627         0.029499     -0.020136     -0.004517
      1.78530      5.96780     13.49627         0.057530     -0.009029     -0.004257
      6.84562      8.70899     13.91606        -0.046127     -0.003974      0.049973
      3.09750      2.61551     13.91606        -0.043189      0.004864     -0.034710
      1.87406      8.27776     13.97207         0.043189      0.004864      0.034710
      8.06906      3.04674     13.97207         0.046127     -0.003974     -0.049973
      3.18626      0.30555     14.39186        -0.057530     -0.009029      0.004257
      6.75686     11.01895     14.39186        -0.029499     -0.020136      0.004517
      8.86311      9.88216     14.41780        -0.020522      0.000917     -0.055175
      1.08001      1.44234     14.41780        -0.039862      0.009291      0.020968
      3.88793      1.42892     17.41123        -0.001886     -0.000773      0.000619
      6.04979      9.87386     17.55471         0.004777      0.000395     -0.005610
      8.17120     10.96206     17.36841        -0.000617      0.003282      0.007400
      1.79488      0.26198     17.66990         0.000726     -0.005704      0.000646
      6.97954      3.04094     17.73158         0.006737     -0.008196     -0.008445
      3.18082      8.23273     18.03735         0.004291     -0.001213     -0.003085
      1.87136      2.60573     17.90457         0.001137     -0.009697     -0.008258
      8.06949      8.66329     17.91356         0.000477      0.006893     -0.000839
      3.24748      5.92171     18.54295        -0.001937     -0.005913      0.001438
      6.80954      5.30679     18.38671        -0.005627     -0.004086      0.001479
      8.90818      4.17601     18.57776        -0.015883      0.000816     -0.012181
      1.13283      7.04351     18.36120         0.024953     -0.000788      0.004325
      4.91885     11.28501      9.33881         0.004553      0.000558     -0.003077
      9.88948     11.25552      9.42682        -0.005115     -0.003446      0.010992
      2.43844      9.91478      9.64511        -0.005440      0.025289     -0.001512
      7.42137      1.32876      9.69665         0.004139     -0.015341      0.004521
      7.40916      7.00541     10.45513        -0.002867     -0.001492     -0.003535
      2.46050      4.23610     10.15713        -0.002763     -0.002761     -0.006086
      4.93667      5.56736     10.58377        -0.004085     -0.005198     -0.012703
      9.93773      5.65923     10.55099        -0.001920      0.004339     -0.011348
      4.97156      5.66225     13.28159         0.004327     -0.017363     -0.013099
      0.00000      5.66225     13.31217        -0.007350      0.001574     -0.036413
      2.48054      4.27838     13.57186        -0.004184     -0.001465      0.042079
      7.46258      7.04612     13.57186         0.002091      0.011636     -0.023288
      7.45210      1.38387     14.31627        -0.002091      0.011636      0.023288
      2.49102      9.94063     14.31627         0.004184     -0.001465     -0.042079
      4.97156      0.00000     14.57596         0.007350      0.001574      0.036413
      0.00000      0.00000     14.60655        -0.004327     -0.017363      0.013099
      4.97696     11.32148     17.33715         0.001920      0.004339      0.011348
      0.03490     11.22961     17.30436         0.004085     -0.005198      0.012703
      2.51106      9.89834     17.73100         0.002763     -0.002761      0.006086
      7.50553      1.34316     17.43300         0.002867     -0.001492      0.003535
      7.49331      6.99101     18.19148        -0.004139     -0.015341     -0.004521
      2.53312      4.25253     18.24302         0.005440      0.025289      0.001512
      5.02520      5.59327     18.46131         0.005115     -0.003446     -0.010992
      0.05271      5.62276     18.54933        -0.004553      0.000558      0.003077
      4.94985      7.70070      8.14899         0.012894     -0.024455     -0.016470
      9.78144      3.12893      8.09604        -0.003613     -0.003377     -0.013451
      4.94171      9.10872     11.93537         0.080080      0.013228      0.035840
      5.00141      2.21578     11.93537        -0.073645      0.030830     -0.071786
      9.91327      2.21578     11.96739         0.014218      0.121143      0.086219
      0.02985      9.10872     11.96739        -0.013938     -0.119741     -0.018337
      4.94171      3.44647     15.92074         0.013938     -0.119741      0.018337
      5.00141      7.87803     15.92074        -0.014218      0.121143     -0.086219
      9.91327      7.87803     15.95276         0.073645      0.030830      0.071786
      0.02985      3.44647     15.95276        -0.080080      0.013228     -0.035840
      5.13324      8.79118     19.79209         0.003613     -0.003377      0.013451
      0.02171      2.03845     19.73914        -0.012894     -0.024455      0.016470
 -----------------------------------------------------------------------------------
    total drift:                                0.000022     -0.037628      0.004876
```

For each point the relaxation's driver returned the following. Its force is the largest on a free atom, after the crystal's are taken off.

| Point | Energy (eV) | Work added back (eV) | Largest force (eV/Å) | Surface energy (J/m²) | Expected further fall (J/m²) | Electronic cycles |
| --- | --- | --- | --- | --- | --- | --- |
| 1 | −861.3050 | 0.0036 | 0.197 | 0.3890 | 0.0030 | 8 |
| 2 | −861.3469 | 0.0021 | 0.032 | 0.3859 | 0.0002 | 9 |

At the lowest point, γ = (E_slab + W − N e_crystal)/2A = (−861.3469 + (0.0021) − 84 × (−10.31867))/(2 × 112.60) = 0.02408 eV/Å², or 0.386 J/m². PET-MAD gave 0.420. The largest force on a held atom is 0.15 eV/Å. The relaxation ends here, since the forces on free atoms are under 0.04 eV/Å.

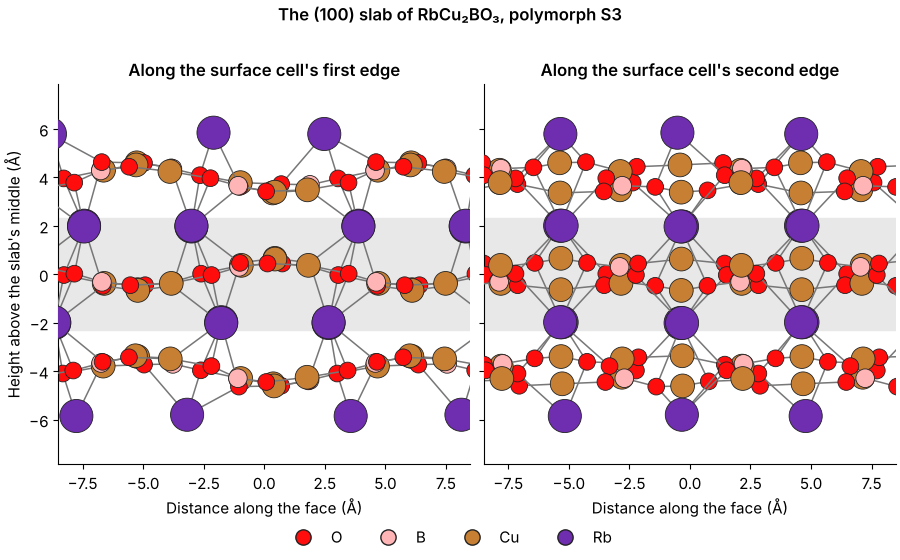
The (100) slab at its lowest point in DFT, seen edge on from two directions, with vacuum above and below. The grey band spans the atoms that were held where the crystal has them.

To test the thickness, the same cut is relaxed in PET-MAD with more repeats and a deeper skin of free atoms, in the cut's own symmetry. It returned:

| Atoms | Thickness (Å) | Energy (eV) | Crystal's energy per atom (eV) | γ (J/m²) |
| --- | --- | --- | --- | --- |
| 84 | 11.99 | −532.2816 | −6.407047 | 0.4205 |
| 112 | 15.97 | −711.7259 | −6.407047 | 0.4171 |

Once relaxed it has Rb outermost. The atom that moved most is Rb 74, by 0.39 Å. The atoms are numbered in the order of VASP's output. In the table x and y lie in the face and z is the height above the slab's middle, all in Å. The move is from the atom's place in the crystal, and a positive outward move is away from the middle. Neighbours are counted out to the bonds' cutoffs.

| Atom | x | y | z | Move | Outward | Neighbours in the crystal, as cut and relaxed |
| --- | --- | --- | --- | --- | --- | --- |
| B 1 | 2.498 | 1.432 | −4.363 | 0.096 | +0.068 | 3, 3, 3 |
| B 2 | 7.326 | 9.796 | −4.288 | 0.087 | −0.007 | 3, 3, 3 |
| B 3 | 7.503 | 4.149 | −3.659 | 0.042 | −0.017 | 3, 3, 3 |
| B 4 | 2.406 | 7.110 | −3.696 | 0.040 | +0.020 | 3, 3, 3 |
| B 5 | 2.547 | 7.140 | −0.309 | held |  | 3, 3, 3 |
| B 6 | 7.396 | 4.184 | −0.309 | held |  | 3, 3, 3 |
| B 7 | 7.518 | 9.847 | 0.309 | held |  | 3, 3, 3 |
| B 8 | 2.425 | 1.478 | 0.309 | held |  | 3, 3, 3 |
| B 9 | 2.566 | 1.448 | 3.696 | 0.040 | +0.020 | 3, 3, 3 |
| B 10 | 7.412 | 9.811 | 3.659 | 0.042 | −0.017 | 3, 3, 3 |
| B 11 | 7.589 | 4.134 | 4.288 | 0.087 | −0.007 | 3, 3, 3 |
| B 12 | 2.473 | 7.094 | 4.363 | 0.096 | +0.068 | 3, 3, 3 |
| O 13 | 3.839 | 1.381 | −4.417 | 0.091 | −0.042 | 4, 3, 3 |
| O 14 | 6.006 | 9.838 | −4.634 | 0.186 | +0.175 | 4, 4, 4 |
| O 15 | 8.105 | 10.969 | −4.443 | 0.073 | +0.009 | 3, 3, 3 |
| O 16 | 1.724 | 0.259 | −4.599 | 0.183 | +0.166 | 3, 3, 3 |
| O 17 | 6.845 | 3.001 | −3.969 | 0.063 | −0.044 | 4, 3, 3 |
| O 18 | 3.100 | 8.268 | −3.961 | 0.054 | −0.053 | 4, 4, 4 |
| O 19 | 1.791 | 2.570 | −4.093 | 0.166 | +0.136 | 4, 4, 4 |
| O 20 | 7.935 | 8.703 | −3.788 | 0.216 | −0.170 | 4, 3, 3 |
| O 21 | 3.177 | 5.924 | −3.726 | 0.193 | +0.188 | 3, 3, 4 |
| O 22 | 6.743 | 5.300 | −3.424 | 0.127 | −0.113 | 3, 3, 3 |
| O 23 | 8.865 | 4.212 | −3.611 | 0.099 | +0.099 | 4, 4, 4 |
| O 24 | 1.084 | 7.091 | −3.467 | 0.047 | −0.044 | 4, 3, 3 |
| O 25 | 3.892 | 7.105 | −0.474 | held |  | 4, 4, 4 |
| O 26 | 6.052 | 4.220 | −0.474 | held |  | 4, 4, 4 |
| O 27 | 8.158 | 5.357 | −0.448 | held |  | 3, 3, 3 |
| O 28 | 1.785 | 5.968 | −0.448 | held |  | 3, 3, 3 |
| O 29 | 6.846 | 8.709 | −0.028 | held |  | 4, 4, 4 |
| O 30 | 3.098 | 2.616 | −0.028 | held |  | 4, 4, 4 |
| O 31 | 1.874 | 8.278 | 0.028 | held |  | 4, 4, 4 |
| O 32 | 8.069 | 3.047 | 0.028 | held |  | 4, 4, 4 |
| O 33 | 3.186 | 0.306 | 0.448 | held |  | 3, 3, 3 |
| O 34 | 6.757 | 11.019 | 0.448 | held |  | 3, 3, 3 |
| O 35 | 8.863 | 9.882 | 0.474 | held |  | 4, 4, 4 |
| O 36 | 1.080 | 1.442 | 0.474 | held |  | 4, 4, 4 |
| O 37 | 3.888 | 1.429 | 3.467 | 0.047 | −0.044 | 4, 3, 3 |
| O 38 | 6.050 | 9.874 | 3.611 | 0.099 | +0.099 | 4, 4, 4 |
| O 39 | 8.171 | 10.962 | 3.424 | 0.127 | −0.113 | 3, 3, 3 |
| O 40 | 1.795 | 0.262 | 3.726 | 0.193 | +0.188 | 3, 3, 4 |
| O 41 | 6.980 | 3.041 | 3.788 | 0.216 | −0.170 | 4, 3, 3 |
| O 42 | 3.181 | 8.233 | 4.093 | 0.166 | +0.136 | 4, 4, 4 |
| O 43 | 1.871 | 2.606 | 3.961 | 0.054 | −0.053 | 4, 4, 4 |
| O 44 | 8.069 | 8.663 | 3.969 | 0.063 | −0.044 | 4, 3, 3 |
| O 45 | 3.247 | 5.922 | 4.599 | 0.183 | +0.166 | 3, 3, 3 |
| O 46 | 6.810 | 5.307 | 4.443 | 0.073 | +0.009 | 3, 3, 3 |
| O 47 | 8.908 | 4.176 | 4.634 | 0.186 | +0.175 | 4, 4, 4 |
| O 48 | 1.133 | 7.044 | 4.417 | 0.091 | −0.042 | 4, 3, 3 |
| Cu 49 | 4.919 | −0.039 | −4.605 | 0.078 | −0.043 | 2, 2, 2 |
| Cu 50 | −0.054 | −0.069 | −4.517 | 0.133 | −0.100 | 2, 2, 2 |
| Cu 51 | 2.438 | 9.915 | −4.299 | 0.077 | −0.059 | 2, 2, 2 |
| Cu 52 | 7.421 | 1.329 | −4.247 | 0.130 | −0.110 | 2, 2, 2 |
| Cu 53 | 7.409 | 7.005 | −3.489 | 0.138 | −0.124 | 2, 2, 2 |
| Cu 54 | 2.461 | 4.236 | −3.787 | 0.181 | +0.174 | 2, 2, 2 |
| Cu 55 | 4.937 | 5.567 | −3.360 | 0.101 | +0.007 | 2, 2, 2 |
| Cu 56 | −0.005 | 5.659 | −3.393 | 0.070 | +0.070 | 2, 2, 2 |
| Cu 57 | 4.972 | 5.662 | −0.662 | held |  | 2, 2, 2 |
| Cu 58 | 0.000 | 5.662 | −0.632 | held |  | 2, 2, 2 |
| Cu 59 | 2.481 | 4.278 | −0.372 | held |  | 2, 2, 2 |
| Cu 60 | 7.463 | 7.046 | −0.372 | held |  | 2, 2, 2 |
| Cu 61 | 7.452 | 1.384 | 0.372 | held |  | 2, 2, 2 |
| Cu 62 | 2.491 | 9.941 | 0.372 | held |  | 2, 2, 2 |
| Cu 63 | 4.972 | 0.000 | 0.632 | held |  | 2, 2, 2 |
| Cu 64 | 0.000 | 0.000 | 0.662 | held |  | 2, 2, 2 |
| Cu 65 | 4.977 | −0.003 | 3.393 | 0.070 | +0.070 | 2, 2, 2 |
| Cu 66 | 0.035 | −0.095 | 3.360 | 0.101 | +0.007 | 2, 2, 2 |
| Cu 67 | 2.511 | 9.898 | 3.787 | 0.181 | +0.174 | 2, 2, 2 |
| Cu 68 | 7.506 | 1.343 | 3.489 | 0.138 | −0.124 | 2, 2, 2 |
| Cu 69 | 7.493 | 6.991 | 4.247 | 0.130 | −0.110 | 2, 2, 2 |
| Cu 70 | 2.533 | 4.253 | 4.299 | 0.077 | −0.059 | 2, 2, 2 |
| Cu 71 | 5.025 | 5.593 | 4.517 | 0.133 | −0.100 | 2, 2, 2 |
| Cu 72 | 0.053 | 5.623 | 4.605 | 0.078 | −0.043 | 2, 2, 2 |
| Rb 73 | 4.950 | 7.701 | −5.795 | 0.271 | −0.199 | 4, 2, 3 |
| Rb 74 | −0.162 | 3.129 | −5.848 | 0.388 | −0.114 | 4, 2, 2 |
| Rb 75 | 4.942 | 9.109 | −2.009 | held |  | 4, 4, 4 |
| Rb 76 | 5.001 | 2.216 | −2.009 | held |  | 4, 4, 4 |
| Rb 77 | 9.913 | 2.216 | −1.977 | held |  | 4, 4, 4 |
| Rb 78 | 0.030 | 9.109 | −1.977 | held |  | 4, 4, 4 |
| Rb 79 | 4.942 | 3.446 | 1.977 | held |  | 4, 4, 4 |
| Rb 80 | 5.001 | 7.878 | 1.977 | held |  | 4, 4, 4 |
| Rb 81 | 9.913 | 7.878 | 2.009 | held |  | 4, 4, 4 |
| Rb 82 | 0.030 | 3.446 | 2.009 | held |  | 4, 4, 4 |
| Rb 83 | 5.133 | 8.791 | 5.848 | 0.388 | −0.114 | 4, 2, 2 |
| Rb 84 | 9.965 | 2.038 | 5.795 | 0.271 | −0.199 | 4, 2, 3 |

These are the cut slab's bonds that have an atom within 2 Å of the outermost ones, with the same pairs of atoms after relaxing.

| Bond | Count | Mean and range as cut (Å) | Relaxed (Å) |
| --- | --- | --- | --- |
| B–O | 16 | 1.372 (1.36 to 1.40) | 1.375 (1.34 to 1.42) |
| Cu–O | 18 | 1.816 (1.81 to 1.83) | 1.812 (1.79 to 1.84) |
| Rb–O | 18 | 2.803 (2.73 to 2.85) | 2.756 (2.65 to 2.93) |

The surface stress f is the face's pull on the crystal along it. VASP printed these stresses for the slab's lowest point and then for the crystal, where a negative one is tension. x and y are those of the coordinates above, in which the surface cell's edges are (9.943, 0.000) and (0.000, 11.324) Å.

```
  Direction    XX          YY          ZZ          XY          YZ          ZX
  in kB      -3.37864    -3.95363    -1.93836     0.00000     0.00000    -0.11364

  Direction    XX          YY          ZZ          XY          YZ          ZX
  in kB      -4.51707    -4.56789    -4.66470     0.00000     0.00000     0.00000
```

With the slab's cell of 3140.2 Å³, and the 1346.3 Å³ that its atoms fill in the crystal, f = −0.01 (σ_slab V_slab − σ_crystal V_crystal)/2A in N/m. So f_xx = −0.01 × (−3.379 × 3140.2 − (−4.517) × 1346.3)/(2 × 112.60) = 0.20 N/m, and likewise f_yy = 0.28 and f_xy = 0.00. Its principal values are 0.20 and 0.28 N/m. A positive value means that the face would shrink, and each is the mean of the slab's two sides.

At point 1, one step from the lowest, the slab's stress was:

```
  Direction    XX          YY          ZZ          XY          YZ          ZX
  in kB      -3.52108    -4.05389    -2.58702     0.00000     0.00000    -0.15929
```

That step changes a principal value by at most 0.02 N/m.

The error bar of this face's principal stresses, in N/m, is 0.020 for the last step and 0.010 for the mesh, as tested on (001), which combine as √(0.020² + 0.010²) = 0.022. It leaves out the thickness and the held atoms.

By Tersoff and Hamann's rule, an STM's current follows the density of the states between the Fermi level and the bias, at the tip. The tip is set to follow the density that those states have on average 2.5 Å above the outermost atom, or 8 times their largest near 5 Å if that is more. From VASP's partial densities the program returned:

| States | Window on the slab's zero (eV) | Levels in it | Density followed (e/Å³) | Lowest and highest tip (Å) | Corrugation (Å) |
| --- | --- | --- | --- | --- | --- |
| filled | −0.99 to −0.48 | 18 | 4.02e−06 | −0.77 and 2.76 | at least 3.53 |

The tip is kept between −2.0 and 5 Å. An image that rests on few levels depends on the k-mesh. A crystal with a gap would have to be doped, or be a thin film on a conductor, to be imaged.

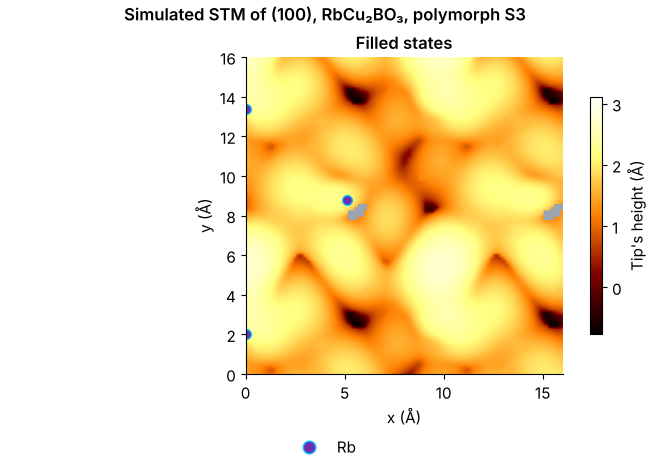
The (100) slab's upper side in a simulated constant-current STM, from its filled states within 0.5 eV of the gap. Heights are from the outermost atom, and the atoms within 1.2 Å of that are marked in the left half. In the grey areas the tip came within 1.5 Å of an atom, or within 0.15 Å of its lowest allowed height, before it reached that current, and gaps of under about 1 Å between such areas are grey too.

#### The (001) face

The slab has 56 atoms in 2 repeats of the crystal, and as cut is 19.9 Å thick between its outermost atoms, with 15.9 Å of vacuum. Its surface cell is 6.924 by 6.924 Å at 109.7°, with an area of 45.13 Å², and its k-mesh is 3×3×1. The cut breaks 4 Rb–O bonds and 2 Cu–O bonds in each surface cell. For speed the projectors are applied in real space, here and in the crystal's run. Its two sides differ, so a dipole correction is applied, and the energy is the mean of the two. The 24 atoms nearest the middle are held.

The crystal itself is calculated first, in a cell with the same surface vectors and a 3×3×2 mesh, so that errors of the mesh cancel. VASP printed:

```
  FREE ENERGIE OF THE ION-ELECTRON SYSTEM (eV)
  ---------------------------------------------------
  free  energy   TOTEN  =      -288.92348534 eV

  energy  without entropy=     -288.92348534  energy(sigma->0) =     -288.92348534

 POSITION                                       TOTAL-FORCE (eV/Angst)
 -----------------------------------------------------------------------------------
      4.47127      3.78501      3.10172         0.007272     -0.001986     -0.005378
      2.05427      5.48621      7.95126        -0.004323      0.006175      0.005378
      0.11648      2.73307      8.07328        -0.007272      0.001986     -0.005378
      2.53347      1.03187      2.97970         0.004323     -0.006175      0.005378
     -1.00801      3.11204      7.40055        -0.002939      0.002236     -0.003795
      3.26965      0.10121      3.65243         0.003097     -0.002012      0.003795
      1.65454      1.81983      3.74119        -0.003195      0.001977     -0.002197
      0.24013      2.84709      9.41804        -0.000760      0.000290      0.001443
      2.59908      1.18675      1.63494         0.000530     -0.000617     -0.001443
      1.15481      2.17157      7.31179         0.002939     -0.002341      0.002197
      2.93321      4.69824      8.71276         0.003195     -0.001977     -0.002197
      4.34761      3.67099      4.44648         0.000760     -0.000290      0.001443
      3.43294      4.34651      2.34023        -0.002939      0.002341      0.002197
      1.98867      5.33133      6.60650        -0.000530      0.000617     -0.001443
      5.59576      3.40604      2.42899         0.002939     -0.002236     -0.003795
      1.31809      6.41687      8.62399        -0.003097      0.002012      0.003795
      1.51064      2.14625      5.52649        -0.001815     -0.002579     -0.000000
      1.52824      2.17126      0.55493         0.000314      0.000445     -0.000000
      3.07711      4.37182      0.55493         0.001815      0.002579     -0.000000
      3.05950      4.34681      5.52649        -0.000314     -0.000445     -0.000000
      2.09492      5.38071      3.03547         0.001276      0.003128     -0.001859
      4.35824      3.78767      8.01751         0.002514      0.002257      0.001859
      2.49283      1.13737      8.00703        -0.001276     -0.003128     -0.001859
      0.22951      2.73041      3.04595        -0.002514     -0.002257      0.001859
     -0.53369      5.22964      5.55634        -0.000937     -0.000248     -0.000538
      5.12144      1.28843      0.58478         0.000937      0.000248     -0.000538
     -0.51526      5.25583      0.52508        -0.000083      0.000966      0.000538
      5.10301      1.26225      5.49664         0.000083     -0.000966      0.000538
 -----------------------------------------------------------------------------------
    total drift:                               -0.000142      0.000420     -0.002005
```

Its 28 atoms have −288.9235 eV, or −10.31870 eV each, and its largest force is 0.009 eV/Å. Those leftover forces are taken off the slab's, and the work that they do is added back to its energy, so that only the face moves the atoms.

The slab's point 1:

```
       N       E                     dE             d eps       ncg     rms          rms(c)
DAV:   1    -0.574820846898E+03   -0.57482E+03   -0.17115E-05  2112   0.331E-02    0.339E-01
DAV:   2    -0.574821394245E+03   -0.54735E-03   -0.95422E-05  2576   0.113E-01    0.268E-01
DAV:   3    -0.574823309436E+03   -0.19152E-02   -0.53793E-04  3968   0.859E-02    0.505E-02
DAV:   4    -0.574823786564E+03   -0.47713E-03   -0.93556E-05  3184   0.680E-02    0.956E-02
DAV:   5    -0.574823698910E+03    0.87654E-04   -0.15968E-05  1992   0.235E-02    0.664E-02
DAV:   6    -0.574823617353E+03    0.81557E-04   -0.50163E-06  1904   0.138E-02    0.803E-02
DAV:   7    -0.574826081773E+03   -0.24644E-02   -0.21424E-04  3648   0.642E-02    0.130E-01
DAV:   8    -0.574827079462E+03   -0.99769E-03   -0.50549E-05  2600   0.373E-02    0.973E-02
DAV:   9    -0.574827034121E+03    0.45341E-04   -0.12367E-05  2080   0.173E-02    0.687E-02
DAV:  10    -0.574827239729E+03   -0.20561E-03   -0.90765E-06  1872   0.144E-02    0.395E-02
DAV:  11    -0.574830149633E+03   -0.29099E-02   -0.31123E-04  3496   0.599E-02    0.133E-01
DAV:  12    -0.574831330992E+03   -0.11814E-02   -0.13723E-04  3280   0.308E-02    0.109E-01
DAV:  13    -0.574831397733E+03   -0.66741E-04   -0.10783E-05  2192   0.195E-02    0.737E-02
DAV:  14    -0.574831538447E+03   -0.14071E-03   -0.13277E-05  2008   0.147E-02    0.512E-02
DAV:  15    -0.574831639657E+03   -0.10121E-03   -0.19469E-05  2152   0.161E-02    0.296E-02
DAV:  16    -0.574831643328E+03   -0.36715E-05   -0.12193E-05  2176   0.139E-02
   1 F= -.57483164E+03 E0= -.57483164E+03  d E =-.992936E-19

  FREE ENERGIE OF THE ION-ELECTRON SYSTEM (eV)
  ---------------------------------------------------
  free  energy   TOTEN  =      -574.83164333 eV

  energy  without entropy=     -574.83164333  energy(sigma->0) =     -574.83164333

 dipolmoment           0.000000      0.000000     -0.038625 electrons x Angstroem

 POSITION                                       TOTAL-FORCE (eV/Angst)
 -----------------------------------------------------------------------------------
      2.50213      0.91771     10.36649        -0.090536     -0.071491      0.042695
      4.67660      3.99587     10.53944         0.044949      0.019419      0.055515
      2.05427      5.48621     15.37618         0.030799      0.019565     -0.021591
      0.11648      2.73307     15.49820        -0.038540     -0.025869     -0.013929
      2.53347      1.03187     20.34774        -0.035822     -0.029462     -0.022108
      4.47127      3.78501     20.46976         0.005679      0.041496      0.044763
      2.29894      5.72062     25.30536         0.015634      0.125388     -0.102938
      0.13852      2.60409     25.44504        -0.129504     -0.113225     -0.130105
      2.45730      1.26592      9.03447         0.048732     -0.045602      0.065458
      3.76845      4.60103      9.60854         0.076661     -0.030668      0.051941
     -0.98772      3.80098     10.07232         0.024051      0.030201     -0.055453
      0.96517      6.49528     10.92239        -0.005801      0.010784     -0.083129
      1.55427      1.51008     11.23432         0.133640     -0.047864     -0.034542
      4.31984      3.69640     11.81714        -0.065704      0.024479     -0.098250
      1.98867      5.33133     14.03142         0.039607     -0.008873     -0.110296
      1.15481      2.17157     14.73671        -0.000458      0.080979      0.251156
     -1.00801      3.11204     14.82547        -0.035030     -0.031637     -0.064384
      1.31809      6.41687     16.04891         0.003733     -0.004927     -0.002871
      2.93321      4.69824     16.13767         0.002089     -0.008663     -0.024867
      0.24013      2.84709     16.84296         0.007945      0.000908     -0.006306
      2.59908      1.18675     19.00298         0.002333      0.002564      0.002710
      3.43294      4.34651     19.70827        -0.012722      0.004088      0.015944
      5.59576      3.40604     19.79703         0.000389     -0.006644      0.001023
      3.26965      0.10121     21.02047        -0.014023     -0.040146      0.051129
      1.65454      1.81983     21.10924         0.055045      0.033800     -0.191111
      4.34761      3.67099     21.81452         0.015865      0.003933      0.068962
      2.03487      5.32438     24.03231         0.035947     -0.019842      0.157531
      1.08295      1.88987     24.65458        -0.042278      0.110974      0.135291
     -0.97813      3.02671     24.80919         0.084890     -0.026358      0.101485
      4.16445      0.35876     25.84631         0.035693     -0.004657      0.095148
      3.18550      4.96819     26.15767        -0.016610      0.033514      0.034792
      0.41374      2.71452     26.78986        -0.076411      0.001426     -0.004833
      2.89032      3.02742      9.19357        -0.053192      0.005443     -0.004992
      2.31083      5.46198     10.31598        -0.034747     -0.027287     -0.075086
      0.36331      2.76172     10.63870        -0.039270      0.037138      0.001830
      1.49200      2.04856     12.96658        -0.007991      0.007048      0.002131
      3.03330      4.35287     12.91460         0.018606     -0.007233     -0.003551
      2.49283      1.13737     15.43195         0.002827     -0.022781     -0.001909
      4.35824      3.78767     15.44243         0.018719      0.005554      0.002446
      1.52824      2.17126     17.92297         0.000946      0.001414     -0.000209
      3.07711      4.37182     17.92297         0.002155      0.002618     -0.000399
      2.09492      5.38071     20.40351         0.001371     -0.000747     -0.016867
      0.22951      2.73041     20.41399         0.003295     -0.000094     -0.011202
      1.50086      2.05107     22.89765         0.018966     -0.016805     -0.026213
      3.07371      4.31817     22.93141         0.003301     -0.001669     -0.006633
      2.71675      1.31397     25.30667         0.028583     -0.053325     -0.052994
      4.45395      3.83064     25.44466         0.023558      0.013465      0.084793
      1.95109      3.67504     26.62072         0.074748     -0.055089     -0.004377
     -0.18685      5.28150      8.05957        -0.096132      0.060277      0.062538
      5.04433      1.27672     12.87546         0.006966     -0.002932      0.013994
     -0.50598      5.21079     12.93348         0.023122     -0.003146      0.020625
     -0.51526      5.25583     17.89312        -0.001947      0.001119     -0.000972
      5.12144      1.28843     17.95282         0.002062     -0.000263     -0.004611
      5.12996      1.26042     22.85006        -0.007521     -0.003785     -0.025748
     -0.47933      5.17742     22.96991        -0.028509      0.012521      0.000695
      6.03948      0.61200     27.82305        -0.060155      0.020969     -0.162117
 -----------------------------------------------------------------------------------
    total drift:                                0.019995      0.013175      0.030089
```

The slab's point 2:

```
       N       E                     dE             d eps       ncg     rms          rms(c)
DAV:   1    -0.574886254342E+03   -0.57489E+03   -0.18185E-05  1848   0.327E-02    0.117E-01
DAV:   2    -0.574886261811E+03   -0.74694E-05   -0.17155E-05  1952   0.227E-02    0.871E-02
DAV:   3    -0.574886270204E+03   -0.83932E-05   -0.29371E-05  2120   0.388E-02    0.491E-02
DAV:   4    -0.574886264027E+03    0.61772E-05   -0.16900E-05  2176   0.268E-02    0.301E-02
DAV:   5    -0.574886266414E+03   -0.23872E-05   -0.56591E-06  1888   0.939E-03
   1 F= -.57488627E+03 E0= -.57488627E+03  d E =-.243375E-25

  FREE ENERGIE OF THE ION-ELECTRON SYSTEM (eV)
  ---------------------------------------------------
  free  energy   TOTEN  =      -574.88626641 eV

  energy  without entropy=     -574.88626641  energy(sigma->0) =     -574.88626641

 dipolmoment           0.000000      0.000000     -0.030280 electrons x Angstroem
```

The slab's point 3, which is its lowest:

```
       N       E                     dE             d eps       ncg     rms          rms(c)
DAV:   1    -0.574904011244E+03   -0.57490E+03   -0.82965E-05  2728   0.445E-02    0.306E-02
DAV:   2    -0.574904000043E+03    0.11201E-04   -0.14457E-05  2176   0.290E-02    0.228E-02
DAV:   3    -0.574903994875E+03    0.51684E-05   -0.14935E-05  1920   0.176E-02    0.111E-02
DAV:   4    -0.574903999328E+03   -0.44533E-05   -0.18586E-05  2016   0.133E-02    0.718E-03
DAV:   5    -0.574903999930E+03   -0.60217E-06   -0.47289E-06  1864   0.126E-02
   1 F= -.57490400E+03 E0= -.57490400E+03  d E =-.766893E-21

  FREE ENERGIE OF THE ION-ELECTRON SYSTEM (eV)
  ---------------------------------------------------
  free  energy   TOTEN  =      -574.90399993 eV

  energy  without entropy=     -574.90399993  energy(sigma->0) =     -574.90399993

 dipolmoment           0.000000      0.000000     -0.023876 electrons x Angstroem

 POSITION                                       TOTAL-FORCE (eV/Angst)
 -----------------------------------------------------------------------------------
      2.54667      0.90807     10.34653         0.013522     -0.017171      0.029326
      4.71482      3.99075     10.54728         0.001856     -0.003170      0.002470
      2.05427      5.48621     15.37618         0.039393      0.030111     -0.006681
      0.11648      2.73307     15.49820        -0.049753     -0.025572     -0.026093
      2.53347      1.03187     20.34774        -0.032269     -0.039945     -0.010775
      4.47127      3.78501     20.46976         0.009845      0.051426      0.039862
      2.29014      5.73489     25.33095         0.003659     -0.009358      0.003243
      0.12411      2.62354     25.47731        -0.013863      0.005316     -0.002884
      2.49476      1.28638      9.02556        -0.003634     -0.013559     -0.015415
      3.84155      4.60748      9.58630        -0.006593      0.009034     -0.012496
     -0.94204      3.78542     10.10849         0.001572      0.007316     -0.003742
      0.96971      6.43100     10.85594        -0.006664      0.006101     -0.007506
      1.65583      1.53520     11.24278         0.000369     -0.000194     -0.014200
      4.31242      3.69753     11.80823         0.001567      0.001380     -0.005360
      1.98867      5.33133     14.03142         0.078208     -0.001760     -0.125099
      1.15481      2.17157     14.73671        -0.015064      0.070392      0.266235
     -1.00801      3.11204     14.82547        -0.038746     -0.046090     -0.084707
      1.31809      6.41687     16.04891         0.001210     -0.010333     -0.002911
      2.93321      4.69824     16.13767        -0.002786     -0.006216     -0.028162
      0.24013      2.84709     16.84296         0.009640      0.000345     -0.005652
      2.59908      1.18675     19.00298         0.001460      0.004488      0.006323
      3.43294      4.34651     19.70827        -0.011976      0.001422      0.025041
      5.59576      3.40604     19.79703        -0.002466     -0.008430     -0.000254
      3.26965      0.10121     21.02047        -0.016309     -0.056714      0.085782
      1.65454      1.81983     21.10924         0.060635      0.021870     -0.208045
      4.34761      3.67099     21.81452         0.035101      0.014594      0.103797
      2.05547      5.29994     24.06895        -0.002036     -0.000632     -0.007336
      1.05783      1.95341     24.64894        -0.002350      0.002313     -0.004051
     -1.02525      3.02346     24.89282        -0.007984      0.006111     -0.000920
      4.10046      0.36210     25.83921        -0.007193      0.002589     -0.003606
      3.18105      5.03543     26.22328        -0.001745      0.001798     -0.006275
      0.44095      2.72969     26.81214         0.002823      0.005016     -0.004460
      2.91581      3.05069      9.17464        -0.012798      0.004795      0.007780
      2.31958      5.42399     10.22131         0.011495      0.006945      0.006892
      0.44054      2.77826     10.65360         0.001114     -0.003338      0.014543
      1.53061      2.05234     12.97549        -0.001585     -0.001340      0.006307
      3.03706      4.35547     12.91458        -0.000360     -0.000095     -0.000783
      2.49283      1.13737     15.43195         0.011609     -0.026415     -0.001157
      4.35824      3.78767     15.44243         0.023146      0.002841     -0.005417
      1.52824      2.17126     17.92297         0.001111      0.001869     -0.000096
      3.07711      4.37182     17.92297         0.002480      0.003052     -0.000098
      2.09492      5.38071     20.40351         0.000951      0.006323     -0.011888
      0.22951      2.73041     20.41399        -0.008742     -0.000155     -0.003756
      1.48719      2.06661     22.89210        -0.002590     -0.000105      0.003760
      3.08821      4.31643     22.94730         0.001469      0.000464     -0.000747
      2.66837      1.31237     25.27768         0.007243      0.003010      0.003030
      4.45530      3.88634     25.55082        -0.004925     -0.004109      0.005295
      1.99439      3.67458     26.65016        -0.004971      0.000495      0.003039
     -0.58685      5.40905      8.08324        -0.059262     -0.003576      0.007129
      5.05130      1.27089     12.85218         0.001272     -0.001015     -0.001445
     -0.48912      5.20613     12.93119         0.001719     -0.001647      0.000585
     -0.51526      5.25583     17.89312        -0.002335      0.001196     -0.000150
      5.12144      1.28843     17.95282         0.002665     -0.000056     -0.002980
      5.11371      1.26648     22.87492        -0.003772      0.002234     -0.001706
     -0.47449      5.16635     22.99606        -0.000771     -0.000663     -0.001876
      5.80743      0.81197     27.81708        -0.003594      0.006811     -0.001710
 -----------------------------------------------------------------------------------
    total drift:                                0.006550     -0.004457      0.008135
```

For each point the relaxation's driver returned the following. Its force is the largest on a free atom, after the crystal's are taken off.

| Point | Energy (eV) | Work added back (eV) | Largest force (eV/Å) | Surface energy (J/m²) | Expected further fall (J/m²) | Electronic cycles |
| --- | --- | --- | --- | --- | --- | --- |
| 1 | −574.8316 | −0.0003 | 0.209 | 0.5352 | 0.0101 | 16 |
| 2 | −574.8863 | −0.0006 | 0.096 | 0.5254 | 0.0028 | 5 |
| 3 | −574.9040 | −0.0005 | 0.060 | 0.5223 | 0.0024 | 5 |

At the lowest point, γ = (E_slab + W − N e_crystal)/2A = (−574.9040 + (−0.0005) − 56 × (−10.31870))/(2 × 45.13) = 0.03260 eV/Å², or 0.522 J/m². PET-MAD gave 0.583. The largest force on a held atom is 0.28 eV/Å. The relaxation ends here, since a further step is expected to gain under 0.004 J/m².

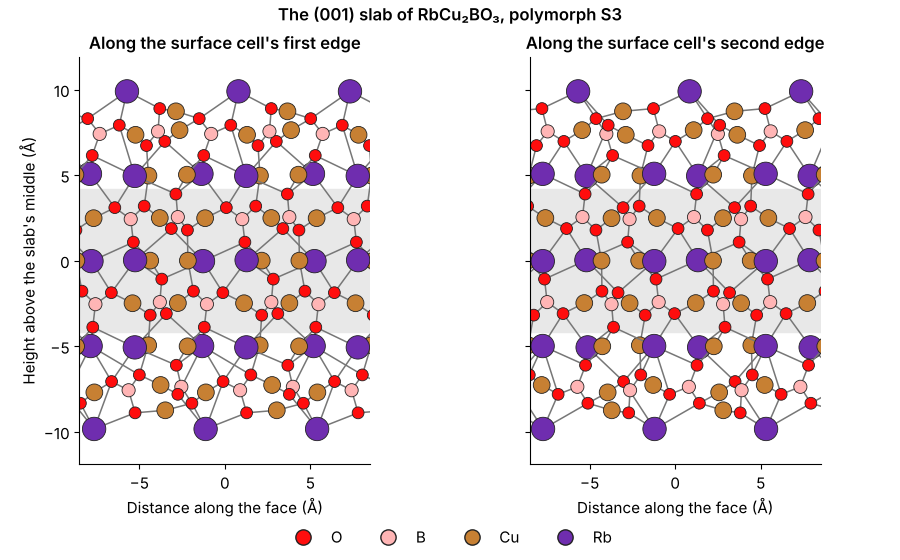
The (001) slab at its lowest point in DFT, seen edge on from two directions, with vacuum above and below. The grey band spans the atoms that were held where the crystal has them.

To test the thickness, the same cut is relaxed in PET-MAD with more repeats and a deeper skin of free atoms, in the cut's own symmetry. It returned:

| Atoms | Thickness (Å) | Energy (eV) | Crystal's energy per atom (eV) | γ (J/m²) |
| --- | --- | --- | --- | --- |
| 56 | 19.95 | −355.4596 | −6.406150 | 0.5830 |
| 84 | 29.89 | −534.8515 | −6.406150 | 0.5796 |
| 112 | 39.83 | −714.2386 | −6.406150 | 0.5769 |

To test the mesh, the first point is run again on 4×4×1, with the crystal on 4×4×3. The crystal's energy and then the slab's:

```
  FREE ENERGIE OF THE ION-ELECTRON SYSTEM (eV)
  ---------------------------------------------------
  free  energy   TOTEN  =      -288.92338333 eV

  energy  without entropy=     -288.92338333  energy(sigma->0) =     -288.92338333

  FREE ENERGIE OF THE ION-ELECTRON SYSTEM (eV)
  ---------------------------------------------------
  free  energy   TOTEN  =      -574.83167529 eV

  energy  without entropy=     -574.83167529  energy(sigma->0) =     -574.83167529
```

With −0.0007 eV of work added back, they give 0.5350 J/m² against 0.5352, a change of −0.0002.

Once relaxed it has Rb outermost. The atom that moved most is Cu 48, by 1.99 Å. The atoms are numbered in the order of VASP's output. In the table x and y lie in the face and z is the height above the slab's middle, all in Å. The move is from the atom's place in the crystal, and a positive outward move is away from the middle. Neighbours are counted out to the bonds' cutoffs.

| Atom | x | y | z | Move | Outward | Neighbours in the crystal, as cut and relaxed |
| --- | --- | --- | --- | --- | --- | --- |
| B 1 | 2.547 | 0.908 | −7.576 | 0.137 | +0.058 | 3, 3, 3 |
| B 2 | 4.715 | 3.991 | −7.376 | 0.319 | −0.021 | 3, 3, 3 |
| B 3 | 2.054 | 5.486 | −2.547 | held |  | 3, 3, 3 |
| B 4 | 0.116 | 2.733 | −2.425 | held |  | 3, 3, 3 |
| B 5 | 2.533 | 1.032 | 2.425 | held |  | 3, 3, 3 |
| B 6 | 4.471 | 3.785 | 2.547 | held |  | 3, 3, 3 |
| B 7 | 2.290 | 5.735 | 7.408 | 0.343 | +0.012 | 3, 3, 3 |
| B 8 | 0.124 | 2.624 | 7.554 | 0.116 | +0.036 | 3, 3, 3 |
| O 9 | 2.495 | 1.286 | −8.897 | 0.148 | +0.034 | 4, 2, 3 |
| O 10 | 3.842 | 4.607 | −8.337 | 0.517 | +0.179 | 3, 3, 4 |
| O 11 | 5.982 | 3.785 | −7.814 | 0.598 | −0.255 | 4, 3, 4 |
| O 12 | 3.306 | −0.087 | −7.067 | 0.293 | +0.221 | 4, 4, 5 |
| O 13 | 1.656 | 1.535 | −6.680 | 0.295 | −0.077 | 3, 3, 4 |
| O 14 | 4.312 | 3.698 | −6.115 | 0.077 | +0.063 | 4, 4, 4 |
| O 15 | 1.989 | 5.331 | −3.892 | held |  | 4, 4, 4 |
| O 16 | 1.155 | 2.172 | −3.186 | held |  | 3, 3, 3 |
| O 17 | −1.008 | 3.112 | −3.098 | held |  | 4, 4, 4 |
| O 18 | 1.318 | 6.417 | −1.874 | held |  | 4, 4, 4 |
| O 19 | 2.933 | 4.698 | −1.785 | held |  | 3, 3, 3 |
| O 20 | 0.240 | 2.847 | −1.080 | held |  | 4, 4, 4 |
| O 21 | 2.599 | 1.187 | 1.080 | held |  | 4, 4, 4 |
| O 22 | 3.433 | 4.347 | 1.785 | held |  | 3, 3, 3 |
| O 23 | 5.596 | 3.406 | 1.874 | held |  | 4, 4, 4 |
| O 24 | 3.270 | 0.101 | 3.097 | held |  | 4, 4, 4 |
| O 25 | 1.655 | 1.820 | 3.186 | held |  | 3, 3, 3 |
| O 26 | 4.348 | 3.671 | 3.892 | held |  | 4, 4, 4 |
| O 27 | 2.055 | 5.300 | 6.146 | 0.120 | +0.094 | 4, 4, 4 |
| O 28 | 1.058 | 1.953 | 6.726 | 0.241 | −0.031 | 3, 3, 3 |
| O 29 | −1.025 | 3.023 | 6.970 | 0.154 | +0.124 | 4, 4, 4 |
| O 30 | 1.764 | 6.880 | 7.916 | 0.661 | −0.153 | 4, 3, 4 |
| O 31 | 3.181 | 5.035 | 8.300 | 0.442 | +0.142 | 3, 2, 4 |
| O 32 | 0.441 | 2.730 | 8.889 | 0.234 | +0.026 | 4, 3, 3 |
| Cu 33 | 2.916 | 3.051 | −8.748 | 1.789 | −1.195 | 2, 1, 2 |
| Cu 34 | 2.320 | 5.424 | −7.702 | 0.331 | +0.239 | 2, 2, 2 |
| Cu 35 | 0.441 | 2.778 | −7.269 | 0.283 | −0.183 | 2, 2, 2 |
| Cu 36 | 1.531 | 2.052 | −4.947 | 0.099 | −0.024 | 2, 2, 2 |
| Cu 37 | 3.037 | 4.355 | −5.008 | 0.044 | +0.037 | 2, 2, 2 |
| Cu 38 | 2.493 | 1.137 | −2.491 | held |  | 2, 2, 2 |
| Cu 39 | 4.358 | 3.788 | −2.481 | held |  | 2, 2, 2 |
| Cu 40 | 1.528 | 2.171 | 0.000 | held |  | 2, 2, 2 |
| Cu 41 | 3.077 | 4.372 | 0.000 | held |  | 2, 2, 2 |
| Cu 42 | 2.095 | 5.381 | 2.481 | held |  | 2, 2, 2 |
| Cu 43 | 0.230 | 2.730 | 2.491 | held |  | 2, 2, 2 |
| Cu 44 | 1.487 | 2.067 | 4.969 | 0.083 | −0.002 | 2, 2, 2 |
| Cu 45 | 3.088 | 4.316 | 5.024 | 0.067 | +0.053 | 2, 2, 2 |
| Cu 46 | 2.668 | 1.312 | 7.355 | 0.266 | −0.097 | 2, 2, 2 |
| Cu 47 | 4.455 | 3.886 | 7.628 | 0.216 | +0.165 | 2, 2, 2 |
| Cu 48 | 1.994 | 3.675 | 8.727 | 1.989 | −1.216 | 2, 1, 2 |
| Rb 49 | −0.587 | 5.409 | −9.840 | 0.215 | −0.133 | 4, 2, 4 |
| Rb 50 | 5.051 | 1.271 | −5.071 | 0.087 | +0.069 | 4, 4, 4 |
| Rb 51 | −0.489 | 5.206 | −4.992 | 0.071 | +0.050 | 4, 4, 6 |
| Rb 52 | −0.515 | 5.256 | −0.030 | held |  | 4, 4, 4 |
| Rb 53 | 5.121 | 1.288 | 0.030 | held |  | 4, 4, 4 |
| Rb 54 | 5.114 | 1.266 | 4.952 | 0.015 | +0.010 | 4, 4, 5 |
| Rb 55 | −0.474 | 5.166 | 5.073 | 0.112 | +0.072 | 4, 4, 4 |
| Rb 56 | 5.807 | 0.812 | 9.894 | 0.839 | −0.079 | 4, 2, 3 |

These are the cut slab's bonds that have an atom within 2 Å of the outermost ones, with the same pairs of atoms after relaxing.

| Bond | Count | Mean and range as cut (Å) | Relaxed (Å) |
| --- | --- | --- | --- |
| B–O | 5 | 1.377 (1.36 to 1.40) | 1.398 (1.36 to 1.44) |
| Cu–O | 5 | 1.819 (1.81 to 1.83) | 1.835 (1.81 to 1.86) |
| Rb–O | 4 | 2.788 (2.78 to 2.80) | 2.654 (2.62 to 2.68) |

The surface stress f is the face's pull on the crystal along it. VASP printed these stresses for the slab's lowest point and then for the crystal, where a negative one is tension. x and y are those of the coordinates above, in which the surface cell's edges are (6.924, 0.000) and (−2.336, 6.518) Å.

```
  Direction    XX          YY          ZZ          XY          YZ          ZX
  in kB      -3.82682    -2.97083    -2.65503     0.74561     0.02860     0.19416

  Direction    XX          YY          ZZ          XY          YZ          ZX
  in kB      -4.43136    -4.42151    -4.45605     0.01374     0.00000     0.00000
```

With the slab's cell of 1617.8 Å³, and the 897.5 Å³ that its atoms fill in the crystal, f = −0.01 (σ_slab V_slab − σ_crystal V_crystal)/2A in N/m. So f_xx = −0.01 × (−3.827 × 1617.8 − (−4.431) × 897.5)/(2 × 45.13) = 0.25 N/m, and likewise f_yy = 0.09 and f_xy = −0.13. Its principal values are 0.02 and 0.32 N/m. A positive value means that the face would shrink, and each is the mean of the slab's two sides.

At point 2, one step from the lowest, the slab's stress was:

```
  Direction    XX          YY          ZZ          XY          YZ          ZX
  in kB      -3.97241    -2.98101    -2.56419     0.86064     0.06715     0.31537
```

That step changes a principal value by at most 0.04 N/m.

At the starting geometry the slab's stress on the usual mesh, and then the slab's and the crystal's on the finer mesh, were:

```
  Direction    XX          YY          ZZ          XY          YZ          ZX
  in kB      -4.19206    -3.24593    -3.04869     1.11237    -0.04754     0.05503

  Direction    XX          YY          ZZ          XY          YZ          ZX
  in kB      -4.24366    -3.29945    -3.14065     1.10537    -0.04700     0.05478

  Direction    XX          YY          ZZ          XY          YZ          ZX
  in kB      -4.43436    -4.44151    -4.50302    -0.00998     0.00000     0.00000
```

There f_xx, f_yy and f_xy are 0.31, 0.14 and −0.20 N/m on the usual mesh, and 0.32, 0.15 and −0.20 on the finer. The largest change of a principal value is 0.01 N/m.

The error bar of this face's principal stresses, in N/m, is 0.038 for the last step and 0.010 for the mesh, which combine as √(0.038² + 0.010²) = 0.039. It leaves out the thickness and the held atoms.

By Tersoff and Hamann's rule, an STM's current follows the density of the states between the Fermi level and the bias, at the tip. The tip is set to follow the density that those states have on average 2.5 Å above the outermost atom, or 8 times their largest near 5 Å if that is more. From VASP's partial densities the program returned:

| States | Window on the slab's zero (eV) | Levels in it | Density followed (e/Å³) | Lowest and highest tip (Å) | Corrugation (Å) |
| --- | --- | --- | --- | --- | --- |
| filled | −0.42 to 0.09 | 15 | 1.05e−05 | 0.01 and 2.66 | at least 2.65 |
| empty | 1.82 to 2.33 | 7 | 3.64e−03 | −1.84 and 2.23 | at least 4.07 |

The tip is kept between −2.0 and 5 Å. An image that rests on few levels depends on the k-mesh. Narrow numerical spikes, at 67 grid points, were replaced by the median around them. A crystal with a gap would have to be doped, or be a thin film on a conductor, to be imaged.

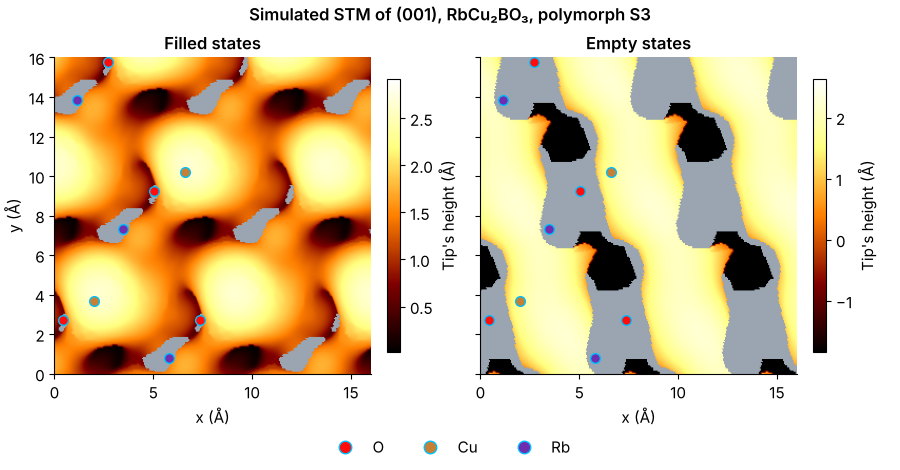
The (001) slab's upper side in a simulated constant-current STM, from its filled and empty states within 0.5 eV of the gap. Heights are from the outermost atom, and the atoms within 1.2 Å of that are marked in the left half. In the grey areas the tip came within 1.5 Å of an atom, or within 0.15 Å of its lowest allowed height, before it reached that current, and gaps of under about 1 Å between such areas are grey too.

#### The (130) face

The slab has 84 atoms in 3 repeats of the crystal, and as cut is 10.6 Å thick between its outermost atoms, with 15.9 Å of vacuum. Its surface cell is 9.943 by 13.229 Å at 90.0°, with an area of 131.54 Å², and its k-mesh is 2×2×1. The cut breaks 4 Rb–O bonds, 4 B–O bonds and 4 Cu–O bonds in each surface cell. For speed the projectors are applied in real space, here and in the crystal's run. A symmetry turns one side into the other, so the slab has no dipole. The 36 atoms nearest the middle are held.

The crystal itself is calculated first, in a cell with the same surface vectors and a 2×2×5 mesh, so that errors of the mesh cancel. VASP printed:

```
  FREE ENERGIE OF THE ION-ELECTRON SYSTEM (eV)
  ---------------------------------------------------
  free  energy   TOTEN  =      -288.92215119 eV

  energy  without entropy=     -288.92215119  energy(sigma->0) =     -288.92215119

 POSITION                                       TOTAL-FORCE (eV/Angst)
 -----------------------------------------------------------------------------------
      2.54679      8.73841      3.20255        -0.001980     -0.004731      0.007205
      7.39633      7.47335      0.53131         0.001980     -0.008572     -0.000905
      7.51835     16.54149      2.50189        -0.001980      0.004731     -0.007205
      2.42477     11.78116      1.76154         0.001980      0.008572      0.000905
      6.84562      3.13029      1.32931         0.000403     -0.000441      0.002117
      3.09750     12.57297      2.64536        -0.000403     -0.001917     -0.001000
      3.18626     11.15427      0.76134        -0.003304     -0.000605      0.000572
      8.86311     16.40809      2.60434        -0.003718      0.001101     -0.000228
      1.08001     11.61738      1.79984         0.003718      0.000874     -0.000708
      6.75686     10.89271      0.20904         0.003304     -0.000826      0.000106
      8.15783      8.10024      1.53151        -0.003304      0.000605     -0.000572
      3.89155      8.87181      3.10010        -0.003718     -0.001101      0.000228
      1.78530      8.36181      2.08381         0.003304      0.000826     -0.000106
      6.05157      7.63713      0.49301         0.003718     -0.000874      0.000708
      1.87406      2.89510      0.96354         0.000403      0.000441     -0.002117
      8.06906     12.70693      3.05907        -0.000403      0.001917      0.001000
      4.97156     10.85710      0.56399        -0.000000      0.003081     -0.001459
      0.00000     10.82946      0.57708        -0.000000      0.006459     -0.003059
      0.00000      8.39741      1.72886        -0.000000     -0.003081      0.001459
      4.97156      8.42505      1.71577        -0.000000     -0.006459      0.003059
      2.48054      7.57040      0.58931        -0.001738     -0.006193     -0.002442
      7.46258      8.75503      3.09072         0.001738     -0.002034      0.006338
      7.45210     11.68412      1.70354        -0.001738      0.006193      0.002442
      2.49102     16.52487      2.61372         0.001738      0.002034     -0.006338
      5.00141     14.19198      1.43634        -0.000196     -0.000232     -0.001712
      0.02985      5.06254      0.85651        -0.000196      0.000232      0.001712
      9.91327     14.16304      1.45004         0.000196     -0.001178     -0.001264
      4.94171      5.09147      0.84281         0.000196      0.001178      0.001264
 -----------------------------------------------------------------------------------
    total drift:                               -0.000230      0.000605      0.000799
```

Its 28 atoms have −288.9222 eV, or −10.31865 eV each, and its largest force is 0.009 eV/Å. Those leftover forces are taken off the slab's, and the work that they do is added back to its energy, so that only the face moves the atoms.

The slab's point 1:

```
       N       E                     dE             d eps       ncg     rms          rms(c)
DAV:   1    -0.856513508636E+03   -0.85651E+03   -0.19703E-02  4208   0.171E+00    0.825E-01
DAV:   2    -0.856509900303E+03    0.36083E-02   -0.10967E-02  4192   0.118E+00    0.375E-01
DAV:   3    -0.856509839678E+03    0.60625E-04   -0.21795E-03  4888   0.232E-01    0.237E-01
DAV:   4    -0.856509620225E+03    0.21945E-03   -0.85083E-04  4648   0.156E-01    0.146E-01
DAV:   5    -0.856509532113E+03    0.88112E-04   -0.64223E-04  5288   0.136E-01    0.870E-02
DAV:   6    -0.856509517984E+03    0.14129E-04   -0.25035E-04  3976   0.107E-01    0.474E-02
DAV:   7    -0.856509503265E+03    0.14719E-04   -0.18047E-04  3552   0.429E-02    0.459E-02
DAV:   8    -0.856509462797E+03    0.40469E-04   -0.16622E-05  2120   0.359E-02    0.223E-02
DAV:   9    -0.856509436894E+03    0.25902E-04   -0.58013E-05  2576   0.287E-02    0.127E-02
DAV:  10    -0.856509426679E+03    0.10216E-04   -0.30827E-05  2296   0.258E-02
   1 F= -.85650943E+03 E0= -.85650943E+03  d E =-.679336E-19

  FREE ENERGIE OF THE ION-ELECTRON SYSTEM (eV)
  ---------------------------------------------------
  free  energy   TOTEN  =      -856.50942668 eV

  energy  without entropy=     -856.50942668  energy(sigma->0) =     -856.50942668

 POSITION                                       TOTAL-FORCE (eV/Angst)
 -----------------------------------------------------------------------------------
      2.50453     10.44381      9.13041         0.067316     -0.043150      0.075736
      7.01464      1.71201      9.40971        -0.150466     -0.050636      0.028043
      2.57666      4.62727     10.31089         0.134240      0.124114      0.179738
      7.51835      9.33775     11.21811        -0.346350     -0.077226      0.371790
      2.54679      1.53468     11.91877        -0.098702      0.104591      0.089700
      7.39633      6.29500     12.65912        -0.161936      0.507983      0.441106
      2.42477     10.60282     13.88936        -0.161936     -0.507983     -0.441106
      7.51835      2.13402     14.62970        -0.098702     -0.104591     -0.089700
      2.54679      7.56007     15.33036        -0.346350      0.077226     -0.371790
      7.54822     12.27055     16.23759         0.134240     -0.124114     -0.179738
      2.04308      1.95669     17.13877        -0.150466      0.050636     -0.028043
      7.47609      6.45401     17.41807         0.067316      0.043150     -0.075736
      1.65289     11.49243      8.74130        -0.075793      0.020985     -0.046635
      3.84648     10.69107      8.96330        -0.083195      0.066272     -0.079945
      6.99065      3.11593      9.23390         0.170837     -0.061688      0.047614
      6.00813      0.93857      8.93368         0.034555      0.078094     -0.033046
      3.43217      4.12194      9.37673         0.047026     -0.042608     -0.163148
      1.96343      9.25324      9.59267         0.059937      0.061880     -0.228648
      6.90839      9.16345     10.01182         0.073238     -0.013517     -0.074816
      8.08716      1.09973     10.09706         0.144731      0.140139     -0.040141
      1.20355      4.53585     10.24034        -0.266608     -0.134029     -0.100660
      1.73296      1.20210     10.81652         0.013387      0.000934     -0.086593
      8.86311      9.20435     11.32056         0.027810      0.055712     -0.155082
      3.09750      5.36923     11.36159         0.023300      0.089629      0.189795
      8.06906      5.50320     11.77530         0.209991     -0.341055     -0.558080
      3.89155      1.66808     11.81633        -0.398129     -0.407827     -0.098450
      6.75686      9.71436     12.33685         0.247500     -0.024603      0.146160
      6.05157      6.45879     12.62082         0.053772     -0.166709     -0.316902
      3.18626      9.97592     12.88915        -0.098102      0.090802      0.588973
      1.87406      1.71675     13.09135         0.133634      0.250839      0.340053
      6.84562      1.95194     13.45712         0.133634     -0.250839     -0.340053
      8.15783      6.92190     13.65932        -0.098102     -0.090802     -0.588973
      1.08001     10.43903     13.92765         0.053772      0.166709      0.316902
      1.78530      7.18346     14.21162         0.247500      0.024603     -0.146160
      8.86311      2.00062     14.73215        -0.398129      0.407827      0.098450
      3.09750     11.39462     14.77318         0.209991      0.341055      0.558080
      8.06906     11.52859     15.18689         0.023300     -0.089629     -0.189795
      3.89155      7.69347     15.22791         0.027810     -0.055712      0.155082
      6.70452      2.46660     15.73195         0.013387     -0.000934      0.086593
      6.17511     12.36197     16.30814        -0.266608      0.134029      0.100660
      3.11560      2.56897     16.45141         0.144731     -0.140139      0.040141
      1.93683      7.73437     16.53666         0.073238      0.013517      0.074816
      6.93499      7.64458     16.95581         0.059937     -0.061880      0.228648
      8.40373     12.77588     17.17175         0.047026      0.042608      0.163148
      1.03656      2.73013     17.61480         0.034555     -0.078094      0.033046
      2.01909      0.55277     17.31458         0.170837      0.061688     -0.047614
      8.81804      6.20675     17.58518        -0.083195     -0.066272      0.079945
      6.62445      5.40539     17.80718        -0.075793     -0.020985      0.046635
      5.32270      9.94325      9.61782        -0.022848      0.015545      0.034655
      5.17128      3.68083      9.38089         0.019484     -0.068563      0.059392
      9.68833      3.61220      9.71329         0.131047      0.120882      0.037570
      1.77713     12.91545      9.82525         0.033548     -0.052137     -0.050892
      7.51226      4.30651     10.53729        -0.097012      0.044666      0.063854
      4.87300      1.29529     10.34763        -0.035340      0.025550      0.056063
      9.87370      1.34811     10.47245        -0.117536     -0.114246      0.013532
      2.49102      9.32114     11.32995         0.006668      0.254005      0.085030
      7.46258      1.55129     11.80694         0.200908      0.092245      0.136171
      4.97156      9.67875     12.69180        -0.028770      0.057988     -0.280218
      0.00000      9.65111     12.70489         0.028591      0.025526     -0.130095
      2.48054      6.39205     12.71712        -0.029857     -0.044397     -0.129114
      7.45210     10.50577     13.83135        -0.029857      0.044397      0.129114
      4.97156      7.24671     13.84358         0.028591     -0.025526      0.130095
      0.00000      7.21907     13.85667        -0.028770     -0.057988      0.280218
      2.49102      2.11740     14.74153         0.200908     -0.092245     -0.136171
      7.46258      7.57668     15.21853         0.006668     -0.254005     -0.085030
      4.90214      2.32059     16.07602        -0.117536      0.114246     -0.013532
      9.84456      2.37340     16.20085        -0.035340     -0.025550     -0.056063
      2.54070     12.59131     16.01118        -0.097012     -0.044666     -0.063854
      6.74869      3.98237     16.72322         0.033548      0.052137      0.050892
      4.71677      0.05650     16.83519         0.131047     -0.120882     -0.037570
      0.19972     13.21699     17.16759         0.019484      0.068563     -0.059392
      0.35114      6.95457     16.93065        -0.022848     -0.015545     -0.034655
      4.01339     12.92210      7.48858         0.039674     -0.097508      0.082314
      8.92783     11.09656      9.20686        -0.014976     -0.059247      0.027253
      4.91282      6.92737     10.08283         0.039701      0.039360      0.025665
      0.18021      7.11036     10.10226        -0.034660      0.100794      0.038442
      4.94171      3.91313     12.97062        -0.081498      0.233522     -0.032019
      0.02985      3.88419     12.98432         0.200886      0.284864      0.070618
      5.00141     13.01363     13.56415         0.200886     -0.284864     -0.070618
      9.91327     12.98469     13.57786        -0.081498     -0.233522      0.032019
      5.15177      9.78746     16.44621        -0.034660     -0.100794     -0.038442
      9.88438      9.97045     16.46564         0.039701     -0.039360     -0.025665
      3.95627      5.80126     17.34162        -0.014976      0.059247     -0.027253
      8.98496      3.97572     19.05989         0.039674      0.097508     -0.082314
 -----------------------------------------------------------------------------------
    total drift:                                0.086290      0.005884      0.000703
```

The slab's point 2, which is its lowest:

```
       N       E                     dE             d eps       ncg     rms          rms(c)
DAV:   1    -0.854171118778E+03   -0.85417E+03   -0.54471E+02  3376   0.582E+01    0.731E+00
DAV:   2    -0.856492478388E+03   -0.23214E+01   -0.22034E+01  4608   0.166E+01    0.288E+00
DAV:   3    -0.856557489193E+03   -0.65011E-01   -0.79680E-01  4592   0.337E+00    0.193E+00
DAV:   4    -0.856559059356E+03   -0.15702E-02   -0.13667E-01  5800   0.117E+00    0.149E+00
DAV:   5    -0.856555314465E+03    0.37449E-02   -0.21882E-02  5600   0.478E-01    0.120E+00
DAV:   6    -0.856555462878E+03   -0.14841E-03   -0.60709E-03  5408   0.241E-01    0.942E-01
DAV:   7    -0.856557721679E+03   -0.22588E-02   -0.13999E-02  3744   0.372E-01    0.331E-01
DAV:   8    -0.856559361494E+03   -0.16398E-02   -0.10731E-02  5408   0.273E-01    0.303E-01
DAV:   9    -0.856559415233E+03   -0.53739E-04   -0.11341E-03  4832   0.101E-01    0.317E-01
DAV:  10    -0.856559430350E+03   -0.15117E-04   -0.76527E-05  3000   0.339E-02
   1 F= -.85655943E+03 E0= -.85655943E+03  d E =-.228473E-11

  FREE ENERGIE OF THE ION-ELECTRON SYSTEM (eV)
  ---------------------------------------------------
  free  energy   TOTEN  =      -856.55943035 eV

  energy  without entropy=     -856.55943035  energy(sigma->0) =     -856.55943035

 POSITION                                       TOTAL-FORCE (eV/Angst)
 -----------------------------------------------------------------------------------
      2.52247     10.45430      9.11946         0.007487      0.007456     -0.009734
      7.03431      1.72268      9.41366        -0.005421      0.007405     -0.020737
      2.60061      4.63430     10.29705         0.002199      0.015222      0.001063
      7.51835      9.33775     11.21811        -0.335145     -0.068997      0.345981
      2.54679      1.53468     11.91877        -0.097300      0.007302     -0.007854
      7.39633      6.29500     12.65912        -0.152824      0.493313      0.440737
      2.42477     10.60282     13.88936        -0.152824     -0.493313     -0.440737
      7.51835      2.13402     14.62970        -0.097300     -0.007302      0.007854
      2.54679      7.56007     15.33036        -0.335145      0.068997     -0.345981
      7.57217     12.26352     16.25142         0.002199     -0.015222     -0.001063
      2.06274      1.94602     17.13482        -0.005421     -0.007405      0.020737
      7.49403      6.44352     17.42902         0.007487     -0.007456      0.009734
      1.66146     11.48942      8.70885         0.002860     -0.010181     -0.050479
      3.86154     10.72176      8.97565         0.023298      0.040042      0.016205
      7.04809      3.12343      9.22720         0.042398      0.003811     -0.005087
      6.01669      0.97147      8.93319        -0.015661      0.043378      0.003578
      3.47741      4.14195      9.36746         0.036305      0.026861     -0.002791
      1.99440      9.25670      9.56942         0.023768      0.002022     -0.011761
      6.91673      9.16194     10.00675         0.001746      0.008139     -0.001857
      8.10204      1.10480     10.09916         0.013887      0.012183      0.014665
      1.22538      4.53071     10.18963         0.023727     -0.001176     -0.059210
      1.74249      1.18773     10.81065         0.005395     -0.013402     -0.007975
      8.86311      9.20435     11.32056         0.049803      0.057542     -0.102385
      3.09750      5.36923     11.36159         0.022321      0.103313      0.195287
      8.06906      5.50320     11.77530         0.203297     -0.221548     -0.427284
      3.89155      1.66808     11.81633        -0.402187     -0.357537     -0.023590
      6.75686      9.71436     12.33685         0.244271     -0.044335      0.102018
      6.05157      6.45879     12.62082         0.053684     -0.156944     -0.293897
      3.18626      9.97592     12.88915        -0.112352      0.081722      0.585179
      1.87406      1.71675     13.09135         0.102466      0.252818      0.267738
      6.84562      1.95194     13.45712         0.102466     -0.252818     -0.267738
      8.15783      6.92190     13.65932        -0.112352     -0.081722     -0.585179
      1.08001     10.43903     13.92765         0.053684      0.156944      0.293897
      1.78530      7.18346     14.21162         0.244271      0.044335     -0.102018
      8.86311      2.00062     14.73215        -0.402187      0.357537      0.023590
      3.09750     11.39462     14.77318         0.203297      0.221548      0.427284
      8.06906     11.52859     15.18689         0.022321     -0.103313     -0.195287
      3.89155      7.69347     15.22791         0.049803     -0.057542      0.102385
      6.71405      2.48096     15.73783         0.005395      0.013402      0.007975
      6.19694     12.36711     16.35885         0.023727      0.001176      0.059210
      3.13048      2.56390     16.44931         0.013887     -0.012183     -0.014665
      1.94517      7.73588     16.54172         0.001746     -0.008139      0.001857
      6.96596      7.64112     16.97906         0.023768     -0.002022      0.011761
      8.44897     12.75587     17.18102         0.036305     -0.026861      0.002791
      1.04513      2.69723     17.61528        -0.015661     -0.043378     -0.003578
      2.07653      0.54527     17.32128         0.042398     -0.003811      0.005087
      8.83310      6.17606     17.57282         0.023298     -0.040042     -0.016205
      6.63303      5.40840     17.83963         0.002860      0.010181      0.050479
      5.33155      9.95851      9.62961        -0.005591      0.001555     -0.008819
      5.21513      3.68293      9.39343        -0.015433      0.019349     -0.006881
      9.69718      3.61444      9.72165        -0.020221      0.000809     -0.027118
      1.79082     12.91070      9.79658         0.006058      0.016127      0.013556
      7.51076      4.31093     10.54652        -0.009373      0.000294     -0.014315
      4.88176      1.32054     10.35176        -0.004991     -0.014918     -0.003141
      9.88151      1.32676     10.47327        -0.013609     -0.009318      0.002962
      2.49102      9.32114     11.32995         0.001109      0.262148     -0.111756
      7.46258      1.55129     11.80694         0.213543      0.093866      0.115480
      4.97156      9.67875     12.69180        -0.036984      0.061830     -0.284924
      0.00000      9.65111     12.70489         0.034807      0.028890     -0.121209
      2.48054      6.39205     12.71712        -0.032864     -0.053862     -0.149141
      7.45210     10.50577     13.83135        -0.032864      0.053862      0.149141
      4.97156      7.24671     13.84358         0.034807     -0.028890      0.121209
      0.00000      7.21907     13.85667        -0.036984     -0.061830      0.284924
      2.49102      2.11740     14.74153         0.213543     -0.093866     -0.115480
      7.46258      7.57668     15.21853         0.001109     -0.262148      0.111756
      4.90994      2.34194     16.07521        -0.013609      0.009318     -0.002962
      9.85333      2.34815     16.19672        -0.004991      0.014918      0.003141
      2.53920     12.58689     16.00195        -0.009373     -0.000294      0.014315
      6.76238      3.98712     16.75190         0.006058     -0.016127     -0.013556
      4.72562      0.05425     16.82683        -0.020221     -0.000809      0.027118
      0.24357     13.21489     17.15505        -0.015433     -0.019349      0.006881
      0.35999      6.93931     16.91887        -0.005591     -0.001555      0.008819
      4.07770     12.89731      7.50158         0.015923     -0.023668      0.005457
      8.96481     11.01595      9.17662         0.008742     -0.012261     -0.011973
      4.93070      6.94030     10.09430         0.004755     -0.005967     -0.003556
      0.18851      7.12801     10.12106         0.000559     -0.007964      0.000716
      4.94171      3.91313     12.97062        -0.084442      0.220987     -0.030358
      0.02985      3.88419     12.98432         0.199990      0.259791      0.069303
      5.00141     13.01363     13.56415         0.199990     -0.259791     -0.069303
      9.91327     12.98469     13.57786        -0.084442     -0.220987      0.030358
      5.16007      9.76981     16.42741         0.000559      0.007964     -0.000716
      9.90227      9.95752     16.45417         0.004755      0.005967      0.003556
      3.99325      5.88187     17.37186         0.008742      0.012261      0.011973
      9.04926      4.00051     19.04689         0.015923      0.023668     -0.005457
 -----------------------------------------------------------------------------------
    total drift:                                0.448712      0.008323      0.001470
```

For each point the relaxation's driver returned the following. Its force is the largest on a free atom, after the crystal's are taken off.

| Point | Energy (eV) | Work added back (eV) | Largest force (eV/Å) | Surface energy (J/m²) | Expected further fall (J/m²) | Electronic cycles |
| --- | --- | --- | --- | --- | --- | --- |
| 1 | −856.5094 | −0.0033 | 0.317 | 0.6245 | 0.0029 | 10 |
| 2 | −856.5594 | −0.0032 | 0.063 | 0.6214 | 0.0017 | 10 |

At the lowest point, γ = (E_slab + W − N e_crystal)/2A = (−856.5594 + (−0.0032) − 84 × (−10.31865))/(2 × 131.54) = 0.03879 eV/Å², or 0.621 J/m². PET-MAD gave 0.656. The largest force on a held atom is 0.68 eV/Å. The relaxation ends here, since a further step is expected to gain under 0.004 J/m².

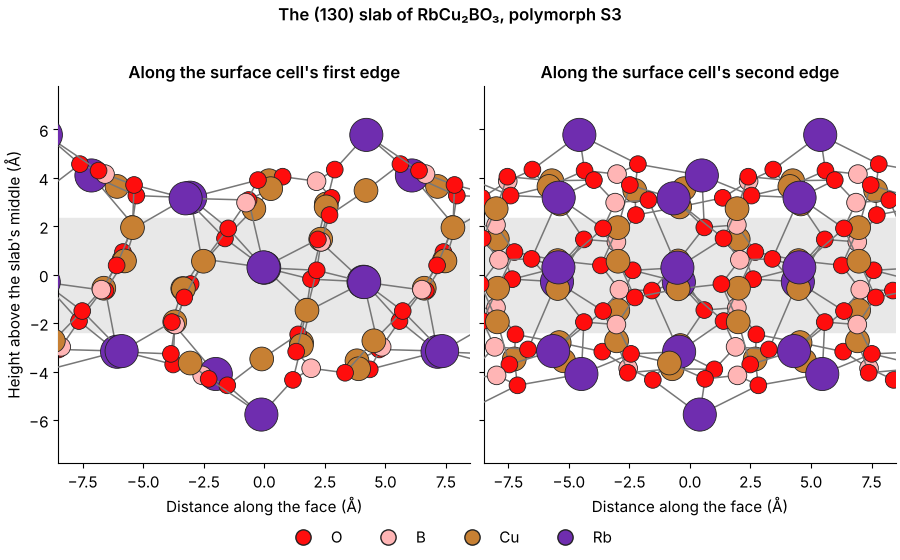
The (130) slab at its lowest point in DFT, seen edge on from two directions, with vacuum above and below. The grey band spans the atoms that were held where the crystal has them.

To test the thickness, the same cut is relaxed in PET-MAD with more repeats and a deeper skin of free atoms, in the cut's own symmetry. It returned:

| Atoms | Thickness (Å) | Energy (eV) | Crystal's energy per atom (eV) | γ (J/m²) |
| --- | --- | --- | --- | --- |
| 84 | 10.65 | −527.4153 | −6.406625 | 0.6542 |
| 112 | 14.06 | −702.5023 | −6.406625 | 0.9159 |

Once relaxed it has Rb outermost. The atom that moved most is Rb 73, by 2.85 Å. The atoms are numbered in the order of VASP's output. In the table x and y lie in the face and z is the height above the slab's middle, all in Å. The move is from the atom's place in the crystal, and a positive outward move is away from the middle. Neighbours are counted out to the bonds' cutoffs.

| Atom | x | y | z | Move | Outward | Neighbours in the crystal, as cut and relaxed |
| --- | --- | --- | --- | --- | --- | --- |
| B 1 | 2.522 | 10.454 | −4.155 | 1.822 | −0.612 | 3, 2, 3 |
| B 2 | 7.034 | 1.723 | −3.861 | 1.507 | −0.166 | 3, 2, 3 |
| B 3 | 2.601 | 4.634 | −2.977 | 0.258 | +0.181 | 3, 3, 3 |
| B 4 | 7.518 | 9.338 | −2.056 | held |  | 3, 3, 3 |
| B 5 | 2.547 | 1.535 | −1.355 | held |  | 3, 3, 3 |
| B 6 | 7.396 | 6.295 | −0.615 | held |  | 3, 3, 3 |
| B 7 | 2.425 | 10.603 | 0.615 | held |  | 3, 3, 3 |
| B 8 | 7.518 | 2.134 | 1.355 | held |  | 3, 3, 3 |
| B 9 | 2.547 | 7.560 | 2.056 | held |  | 3, 3, 3 |
| B 10 | 7.572 | 12.264 | 2.977 | 0.258 | +0.181 | 3, 3, 3 |
| B 11 | 2.063 | 1.946 | 3.861 | 1.507 | −0.166 | 3, 2, 3 |
| B 12 | 7.494 | 6.444 | 4.155 | 1.822 | −0.612 | 3, 2, 3 |
| O 13 | 1.661 | 11.489 | −4.565 | 1.952 | −0.759 | 4, 2, 4 |
| O 14 | 3.862 | 10.722 | −4.299 | 1.936 | −0.571 | 4, 3, 3 |
| O 15 | 7.048 | 3.123 | −4.047 | 0.704 | −0.302 | 3, 2, 3 |
| O 16 | 6.017 | 0.971 | −4.341 | 0.606 | +0.276 | 4, 3, 3 |
| O 17 | 3.477 | 4.142 | −3.907 | 0.365 | +0.110 | 3, 2, 3 |
| O 18 | 1.994 | 9.257 | −3.705 | 0.374 | +0.110 | 4, 4, 3 |
| O 19 | 6.917 | 9.162 | −3.267 | 0.081 | +0.039 | 4, 4, 4 |
| O 20 | 8.102 | 1.105 | −3.175 | 0.262 | +0.149 | 3, 3, 3 |
| O 21 | 1.225 | 4.531 | −3.085 | 0.376 | +0.326 | 4, 4, 4 |
| O 22 | 1.742 | 1.188 | −2.464 | 0.053 | −0.011 | 3, 3, 3 |
| O 23 | 8.863 | 9.204 | −1.954 | held |  | 4, 4, 4 |
| O 24 | 3.098 | 5.369 | −1.913 | held |  | 4, 4, 4 |
| O 25 | 8.069 | 5.503 | −1.499 | held |  | 4, 4, 4 |
| O 26 | 3.892 | 1.668 | −1.458 | held |  | 4, 4, 4 |
| O 27 | 6.757 | 9.714 | −0.937 | held |  | 3, 3, 3 |
| O 28 | 6.052 | 6.459 | −0.653 | held |  | 4, 4, 4 |
| O 29 | 3.186 | 9.976 | −0.385 | held |  | 3, 3, 3 |
| O 30 | 1.874 | 1.717 | −0.183 | held |  | 4, 4, 4 |
| O 31 | 6.846 | 1.952 | 0.183 | held |  | 4, 4, 4 |
| O 32 | 8.158 | 6.922 | 0.385 | held |  | 3, 3, 3 |
| O 33 | 1.080 | 10.439 | 0.653 | held |  | 4, 4, 4 |
| O 34 | 1.785 | 7.183 | 0.937 | held |  | 3, 3, 3 |
| O 35 | 8.863 | 2.001 | 1.458 | held |  | 4, 4, 4 |
| O 36 | 3.098 | 11.395 | 1.499 | held |  | 4, 4, 4 |
| O 37 | 8.069 | 11.529 | 1.913 | held |  | 4, 4, 4 |
| O 38 | 3.892 | 7.693 | 1.954 | held |  | 4, 4, 4 |
| O 39 | 6.714 | 2.481 | 2.464 | 0.053 | −0.011 | 3, 3, 3 |
| O 40 | 6.197 | 12.367 | 3.085 | 0.376 | +0.326 | 4, 4, 4 |
| O 41 | 3.130 | 2.564 | 3.175 | 0.262 | +0.149 | 3, 3, 3 |
| O 42 | 1.945 | 7.736 | 3.267 | 0.081 | +0.039 | 4, 4, 4 |
| O 43 | 6.966 | 7.641 | 3.705 | 0.374 | +0.110 | 4, 4, 3 |
| O 44 | 8.449 | 12.756 | 3.907 | 0.365 | +0.110 | 3, 2, 3 |
| O 45 | 1.045 | 2.697 | 4.341 | 0.606 | +0.276 | 4, 3, 3 |
| O 46 | 2.077 | 13.774 | 4.047 | 0.704 | −0.302 | 3, 2, 3 |
| O 47 | 8.833 | 6.176 | 4.299 | 1.936 | −0.571 | 4, 3, 3 |
| O 48 | 6.633 | 5.408 | 4.565 | 1.952 | −0.759 | 4, 2, 4 |
| Cu 49 | 5.332 | 9.959 | −3.645 | 2.741 | −1.234 | 2, 1, 2 |
| Cu 50 | 5.215 | 3.683 | −3.881 | 0.270 | −0.113 | 2, 2, 2 |
| Cu 51 | −0.246 | 3.614 | −3.553 | 0.494 | −0.428 | 2, 1, 1 |
| Cu 52 | 1.791 | −0.318 | −3.478 | 1.089 | −0.491 | 2, 2, 2 |
| Cu 53 | 7.511 | 4.311 | −2.728 | 0.220 | −0.127 | 2, 2, 2 |
| Cu 54 | 4.882 | 1.321 | −2.922 | 0.156 | +0.080 | 2, 2, 2 |
| Cu 55 | −0.062 | 1.327 | −2.801 | 0.149 | −0.028 | 2, 2, 2 |
| Cu 56 | 2.491 | 9.321 | −1.944 | held |  | 2, 2, 2 |
| Cu 57 | 7.463 | 1.551 | −1.467 | held |  | 2, 2, 2 |
| Cu 58 | 4.972 | 9.679 | −0.582 | held |  | 2, 2, 2 |
| Cu 59 | 0.000 | 9.651 | −0.569 | held |  | 2, 2, 2 |
| Cu 60 | 2.481 | 6.392 | −0.557 | held |  | 2, 2, 2 |
| Cu 61 | 7.452 | 10.506 | 0.557 | held |  | 2, 2, 2 |
| Cu 62 | 4.972 | 7.247 | 0.569 | held |  | 2, 2, 2 |
| Cu 63 | 0.000 | 7.219 | 0.582 | held |  | 2, 2, 2 |
| Cu 64 | 2.491 | 2.117 | 1.467 | held |  | 2, 2, 2 |
| Cu 65 | 7.463 | 7.577 | 1.944 | held |  | 2, 2, 2 |
| Cu 66 | 4.910 | 2.342 | 2.801 | 0.149 | −0.028 | 2, 2, 2 |
| Cu 67 | −0.090 | 2.348 | 2.922 | 0.156 | +0.080 | 2, 2, 2 |
| Cu 68 | 2.539 | 12.587 | 2.728 | 0.220 | −0.127 | 2, 2, 2 |
| Cu 69 | 6.762 | 3.987 | 3.478 | 1.089 | −0.491 | 2, 2, 2 |
| Cu 70 | 4.726 | 0.054 | 3.553 | 0.494 | −0.428 | 2, 1, 1 |
| Cu 71 | 0.244 | −0.014 | 3.881 | 0.270 | −0.113 | 2, 2, 2 |
| Cu 72 | 0.360 | 6.939 | 3.645 | 2.741 | −1.234 | 2, 1, 2 |
| Rb 73 | 4.078 | 12.897 | −5.773 | 2.855 | +2.057 | 4, 4, 3 |
| Rb 74 | −0.978 | 11.016 | −4.098 | 1.086 | +0.396 | 4, 2, 3 |
| Rb 75 | 4.931 | 6.940 | −3.180 | 0.103 | +0.058 | 4, 4, 4 |
| Rb 76 | 10.132 | 7.128 | −3.153 | 0.280 | +0.045 | 4, 4, 4 |
| Rb 77 | 4.942 | 3.913 | −0.304 | held |  | 4, 4, 4 |
| Rb 78 | 0.030 | 3.884 | −0.290 | held |  | 4, 4, 4 |
| Rb 79 | 5.001 | 13.014 | 0.290 | held |  | 4, 4, 4 |
| Rb 80 | 9.913 | 12.985 | 0.304 | held |  | 4, 4, 4 |
| Rb 81 | 5.160 | 9.770 | 3.153 | 0.280 | +0.045 | 4, 4, 4 |
| Rb 82 | −0.041 | 9.958 | 3.180 | 0.103 | +0.058 | 4, 4, 4 |
| Rb 83 | 3.993 | 5.882 | 4.098 | 1.086 | +0.396 | 4, 2, 3 |
| Rb 84 | 9.049 | 4.001 | 5.773 | 2.855 | +2.057 | 4, 4, 3 |

These are the cut slab's bonds that have an atom within 2 Å of the outermost ones, with the same pairs of atoms after relaxing.

| Bond | Count | Mean and range as cut (Å) | Relaxed (Å) |
| --- | --- | --- | --- |
| B–O | 10 | 1.377 (1.36 to 1.40) | 1.378 (1.35 to 1.41) |
| Cu–O | 10 | 1.818 (1.81 to 1.83) | 1.840 (1.79 to 1.92) |
| Rb–O | 14 | 2.800 (2.73 to 2.85) | 3.445 (2.64 to 5.32) |

No surface stress is taken from this slab, since a held atom is under more than 0.5 eV/Å or has lost a neighbour.

By Tersoff and Hamann's rule, an STM's current follows the density of the states between the Fermi level and the bias, at the tip. The tip is set to follow the density that those states have on average 2.5 Å above the outermost atom, or 8 times their largest near 5 Å if that is more. From VASP's partial densities the program returned:

| States | Window on the slab's zero (eV) | Levels in it | Density followed (e/Å³) | Lowest and highest tip (Å) | Corrugation (Å) |
| --- | --- | --- | --- | --- | --- |
| filled | −1.43 to −0.92 | 10 | 1.33e−05 | −1.83 and 1.66 | at least 3.49 |
| empty | 0.09 to 0.60 | 8 | 1.46e−05 | −1.70 and 3.34 | at least 5.04 |

The tip is kept between −2.0 and 5 Å. An image that rests on few levels depends on the k-mesh. A crystal with a gap would have to be doped, or be a thin film on a conductor, to be imaged.

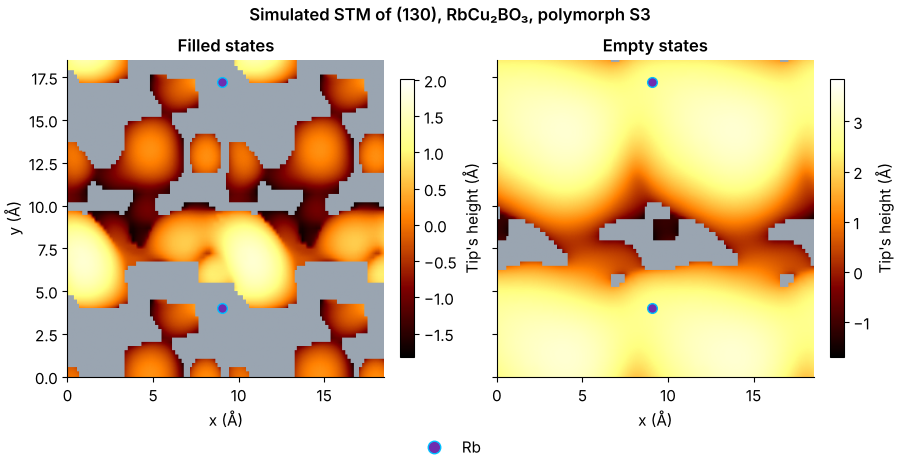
The (130) slab's upper side in a simulated constant-current STM, from its filled and empty states within 0.5 eV of the gap. Heights are from the outermost atom, and the atoms within 1.2 Å of that are marked in the left half. In the grey areas the tip came within 1.5 Å of an atom, or within 0.15 Å of its lowest allowed height, before it reached that current, and gaps of under about 1 Å between such areas are grey too.

### What the slabs give

| Face | DFT (J/m²) | PET-MAD (J/m²) | Ratio | 2γ in DFT (meV/Å²) |
| --- | --- | --- | --- | --- |
| (100) | 0.386 | 0.420 | 0.92 | 48.2 |
| (001) | 0.522 | 0.583 | 0.90 | 65.2 |
| (130) | 0.621 | 0.656 | 0.95 | 77.6 |

The errors of (100) in J/m² are 0.000 for further relaxation, 0.003 for the thickness and 0.000 for the mesh, which combine as √(0.000² + 0.003² + 0.000²) = 0.003 (rounded up to 0.01). The errors of (001) in J/m² are 0.002 for further relaxation, 0.006 for the thickness and 0.000 for the mesh, which combine as √(0.002² + 0.006² + 0.000²) = 0.006. The errors of (130) in J/m² are 0.002 for further relaxation, 0.262 for the thickness and 0.000 for the mesh, which combine as √(0.002² + 0.262² + 0.000²) = 0.262. The mesh's was found on (001), and is taken for every face. The error bars cover further relaxation, the thickness and the mesh. They don't cover the functional's own error.

The least work that parts the crystal along (100) is that of making two faces, 2γ = 0.772 J/m². A real crack takes more.

### Result

Of the 3 faces calculated in r²SCAN+rVV10, the lowest is (100) at 0.39 ± 0.01 J/m², with Rb outermost. Its cut breaks 8 Rb–O bonds in each surface cell. Making two such faces takes 2γ = 0.77 J/m², or 48 meV/Å². Next come (001) at 0.52 ± 0.01 and (130) at 0.62 ± 0.26 J/m². Within the error bars (100) ties with (130). PET-MAD gives 0.42, 0.58 and 0.66 for these. The error bars cover further relaxation, the thickness and the mesh. They don't cover the functional's own error. In PET-MAD the 10 faces run from 0.42 to 1.05 J/m².

By PET-MAD's energies the equilibrium crystal has the most area on (100) (34% of its area), (001) (26%) and (130) (18%), with a mean of 0.56 J/m².

### Limits

The faces are clean, in vacuum and at 0 K, and have the crystal's own composition. A rearrangement that one shake missed, a reconstruction in a larger cell, another termination or adsorbed molecules could lower them. The two sides of (001) differ, so its energy is their mean. In PET-MAD an atom moves over 2 Å on (021) and (112), which may be a reaction. DFT didn't check that, and the ranking depends on it.

## Band edges against the vacuum of RbCu₂BO₃, polymorph S3

### Set-up

The slabs are cut from polymorph S3, as DFT relaxed it. The slabs are those of the surface energies, with the same indices.

A crystal's levels have no zero of their own, so a slab ties them to the vacuum. A thin slab's own levels are moved by its faces and by confinement, so the crystal's edges are carried into it instead, by the potential at the cores of the atoms in its middle. The ionisation energy runs from the valence top to the vacuum, and the electron affinity from the conduction bottom. Both depend on the face, through its dipole.

### The crystal

In r²SCAN+rVV10 on a 4×4×3 mesh, VASP printed the potential at each atom's core, and the levels at the k-points of the two edges:

```
 average (electrostatic) potential at core
       1 -31.8441       2 -31.8441       3 -31.8441       4 -31.8441       5-121.9856
       6-121.9856       7-122.9019       8-121.8685       9-121.8685      10-122.9019
      11-122.9019      12-121.8685      13-122.9019      14-121.8685      15-121.9856
      16-121.9856      17 -62.1696      18 -61.9047      19 -62.1696      20 -61.9047
      21 -61.9890      22 -61.9890      23 -61.9890      24 -61.9890      25 -58.4696
      26 -58.4696      27 -58.4696      28 -58.4696

 k-point     1 :       0.0000    0.0000    0.0000
  band No.  band energies     occupation 
    102       1.4647      2.00000
    103       1.5144      2.00000
    104       2.2001      2.00000
    105       4.0455      0.00000
    106       4.8169      0.00000
    107       5.0147      0.00000
```

The highest filled level is 2.200 eV and the lowest empty one 4.045, on the crystal's own zero. The band structure of this state, which has more k-points and is given with its DFT results, found its top 0.001 eV above the mesh's, so at 2.201 eV, and a gap of 1.845.

### The (100) face

The slab has 84 atoms in 3 repeats of the crystal, and as cut is 12.0 Å thick. No thicker one was run in DFT.

This is VASP's electrostatic energy of an electron, averaged over planes, on the slab's own zero. Each pair is a height above the slab's middle in Å and the energy in eV.

```
−13.44 1.936; −12.94 1.937; −12.44 1.937; −11.94 1.938; −11.44 1.939; −10.94 1.941; −10.44 1.943; −9.94 1.945; −9.44 1.947; −8.94 1.950; −8.44 1.952; −7.94 1.951; −7.44 1.934; −6.94 1.804; −6.44 1.121; −5.94 0.402; −5.44 0.608; −4.94 −0.866; −4.44 −5.067; −3.94 −6.998; −3.44 −4.745; −2.94 −0.351; −2.44 −0.753; −1.94 −1.683; −1.44 −0.497; −0.94 −0.898; −0.44 −5.397; 0.06 −6.778; 0.56 −4.589; 1.06 −0.284; 1.56 −0.820; 2.06 −1.667; 2.56 −0.430; 3.06 −1.000; 3.56 −5.686; 4.06 −6.741; 4.56 −4.429; 5.06 −0.066; 5.56 0.538; 6.06 0.487; 6.56 1.333; 7.06 1.858; 7.56 1.942; 8.06 1.952; 8.56 1.952; 9.06 1.949; 9.56 1.947; 10.06 1.945; 10.56 1.942; 11.06 1.941; 11.56 1.939; 12.06 1.938; 12.56 1.937; 13.06 1.937; 13.56 1.936
```

The vacuum level, read 1.5 Å from the cell's edge, is 1.937 eV. It changes by 0.002 eV over the next 0.7 Å inward.

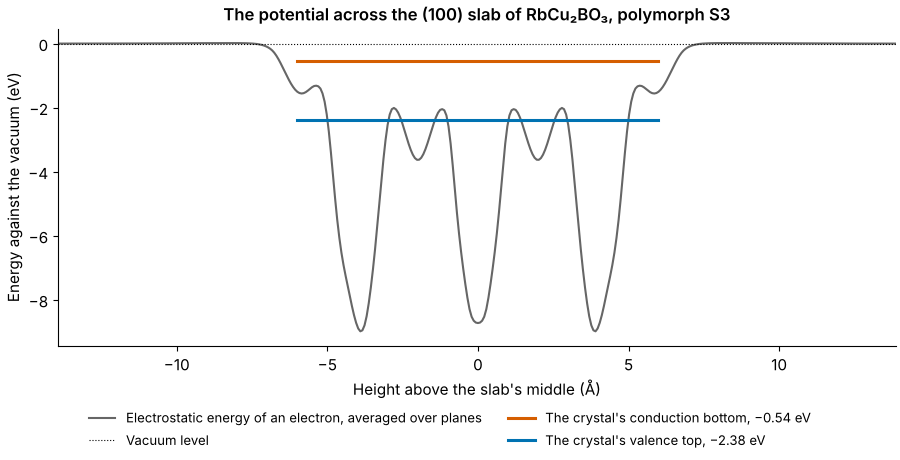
The potential across the (100) slab in r²SCAN+rVV10, with the crystal's band edges placed on it.

VASP printed the potential at each atom's core, and the levels at the k-points of the slab's highest filled one and its lowest empty one:

```
 average (electrostatic) potential at core
       1 -34.6104       2 -34.6636       3 -34.4670       4 -34.4603       5 -34.4978
       6 -34.4702       7 -34.4702       8 -34.4978       9 -34.4603      10 -34.4670
      11 -34.6635      12 -34.6104      13-124.4741      14-124.7447      15-125.8125
      16-125.8383      17-124.5739      18-124.7159      19-124.7968      20-124.6115
      21-125.5423      22-125.4724      23-124.6144      24-124.3198      25-124.5583
      26-124.4717      27-125.5391      28-125.5326      29-124.6265      30-124.6293
      31-124.6293      32-124.6265      33-125.5326      34-125.5391      35-124.4716
      36-124.5583      37-124.3198      38-124.6144      39-125.4723      40-125.5422
      41-124.6115      42-124.7968      43-124.7159      44-124.5739      45-125.8382
      46-125.8125      47-124.7446      48-124.4740      49 -64.5566      50 -65.1595
      51 -64.7006      52 -64.8390      53 -64.6063      54 -64.5486      55 -64.7405
      56 -64.4287      57 -64.5528      58 -64.7717      59 -64.6357      60 -64.6279
      61 -64.6279      62 -64.6357      63 -64.7717      64 -64.5527      65 -64.4287
      66 -64.7405      67 -64.5486      68 -64.6063      69 -64.8390      70 -64.7006
      71 -65.1595      72 -64.5565      73 -62.5432      74 -62.7075      75 -61.2141
      76 -61.0261      77 -61.3077      78 -61.0352      79 -61.0352      80 -61.3077
      81 -61.0261      82 -61.2141      83 -62.7075      84 -62.5432

 k-point     1 :       0.0000    0.0000    0.0000
  band No.  band energies     occupation 
    310      -0.7847      2.00000
    311      -0.6186      2.00000
    312      -0.4902      2.00000
    313       1.2878      0.00000
    314       1.3400      0.00000
    315       1.5356      0.00000
```

The potential at each atom's core, in eV, is compared with that at the same site of the crystal. The atoms marked as inner give the shift between the two zeros, and the others show how far the face's influence reaches.

| Atom | Height (Å) | In the slab | In the crystal | Shift | Inner |
| --- | --- | --- | --- | --- | --- |
| Rb 74 | −5.85 | −62.708 | −58.470 | −4.238 |  |
| Rb 73 | −5.80 | −62.543 | −58.470 | −4.074 |  |
| O 14 | −4.63 | −124.745 | −121.868 | −2.876 |  |
| Cu 49 | −4.61 | −64.557 | −61.905 | −2.652 |  |
| O 16 | −4.60 | −125.838 | −122.902 | −2.936 |  |
| Cu 50 | −4.52 | −65.159 | −62.170 | −2.990 |  |
| O 15 | −4.44 | −125.812 | −122.902 | −2.911 |  |
| O 13 | −4.42 | −124.474 | −121.868 | −2.606 |  |
| B 1 | −4.36 | −34.610 | −31.844 | −2.766 |  |
| Cu 51 | −4.30 | −64.701 | −61.989 | −2.712 |  |
| B 2 | −4.29 | −34.664 | −31.844 | −2.820 |  |
| Cu 52 | −4.25 | −64.839 | −61.989 | −2.850 |  |
| O 19 | −4.09 | −124.797 | −121.986 | −2.811 |  |
| O 17 | −3.97 | −124.574 | −121.986 | −2.588 |  |
| O 18 | −3.96 | −124.716 | −121.986 | −2.730 |  |
| O 20 | −3.79 | −124.612 | −121.986 | −2.626 |  |
| Cu 54 | −3.79 | −64.549 | −61.989 | −2.560 |  |
| O 21 | −3.73 | −125.542 | −122.902 | −2.640 |  |
| B 4 | −3.70 | −34.460 | −31.844 | −2.616 |  |
| B 3 | −3.66 | −34.467 | −31.844 | −2.623 |  |
| O 23 | −3.61 | −124.614 | −121.868 | −2.746 |  |
| Cu 53 | −3.49 | −64.606 | −61.989 | −2.617 |  |
| O 24 | −3.47 | −124.320 | −121.868 | −2.451 |  |
| O 22 | −3.42 | −125.472 | −122.902 | −2.570 |  |
| Cu 56 | −3.39 | −64.429 | −61.905 | −2.524 |  |
| Cu 55 | −3.36 | −64.740 | −62.170 | −2.571 |  |
| Rb 75 | −2.01 | −61.214 | −58.470 | −2.745 | yes |
| Rb 76 | −2.01 | −61.026 | −58.470 | −2.556 | yes |
| Rb 77 | −1.98 | −61.308 | −58.470 | −2.838 | yes |
| Rb 78 | −1.98 | −61.035 | −58.470 | −2.566 | yes |
| Cu 57 | −0.66 | −64.553 | −61.905 | −2.648 | yes |
| Cu 58 | −0.63 | −64.772 | −62.170 | −2.602 | yes |
| O 25 | −0.47 | −124.558 | −121.868 | −2.690 | yes |
| O 26 | −0.47 | −124.472 | −121.868 | −2.603 | yes |
| O 27 | −0.45 | −125.539 | −122.902 | −2.637 | yes |
| O 28 | −0.45 | −125.533 | −122.902 | −2.631 | yes |
| Cu 59 | −0.37 | −64.636 | −61.989 | −2.647 | yes |
| Cu 60 | −0.37 | −64.628 | −61.989 | −2.639 | yes |
| B 5 | −0.31 | −34.498 | −31.844 | −2.654 | yes |
| B 6 | −0.31 | −34.470 | −31.844 | −2.626 | yes |
| O 29 | −0.03 | −124.626 | −121.986 | −2.641 | yes |
| O 30 | −0.03 | −124.629 | −121.986 | −2.644 | yes |
| O 31 | 0.03 | −124.629 | −121.986 | −2.644 | yes |
| O 32 | 0.03 | −124.626 | −121.986 | −2.641 | yes |
| B 7 | 0.31 | −34.470 | −31.844 | −2.626 | yes |
| B 8 | 0.31 | −34.498 | −31.844 | −2.654 | yes |
| Cu 61 | 0.37 | −64.628 | −61.989 | −2.639 | yes |
| Cu 62 | 0.37 | −64.636 | −61.989 | −2.647 | yes |
| O 33 | 0.45 | −125.533 | −122.902 | −2.631 | yes |
| O 34 | 0.45 | −125.539 | −122.902 | −2.637 | yes |
| O 35 | 0.47 | −124.472 | −121.868 | −2.603 | yes |
| O 36 | 0.47 | −124.558 | −121.868 | −2.690 | yes |
| Cu 63 | 0.63 | −64.772 | −62.170 | −2.602 | yes |
| Cu 64 | 0.66 | −64.553 | −61.905 | −2.648 | yes |
| Rb 79 | 1.98 | −61.035 | −58.470 | −2.566 | yes |
| Rb 80 | 1.98 | −61.308 | −58.470 | −2.838 | yes |
| Rb 81 | 2.01 | −61.026 | −58.470 | −2.556 | yes |
| Rb 82 | 2.01 | −61.214 | −58.470 | −2.745 | yes |
| Cu 66 | 3.36 | −64.740 | −62.170 | −2.571 |  |
| Cu 65 | 3.39 | −64.429 | −61.905 | −2.524 |  |
| O 39 | 3.42 | −125.472 | −122.902 | −2.570 |  |
| O 37 | 3.47 | −124.320 | −121.868 | −2.451 |  |
| Cu 68 | 3.49 | −64.606 | −61.989 | −2.617 |  |
| O 38 | 3.61 | −124.614 | −121.868 | −2.746 |  |
| B 10 | 3.66 | −34.467 | −31.844 | −2.623 |  |
| B 9 | 3.70 | −34.460 | −31.844 | −2.616 |  |
| O 40 | 3.73 | −125.542 | −122.902 | −2.640 |  |
| Cu 67 | 3.79 | −64.549 | −61.989 | −2.560 |  |
| O 41 | 3.79 | −124.612 | −121.986 | −2.626 |  |
| O 43 | 3.96 | −124.716 | −121.986 | −2.730 |  |
| O 44 | 3.97 | −124.574 | −121.986 | −2.588 |  |
| O 42 | 4.09 | −124.797 | −121.986 | −2.811 |  |
| Cu 69 | 4.25 | −64.839 | −61.989 | −2.850 |  |
| B 11 | 4.29 | −34.663 | −31.844 | −2.819 |  |
| Cu 70 | 4.30 | −64.701 | −61.989 | −2.712 |  |
| B 12 | 4.36 | −34.610 | −31.844 | −2.766 |  |
| O 48 | 4.42 | −124.474 | −121.868 | −2.606 |  |
| O 46 | 4.44 | −125.812 | −122.902 | −2.911 |  |
| Cu 71 | 4.52 | −65.159 | −62.170 | −2.990 |  |
| O 45 | 4.60 | −125.838 | −122.902 | −2.936 |  |
| Cu 72 | 4.61 | −64.556 | −61.905 | −2.652 |  |
| O 47 | 4.63 | −124.745 | −121.868 | −2.876 |  |
| Rb 84 | 5.80 | −62.543 | −58.470 | −4.074 |  |
| Rb 83 | 5.85 | −62.708 | −58.470 | −4.238 |  |

The 32 inner atoms' mean shift is −2.648 eV, with a scatter of 0.065.

So the crystal's valence top lies at 2.201 + (−2.648) = −0.447 eV on the slab's zero. The ionisation energy is 1.937 − (−0.447) = 2.384 eV. The electron affinity is that less the gap, 2.384 − 1.845 = 0.539 eV.

At each point of the relaxation the driver returned the mean vacuum level and the held cores' mean potential, in eV.

| Point | Vacuum | Cores | Difference |
| --- | --- | --- | --- |
| 1 | 1.900 | −82.534 | 84.434 |
| 2 | 1.937 | −82.594 | 84.531 |

For both energies the error in eV is 0.065 for the inner cores' scatter, 0.097 for the last step of the relaxation and 0.035 for the mesh, which combine as √(0.065² + 0.097² + 0.035²) = 0.122, with the mesh's taken from (001). The slab's highest filled level lies 0.04 eV below the crystal's valence top. Within the atoms' spheres it is 69% Cu d, 19% O p and 11% Cu s, with 48% on the 62% of the atoms that lie within 2.5 Å of the outermost. The slab's lowest empty level lies 0.11 eV below the crystal's conduction bottom. Within the atoms' spheres it is 56% Cu d, 14% Rb s and 12% O s, with 81% on the 62% of the atoms that lie within 2.5 Å of the outermost.

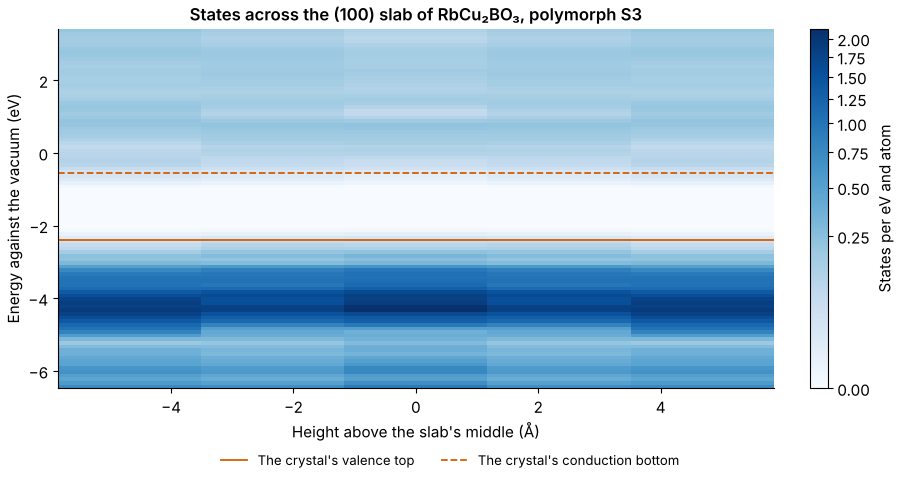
The density of states in slices across the (100) slab in r²SCAN+rVV10, counting only what lies within the atoms' spheres, with each atom shared between its two nearest slices. It comes from a 2×2×1 mesh with each level broadened by a Gaussian of 0.1 eV, so edges are blurred and a wide band can show false dips. The colour scale is stretched at its low end, so that faint states show.

These are the states per eV and atom near the edges, by slices of height in Å, for the upper half of the slab. Energies are in eV from the crystal's valence top.

| Energy | −1.2 to 1.2 | 1.2 to 3.5 | 3.5 to 5.8 |
| --- | --- | --- | --- |
| −2.44 | 0.521 | 0.522 | 1.026 |
| −2.24 | 1.288 | 1.173 | 1.396 |
| −2.04 | 1.662 | 1.507 | 1.810 |
| −1.84 | 2.107 | 1.800 | 1.819 |
| −1.64 | 1.815 | 1.541 | 1.789 |
| −1.44 | 1.645 | 1.516 | 1.377 |
| −1.24 | 1.151 | 0.977 | 1.021 |
| −1.04 | 1.025 | 1.009 | 1.015 |
| −0.84 | 0.960 | 0.874 | 0.757 |
| −0.64 | 0.303 | 0.277 | 0.296 |
| −0.44 | 0.317 | 0.275 | 0.237 |
| −0.24 | 0.128 | 0.134 | 0.090 |
| −0.04 | 0.068 | 0.065 | 0.039 |
| 0.16 | 0.005 | 0.004 | 0.002 |
| 0.36 | 0.000 | 0.000 | 0.000 |
| 0.56 | 0.000 | 0.000 | 0.000 |
| 0.76 | 0.000 | 0.000 | 0.000 |
| 0.96 | 0.000 | 0.000 | 0.000 |
| 1.16 | 0.000 | 0.000 | 0.000 |
| 1.36 | 0.000 | 0.000 | 0.000 |
| 1.56 | 0.001 | 0.002 | 0.004 |
| 1.76 | 0.007 | 0.015 | 0.026 |
| 1.96 | 0.036 | 0.044 | 0.060 |
| 2.16 | 0.060 | 0.079 | 0.113 |
| 2.36 | 0.116 | 0.114 | 0.102 |
| 2.56 | 0.120 | 0.109 | 0.073 |
| 2.76 | 0.171 | 0.168 | 0.130 |
| 2.96 | 0.191 | 0.190 | 0.177 |
| 3.16 | 0.227 | 0.225 | 0.212 |
| 3.36 | 0.112 | 0.142 | 0.192 |
| 3.56 | 0.074 | 0.127 | 0.197 |
| 3.76 | 0.158 | 0.172 | 0.190 |
| 3.96 | 0.154 | 0.149 | 0.140 |
| 4.16 | 0.118 | 0.137 | 0.141 |

### The (001) face

The slab has 56 atoms in 2 repeats of the crystal, and as cut is 19.9 Å thick. No thicker one was run in DFT.

This is VASP's electrostatic energy of an electron, averaged over planes, on the slab's own zero. Each pair is a height above the slab's middle in Å and the energy in eV.

```
−17.42 2.483; −16.92 2.483; −16.42 2.483; −15.92 2.483; −15.42 2.483; −14.92 2.483; −14.42 2.483; −13.92 2.482; −13.42 2.482; −12.92 2.482; −12.42 2.480; −11.92 2.474; −11.42 2.444; −10.92 2.250; −10.42 1.323; −9.92 0.461; −9.42 0.510; −8.92 −0.720; −8.42 −1.304; −7.92 −3.534; −7.42 −3.824; −6.92 −2.772; −6.42 0.130; −5.92 −0.239; −5.42 −3.527; −4.92 −5.523; −4.42 −1.909; −3.92 0.433; −3.42 −0.185; −2.92 −3.534; −2.42 −2.799; −1.92 −3.186; −1.42 0.508; −0.92 −0.121; −0.42 −3.367; 0.08 −5.489; 0.58 −2.035; 1.08 0.343; 1.58 −0.466; 2.08 −3.555; 2.58 −2.833; 3.08 −3.005; 3.58 0.686; 4.08 −0.016; 4.58 −3.339; 5.08 −5.537; 5.58 −2.024; 6.08 0.290; 6.58 −0.531; 7.08 −3.566; 7.58 −3.541; 8.08 −3.303; 8.58 −1.007; 9.08 −0.141; 9.58 0.683; 10.08 0.497; 10.58 1.484; 11.08 2.232; 11.58 2.363; 12.08 2.383; 12.58 2.387; 13.08 2.388; 13.58 2.388; 14.08 2.388; 14.58 2.388; 15.08 2.388; 15.58 2.388; 16.08 2.388; 16.58 2.388; 17.08 2.388; 17.58 2.388
```

The vacuum level, read 1.5 Å from the cell's edge, is 2.483 eV below the slab and 2.388 above it. It changes by 0.000 eV over the next 0.7 Å inward.

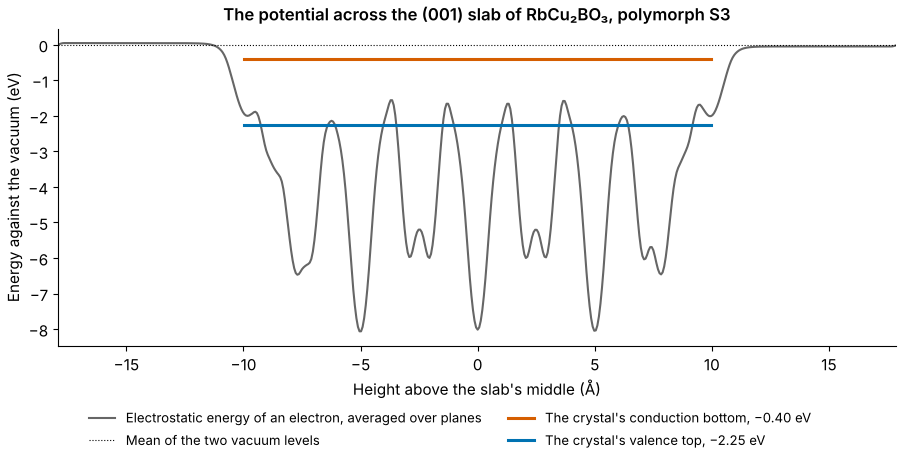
The potential across the (001) slab in r²SCAN+rVV10, with the crystal's band edges placed on it.

VASP printed the potential at each atom's core, and the levels at the k-points of the slab's highest filled one and its lowest empty one:

```
 average (electrostatic) potential at core
       1 -34.0152       2 -34.0446       3 -33.8651       4 -33.8573       5 -33.8565
       6 -33.8599       7 -34.0375       8 -33.9597       9-123.9382      10-124.9574
      11-124.0798      12-124.0796      13-125.0166      14-124.0265      15-123.9048
      16-124.9355      17-123.9871      18-123.9932      19-124.9110      20-123.8781
      21-123.8793      22-124.9101      23-123.9915      24-124.0025      25-124.9268
      26-123.8928      27-124.0184      28-124.9848      29-124.0041      30-124.0321
      31-124.9815      32-123.8965      33 -64.0763      34 -63.9939      35 -63.9875
      36 -64.2820      37 -63.9510      38 -64.0164      39 -63.9917      40 -63.9171
      41 -64.1794      42 -63.9981      43 -64.0041      44 -64.2265      45 -63.9307
      46 -63.9302      47 -63.9284      48 -64.0367      49 -61.6806      50 -60.6634
      51 -60.4336      52 -60.4767      53 -60.4778      54 -60.4577      55 -60.6298
      56 -61.6942

 k-point     1 :       0.0000    0.0000    0.0000
  band No.  band energies     occupation 
    206      -0.3843      2.00000
    207      -0.1710      2.00000
    208       0.0771      2.00000
    209       1.8279      0.00000
    210       1.8644      0.00000
    211       2.1540      0.00000
```

The potential at each atom's core, in eV, is compared with that at the same site of the crystal. The atoms marked as inner give the shift between the two zeros, and the others show how far the face's influence reaches.

| Atom | Height (Å) | In the slab | In the crystal | Shift | Inner |
| --- | --- | --- | --- | --- | --- |
| Rb 49 | −9.84 | −61.681 | −58.470 | −3.211 |  |
| O 9 | −8.90 | −123.938 | −121.868 | −2.070 |  |
| Cu 33 | −8.75 | −64.076 | −62.170 | −1.907 |  |
| O 10 | −8.34 | −124.957 | −122.902 | −2.056 |  |
| O 11 | −7.81 | −124.080 | −121.986 | −2.094 |  |
| Cu 34 | −7.70 | −63.994 | −61.989 | −2.005 |  |
| B 1 | −7.58 | −34.015 | −31.844 | −2.171 |  |
| B 2 | −7.38 | −34.045 | −31.844 | −2.201 |  |
| Cu 35 | −7.27 | −63.987 | −61.989 | −1.998 |  |
| O 12 | −7.07 | −124.080 | −121.986 | −2.094 |  |
| O 13 | −6.68 | −125.017 | −122.902 | −2.115 |  |
| O 14 | −6.11 | −124.026 | −121.868 | −2.158 |  |
| Rb 50 | −5.07 | −60.663 | −58.470 | −2.194 |  |
| Cu 37 | −5.01 | −63.951 | −61.905 | −2.046 |  |
| Rb 51 | −4.99 | −60.434 | −58.470 | −1.964 |  |
| Cu 36 | −4.95 | −64.282 | −62.170 | −2.112 |  |
| O 15 | −3.89 | −123.905 | −121.868 | −2.036 | yes |
| O 16 | −3.19 | −124.936 | −122.902 | −2.034 | yes |
| O 17 | −3.10 | −123.987 | −121.986 | −2.001 | yes |
| B 3 | −2.55 | −33.865 | −31.844 | −2.021 | yes |
| Cu 38 | −2.49 | −64.016 | −61.989 | −2.027 | yes |
| Cu 39 | −2.48 | −63.992 | −61.989 | −2.003 | yes |
| B 4 | −2.42 | −33.857 | −31.844 | −2.013 | yes |
| O 18 | −1.87 | −123.993 | −121.986 | −2.008 | yes |
| O 19 | −1.79 | −124.911 | −122.902 | −2.009 | yes |
| O 20 | −1.08 | −123.878 | −121.868 | −2.010 | yes |
| Rb 52 | −0.03 | −60.477 | −58.470 | −2.007 | yes |
| Cu 40 | 0.00 | −63.917 | −61.905 | −2.012 | yes |
| Cu 41 | 0.00 | −64.179 | −62.170 | −2.010 | yes |
| Rb 53 | 0.03 | −60.478 | −58.470 | −2.008 | yes |
| O 21 | 1.08 | −123.879 | −121.868 | −2.011 | yes |
| O 22 | 1.79 | −124.910 | −122.902 | −2.008 | yes |
| O 23 | 1.87 | −123.992 | −121.986 | −2.006 | yes |
| B 5 | 2.42 | −33.856 | −31.844 | −2.012 | yes |
| Cu 42 | 2.48 | −63.998 | −61.989 | −2.009 | yes |
| Cu 43 | 2.49 | −64.004 | −61.989 | −2.015 | yes |
| B 6 | 2.55 | −33.860 | −31.844 | −2.016 | yes |
| O 24 | 3.10 | −124.002 | −121.986 | −2.017 | yes |
| O 25 | 3.19 | −124.927 | −122.902 | −2.025 | yes |
| O 26 | 3.89 | −123.893 | −121.868 | −2.024 | yes |
| Rb 54 | 4.95 | −60.458 | −58.470 | −1.988 |  |
| Cu 44 | 4.97 | −64.227 | −62.170 | −2.057 |  |
| Cu 45 | 5.02 | −63.931 | −61.905 | −2.026 |  |
| Rb 55 | 5.07 | −60.630 | −58.470 | −2.160 |  |
| O 27 | 6.15 | −124.018 | −121.868 | −2.150 |  |
| O 28 | 6.73 | −124.985 | −122.902 | −2.083 |  |
| O 29 | 6.97 | −124.004 | −121.986 | −2.018 |  |
| Cu 46 | 7.35 | −63.930 | −61.989 | −1.941 |  |
| B 7 | 7.41 | −34.038 | −31.844 | −2.193 |  |
| B 8 | 7.55 | −33.960 | −31.844 | −2.116 |  |
| Cu 47 | 7.63 | −63.928 | −61.989 | −1.939 |  |
| O 30 | 7.92 | −124.032 | −121.986 | −2.046 |  |
| O 31 | 8.30 | −124.981 | −122.902 | −2.080 |  |
| Cu 48 | 8.73 | −64.037 | −61.905 | −2.132 |  |
| O 32 | 8.89 | −123.897 | −121.868 | −2.028 |  |
| Rb 56 | 9.89 | −61.694 | −58.470 | −3.225 |  |

The 24 inner atoms' mean shift is −2.014 eV, with a scatter of 0.009 about a slope that, if it went on, would drop 0.00 eV from the middle to a side.

So the crystal's valence top lies at 2.201 + (−2.014) = 0.187 eV on the slab's zero. The ionisation energy is 2.436 − (0.187) = 2.248 eV, as the mean of 2.30 below and 2.20 above. The electron affinity is that less the gap, 2.248 − 1.845 = 0.403 eV.

To test the mesh, the slab's starting geometry is run on 3×3×1 and on 4×4×1. The cores' potentials and the planar averages, on each in turn:

```
 average (electrostatic) potential at core
       1 -34.0092       2 -33.9864       3 -33.8193       4 -33.8130       5 -33.8107
       6 -33.8137       7 -34.0047       8 -33.9509       9-123.9232      10-124.8811
      11-124.0463      12-124.0633      13-124.9795      14-123.9739      15-123.8522
      16-124.8876      17-123.9475      18-123.9509      19-124.8684      20-123.8347
      21-123.8354      22-124.8684      23-123.9520      24-123.9584      25-124.8757
      26-123.8388      27-123.9699      28-124.9386      29-123.9425      30-123.9793
      31-124.9828      32-123.9116      33 -64.0898      34 -63.9813      35 -63.9626
      36 -64.2170      37 -63.9160      38 -63.9693      39 -63.9533      40 -63.8729
      41 -64.1376      42 -63.9602      43 -63.9581      44 -64.1517      45 -63.8901
      46 -63.8826      47 -63.8742      48 -64.0653      49 -61.7744      50 -60.5654
      51 -60.3813      52 -60.4352      53 -60.4368      54 -60.3751      55 -60.5197
      56 -61.8184

−16.42 2.460; −14.92 2.461; −13.42 2.460; −11.92 2.449; −10.42 1.250; −8.92 −0.520; −7.42 −3.529; −5.92 −0.153; −4.42 −1.918; −2.92 −3.495; −1.42 0.551; 0.08 −5.446; 1.58 −0.425; 3.08 −2.976; 4.58 −3.432; 6.08 0.361; 7.58 −3.510; 9.08 0.039; 10.58 1.388; 12.08 2.298; 13.58 2.305; 15.08 2.306; 16.58 2.306

 average (electrostatic) potential at core
       1 -33.9977       2 -33.9747       3 -33.8098       4 -33.8036       5 -33.8015
       6 -33.8042       7 -33.9930       8 -33.9395       9-123.9108      10-124.8694
      11-124.0331      12-124.0501      13-124.9667      14-123.9611      15-123.8414
      16-124.8776      17-123.9370      18-123.9409      19-124.8593      20-123.8255
      21-123.8259      22-124.8590      23-123.9417      24-123.9474      25-124.8653
      26-123.8274      27-123.9566      28-124.9258      29-123.9285      30-123.9658
      31-124.9704      32-123.8992      33 -64.0783      34 -63.9694      35 -63.9505
      36 -64.2054      37 -63.9046      38 -63.9594      39 -63.9433      40 -63.8635
      41 -64.1281      42 -63.9500      43 -63.9480      44 -64.1399      45 -63.8784
      46 -63.8700      47 -63.8618      48 -64.0538      49 -61.7633      50 -60.5540
      51 -60.3700      52 -60.4264      53 -60.4279      54 -60.3638      55 -60.5083
      56 -61.8077

−16.42 2.437; −14.92 2.441; −13.42 2.448; −11.92 2.450; −10.42 1.259; −8.92 −0.508; −7.42 −3.518; −5.92 −0.143; −4.42 −1.908; −2.92 −3.486; −1.42 0.559; 0.08 −5.438; 1.58 −0.417; 3.08 −2.967; 4.58 −3.422; 6.08 0.372; 7.58 −3.500; 9.08 0.051; 10.58 1.397; 12.08 2.296; 13.58 2.291; 15.08 2.283; 16.58 2.280
```

The vacuum level less the inner cores' mean is 2.383 − (−88.777) = 91.160 eV on the first, and 2.358 − (−88.767) = 91.125 on the second.

At each point of the relaxation the driver returned the mean vacuum level and the held cores' mean potential, in eV.

| Point | Vacuum | Cores | Difference |
| --- | --- | --- | --- |
| 1 | 2.383 | −88.777 | 91.160 |
| 2 | 2.437 | −88.828 | 91.265 |
| 3 | 2.435 | −88.821 | 91.256 |

For both energies the error in eV is 0.009 for the inner cores' scatter, 0.004 for the field inside, 0.009 for the last step of the relaxation and 0.035 for the mesh, which combine as √(0.009² + 0.004² + 0.009² + 0.035²) = 0.037. The slab's highest filled level lies 0.11 eV below the crystal's valence top. Within the atoms' spheres it is 68% Cu d, 20% O p and 11% Cu s, with 4% on the 29% of the atoms that lie within 2.5 Å of the outermost. The slab's lowest empty level lies 0.20 eV below the crystal's conduction bottom. Within the atoms' spheres it is 54% Cu d, 13% Rb s and 12% O p, with 70% on the 29% of the atoms that lie within 2.5 Å of the outermost.

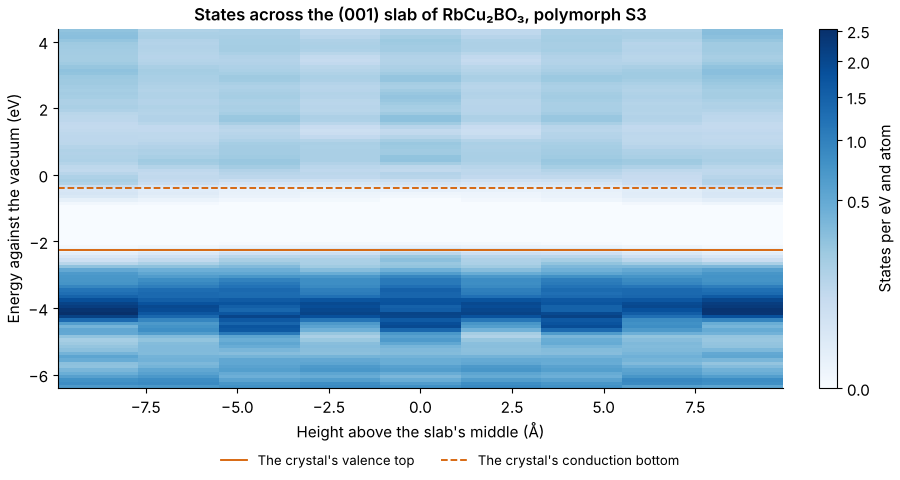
The density of states in slices across the (001) slab in r²SCAN+rVV10, counting only what lies within the atoms' spheres, with each atom shared between its two nearest slices. It comes from a 3×3×1 mesh with each level broadened by a Gaussian of 0.1 eV, so edges are blurred and a wide band can show false dips. The colour scale is stretched at its low end, so that faint states show.

These are the states per eV and atom near the edges, by slices of height in Å. Energies are in eV from the crystal's valence top.

| Energy | −9.9 to −7.7 | −7.7 to −5.5 | −5.5 to −3.3 | −3.3 to −1.1 | −1.1 to 1.1 | 1.1 to 3.3 | 3.3 to 5.5 | 5.5 to 7.7 | 7.7 to 9.9 |
| --- | --- | --- | --- | --- | --- | --- | --- | --- | --- |
| −2.31 | 0.395 | 0.753 | 1.722 | 0.567 | 1.958 | 0.615 | 1.891 | 0.828 | 0.389 |
| −2.11 | 1.346 | 0.936 | 1.671 | 1.162 | 1.633 | 1.140 | 1.671 | 0.850 | 0.961 |
| −1.91 | 2.537 | 1.691 | 1.698 | 2.088 | 2.080 | 2.098 | 1.966 | 1.570 | 2.393 |
| −1.71 | 2.221 | 1.962 | 1.542 | 1.894 | 1.503 | 1.908 | 1.485 | 1.994 | 2.278 |
| −1.51 | 1.856 | 1.542 | 1.620 | 1.721 | 1.747 | 1.746 | 1.676 | 1.695 | 2.022 |
| −1.31 | 1.282 | 1.352 | 1.307 | 1.080 | 1.435 | 1.068 | 1.266 | 1.353 | 1.327 |
| −1.11 | 0.928 | 1.050 | 1.208 | 0.878 | 1.260 | 0.884 | 1.199 | 1.147 | 1.041 |
| −0.91 | 0.731 | 0.824 | 0.983 | 0.832 | 1.121 | 0.844 | 1.044 | 0.869 | 0.750 |
| −0.71 | 0.668 | 0.534 | 0.528 | 0.463 | 0.631 | 0.460 | 0.533 | 0.601 | 0.727 |
| −0.51 | 0.276 | 0.285 | 0.339 | 0.210 | 0.264 | 0.209 | 0.358 | 0.355 | 0.361 |
| −0.31 | 0.050 | 0.094 | 0.178 | 0.164 | 0.289 | 0.156 | 0.186 | 0.112 | 0.067 |
| −0.11 | 0.008 | 0.020 | 0.050 | 0.059 | 0.108 | 0.057 | 0.051 | 0.022 | 0.009 |
| 0.09 | 0.000 | 0.001 | 0.002 | 0.003 | 0.005 | 0.003 | 0.003 | 0.001 | 0.000 |
| 0.29 | 0.000 | 0.000 | 0.000 | 0.000 | 0.000 | 0.000 | 0.000 | 0.000 | 0.000 |
| 0.49 | 0.000 | 0.000 | 0.000 | 0.000 | 0.000 | 0.000 | 0.000 | 0.000 | 0.000 |
| 0.69 | 0.000 | 0.000 | 0.000 | 0.000 | 0.000 | 0.000 | 0.000 | 0.000 | 0.000 |
| 0.89 | 0.000 | 0.000 | 0.000 | 0.000 | 0.000 | 0.000 | 0.000 | 0.000 | 0.000 |
| 1.09 | 0.000 | 0.000 | 0.000 | 0.000 | 0.000 | 0.000 | 0.000 | 0.000 | 0.000 |
| 1.29 | 0.000 | 0.000 | 0.000 | 0.000 | 0.000 | 0.000 | 0.000 | 0.000 | 0.000 |
| 1.49 | 0.006 | 0.002 | 0.001 | 0.000 | 0.000 | 0.000 | 0.001 | 0.004 | 0.009 |
| 1.69 | 0.032 | 0.013 | 0.004 | 0.002 | 0.001 | 0.002 | 0.003 | 0.011 | 0.027 |
| 1.89 | 0.063 | 0.027 | 0.015 | 0.014 | 0.019 | 0.015 | 0.016 | 0.031 | 0.067 |
| 2.09 | 0.175 | 0.085 | 0.064 | 0.054 | 0.064 | 0.049 | 0.054 | 0.071 | 0.140 |
| 2.29 | 0.118 | 0.089 | 0.122 | 0.109 | 0.133 | 0.106 | 0.114 | 0.086 | 0.100 |
| 2.49 | 0.100 | 0.138 | 0.192 | 0.114 | 0.108 | 0.118 | 0.185 | 0.148 | 0.116 |
| 2.69 | 0.153 | 0.210 | 0.240 | 0.167 | 0.270 | 0.167 | 0.237 | 0.214 | 0.169 |
| 2.89 | 0.140 | 0.153 | 0.197 | 0.167 | 0.211 | 0.169 | 0.200 | 0.160 | 0.160 |
| 3.09 | 0.128 | 0.142 | 0.192 | 0.164 | 0.221 | 0.159 | 0.182 | 0.125 | 0.115 |
| 3.29 | 0.106 | 0.109 | 0.155 | 0.138 | 0.190 | 0.135 | 0.151 | 0.101 | 0.096 |
| 3.49 | 0.101 | 0.100 | 0.119 | 0.065 | 0.095 | 0.064 | 0.127 | 0.104 | 0.099 |
| 3.69 | 0.086 | 0.091 | 0.121 | 0.072 | 0.123 | 0.071 | 0.120 | 0.091 | 0.084 |
| 3.89 | 0.104 | 0.141 | 0.240 | 0.154 | 0.283 | 0.154 | 0.237 | 0.137 | 0.099 |
| 4.09 | 0.117 | 0.127 | 0.182 | 0.127 | 0.217 | 0.129 | 0.192 | 0.130 | 0.112 |
| 4.29 | 0.168 | 0.145 | 0.169 | 0.120 | 0.185 | 0.123 | 0.172 | 0.135 | 0.151 |

### The (130) face

The slab has 84 atoms in 3 repeats of the crystal, and as cut is 10.6 Å thick. No thicker one was run in DFT.

This is VASP's electrostatic energy of an electron, averaged over planes, on the slab's own zero. Each pair is a height above the slab's middle in Å and the energy in eV.

```
−12.77 1.971; −12.27 1.971; −11.77 1.971; −11.27 1.970; −10.77 1.970; −10.27 1.970; −9.77 1.969; −9.27 1.969; −8.77 1.969; −8.27 1.969; −7.77 1.968; −7.27 1.957; −6.77 1.878; −6.27 1.545; −5.77 1.382; −5.27 1.617; −4.77 0.371; −4.27 −3.297; −3.77 −5.007; −3.27 −5.692; −2.77 −3.448; −2.27 −1.741; −1.77 −1.883; −1.27 −1.760; −0.77 −3.434; −0.27 −4.940; 0.23 −4.984; 0.73 −3.626; 1.23 −1.849; 1.73 −1.923; 2.23 −1.684; 2.73 −3.191; 3.23 −5.624; 3.73 −5.082; 4.23 −3.575; 4.73 0.037; 5.23 1.621; 5.73 1.395; 6.23 1.511; 6.73 1.857; 7.23 1.955; 7.73 1.967; 8.23 1.969; 8.73 1.969; 9.23 1.969; 9.73 1.969; 10.23 1.969; 10.73 1.970; 11.23 1.970; 11.73 1.971; 12.23 1.971; 12.73 1.971
```

The vacuum level, read 1.5 Å from the cell's edge, is 1.971 eV. It changes by 0.001 eV over the next 0.7 Å inward.

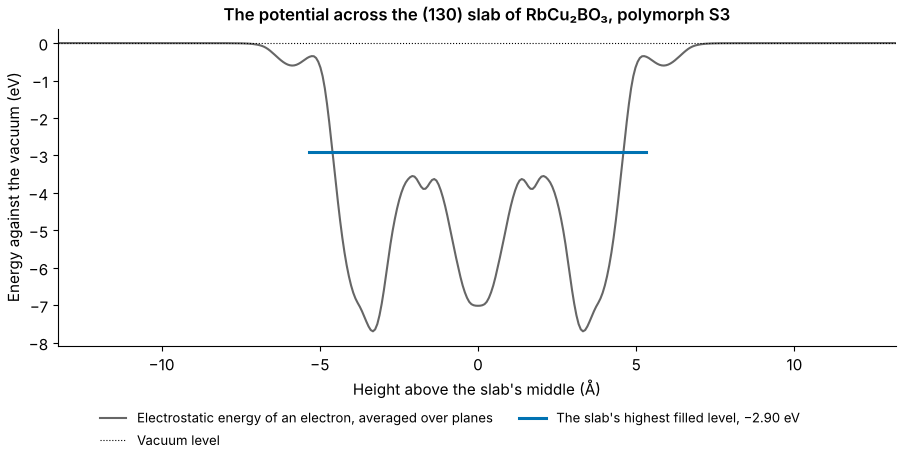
The potential across the (130) slab in r²SCAN+rVV10, with the slab's own highest filled level.

VASP printed the potential at each atom's core, and the levels at the k-points of the slab's highest filled one and its lowest empty one:

```
 average (electrostatic) potential at core
       1 -34.6171       2 -36.2041       3 -34.5788       4 -34.8401       5 -35.5116
       6 -34.9947       7 -34.9940       8 -35.5117       9 -34.8402      10 -34.5788
      11 -36.2033      12 -34.6171      13-124.8913      14-124.7694      15-126.8259
      16-125.5959      17-124.6660      18-124.5901      19-124.9403      20-126.9269
      21-124.9396      22-126.4756      23-124.9420      24-124.8270      25-125.4147
      26-125.5025      27-125.8281      28-124.9515      29-125.8213      30-125.6555
      31-125.6556      32-125.8215      33-124.9514      34-125.8283      35-125.5025
      36-125.4146      37-124.8268      38-124.9420      39-126.4758      40-124.9395
      41-126.9270      42-124.9403      43-124.5900      44-124.6659      45-125.5961
      46-126.8258      47-124.7695      48-124.8914      49 -64.7272      50 -65.3788
      51 -65.4762      52 -65.5681      53 -66.1629      54 -65.5482      55 -66.2346
      56 -64.8073      57 -65.9533      58 -65.0468      59 -64.8706      60 -65.0407
      61 -65.0403      62 -64.8706      63 -65.0471      64 -65.9533      65 -64.8074
      66 -66.2348      67 -65.5483      68 -66.1628      69 -65.5682      70 -65.4762
      71 -65.3788      72 -64.7274      73 -62.8915      74 -62.4936      75 -61.9510
      76 -61.8638      77 -61.8519      78 -62.0371      79 -62.0370      80 -61.8518
      81 -61.8636      82 -61.9508      83 -62.4938      84 -62.8917

 k-point     1 :       0.0000    0.0000    0.0000
  band No.  band energies     occupation 
    310      -1.4112      2.00000
    311      -1.2665      2.00000
    312      -0.9267      2.00000
    313       0.0967      0.00000
    314       0.1295      0.00000
    315       0.8558      0.00000
```

The potential at each atom's core, in eV, is compared with that at the same site of the crystal. The atoms marked as inner give the shift between the two zeros, and the others show how far the face's influence reaches.

| Atom | Height (Å) | In the slab | In the crystal | Shift | Inner |
| --- | --- | --- | --- | --- | --- |
| Rb 73 | −5.77 | −62.892 | −58.470 | −4.422 |  |
| O 13 | −4.57 | −124.891 | −121.986 | −2.906 |  |
| O 16 | −4.34 | −125.596 | −121.868 | −3.727 |  |
| O 14 | −4.30 | −124.769 | −121.868 | −2.901 |  |
| B 1 | −4.15 | −34.617 | −31.844 | −2.773 |  |
| Rb 74 | −4.10 | −62.494 | −58.470 | −4.024 |  |
| O 15 | −4.05 | −126.826 | −122.902 | −3.924 |  |
| O 17 | −3.91 | −124.666 | −122.902 | −1.764 |  |
| Cu 50 | −3.88 | −65.379 | −62.170 | −3.209 |  |
| B 2 | −3.86 | −36.204 | −31.844 | −4.360 |  |
| O 18 | −3.70 | −124.590 | −121.986 | −2.605 |  |
| Cu 49 | −3.64 | −64.727 | −61.989 | −2.738 |  |
| Cu 51 | −3.55 | −65.476 | −61.905 | −3.572 |  |
| Cu 52 | −3.48 | −65.568 | −61.989 | −3.579 |  |
| O 19 | −3.27 | −124.940 | −121.986 | −2.955 |  |
| Rb 75 | −3.18 | −61.951 | −58.470 | −3.481 |  |
| O 20 | −3.18 | −126.927 | −122.902 | −4.025 |  |
| Rb 76 | −3.15 | −61.864 | −58.470 | −3.394 |  |
| O 21 | −3.08 | −124.940 | −121.868 | −3.071 |  |
| B 3 | −2.98 | −34.579 | −31.844 | −2.735 |  |
| Cu 54 | −2.92 | −65.548 | −61.905 | −3.643 |  |
| Cu 55 | −2.80 | −66.235 | −62.170 | −4.065 |  |
| Cu 53 | −2.73 | −66.163 | −61.989 | −4.174 |  |
| O 22 | −2.46 | −126.476 | −122.902 | −3.574 |  |
| B 4 | −2.06 | −34.840 | −31.844 | −2.996 | yes |
| O 23 | −1.95 | −124.942 | −121.868 | −3.073 | yes |
| Cu 56 | −1.94 | −64.807 | −61.989 | −2.818 | yes |
| O 24 | −1.91 | −124.827 | −121.986 | −2.841 | yes |
| O 25 | −1.50 | −125.415 | −121.986 | −3.429 | yes |
| Cu 57 | −1.47 | −65.953 | −61.989 | −3.964 | yes |
| O 26 | −1.46 | −125.502 | −121.868 | −3.634 | yes |
| B 5 | −1.36 | −35.512 | −31.844 | −3.668 | yes |
| O 27 | −0.94 | −125.828 | −122.902 | −2.926 | yes |
| O 28 | −0.65 | −124.951 | −121.868 | −3.083 | yes |
| B 6 | −0.62 | −34.995 | −31.844 | −3.151 | yes |
| Cu 58 | −0.58 | −65.047 | −62.170 | −2.877 | yes |
| Cu 59 | −0.57 | −64.871 | −61.905 | −2.966 | yes |
| Cu 60 | −0.56 | −65.041 | −61.989 | −3.052 | yes |
| O 29 | −0.39 | −125.821 | −122.902 | −2.919 | yes |
| Rb 77 | −0.30 | −61.852 | −58.470 | −3.382 | yes |
| Rb 78 | −0.29 | −62.037 | −58.470 | −3.568 | yes |
| O 30 | −0.18 | −125.656 | −121.986 | −3.670 | yes |
| O 31 | 0.18 | −125.656 | −121.986 | −3.670 | yes |
| Rb 79 | 0.29 | −62.037 | −58.470 | −3.567 | yes |
| Rb 80 | 0.30 | −61.852 | −58.470 | −3.382 | yes |
| O 32 | 0.39 | −125.822 | −122.902 | −2.920 | yes |
| Cu 61 | 0.56 | −65.040 | −61.989 | −3.051 | yes |
| Cu 62 | 0.57 | −64.871 | −61.905 | −2.966 | yes |
| Cu 63 | 0.58 | −65.047 | −62.170 | −2.877 | yes |
| B 7 | 0.62 | −34.994 | −31.844 | −3.150 | yes |
| O 33 | 0.65 | −124.951 | −121.868 | −3.083 | yes |
| O 34 | 0.94 | −125.828 | −122.902 | −2.926 | yes |
| B 8 | 1.36 | −35.512 | −31.844 | −3.668 | yes |
| O 35 | 1.46 | −125.502 | −121.868 | −3.634 | yes |
| Cu 64 | 1.47 | −65.953 | −61.989 | −3.964 | yes |
| O 36 | 1.50 | −125.415 | −121.986 | −3.429 | yes |
| O 37 | 1.91 | −124.827 | −121.986 | −2.841 | yes |
| Cu 65 | 1.94 | −64.807 | −61.989 | −2.818 | yes |
| O 38 | 1.95 | −124.942 | −121.868 | −3.073 | yes |
| B 9 | 2.06 | −34.840 | −31.844 | −2.996 | yes |
| O 39 | 2.46 | −126.476 | −122.902 | −3.574 |  |
| Cu 68 | 2.73 | −66.163 | −61.989 | −4.174 |  |
| Cu 66 | 2.80 | −66.235 | −62.170 | −4.065 |  |
| Cu 67 | 2.92 | −65.548 | −61.905 | −3.644 |  |
| B 10 | 2.98 | −34.579 | −31.844 | −2.735 |  |
| O 40 | 3.08 | −124.939 | −121.868 | −3.071 |  |
| Rb 81 | 3.15 | −61.864 | −58.470 | −3.394 |  |
| O 41 | 3.18 | −126.927 | −122.902 | −4.025 |  |
| Rb 82 | 3.18 | −61.951 | −58.470 | −3.481 |  |
| O 42 | 3.27 | −124.940 | −121.986 | −2.955 |  |
| Cu 69 | 3.48 | −65.568 | −61.989 | −3.579 |  |
| Cu 70 | 3.55 | −65.476 | −61.905 | −3.572 |  |
| Cu 72 | 3.64 | −64.727 | −61.989 | −2.738 |  |
| O 43 | 3.70 | −124.590 | −121.986 | −2.604 |  |
| B 11 | 3.86 | −36.203 | −31.844 | −4.359 |  |
| Cu 71 | 3.88 | −65.379 | −62.170 | −3.209 |  |
| O 44 | 3.91 | −124.666 | −122.902 | −1.764 |  |
| O 46 | 4.05 | −126.826 | −122.902 | −3.924 |  |
| Rb 83 | 4.10 | −62.494 | −58.470 | −4.024 |  |
| B 12 | 4.15 | −34.617 | −31.844 | −2.773 |  |
| O 47 | 4.30 | −124.769 | −121.868 | −2.901 |  |
| O 45 | 4.34 | −125.596 | −121.868 | −3.728 |  |
| O 48 | 4.57 | −124.891 | −121.986 | −2.906 |  |
| Rb 84 | 5.77 | −62.892 | −58.470 | −4.422 |  |

The 36 inner atoms' mean shift is −3.223 eV, with a scatter of 0.342.

No band edges are taken from this face, since the inner cores' shifts scatter by 0.34 eV, so its middle isn't like the crystal. Its own highest filled level lies 2.90 eV under the vacuum.

### The hybrid's correction

A semilocal functional usually puts a crystal's filled levels too high and its gap too narrow. The effect of the hybrid HSE06 is found on a thin slab of 28 atoms cut on (110) and relaxed in PET-MAD, and on the crystal. Each is run in both functionals at one geometry, cutoff (500 eV) and mesh, so that those errors cancel. The slab gives the move of the valence top against the vacuum, and the crystal the change of the gap.

The thin slab in r²SCAN+rVV10, with its cycles, its levels at the two edges and its planar average:

```
       N       E                     dE             d eps       ncg     rms          rms(c)
DAV:   1    -0.284768616894E+03   -0.28477E+03   -0.65282E+00  1485   0.146E+01    0.350E+01
DAV:   2    -0.284543007405E+03    0.22561E+00   -0.96306E-01  1440   0.859E+00    0.914E+00
DAV:   3    -0.284548547251E+03   -0.55398E-02   -0.18438E-01  1755   0.201E+00    0.157E+00
DAV:   4    -0.284548587133E+03   -0.39882E-04   -0.18243E-02  1815   0.104E+00    0.159E+00
DAV:   5    -0.284549735479E+03   -0.11483E-02   -0.92878E-03  1800   0.448E-01    0.231E+00
DAV:   6    -0.284551684775E+03   -0.19493E-02   -0.56941E-03  1485   0.602E-01    0.148E+00
DAV:   7    -0.284551313440E+03    0.37134E-03   -0.19224E-03  1740   0.434E-01    0.524E-01
DAV:   8    -0.284551450214E+03   -0.13677E-03   -0.87221E-04  1785   0.113E-01    0.263E-01
DAV:   9    -0.284551554122E+03   -0.10391E-03   -0.14919E-04  1725   0.818E-02    0.234E-01
DAV:  10    -0.284551597694E+03   -0.43572E-04   -0.39901E-05  1290   0.316E-02    0.139E-01
DAV:  11    -0.284551647552E+03   -0.49857E-04   -0.13198E-05  1020   0.236E-02    0.535E-02
DAV:  12    -0.284551733622E+03   -0.86071E-04   -0.24269E-05  1020   0.211E-02    0.679E-02
DAV:  13    -0.284551757177E+03   -0.23555E-04   -0.56525E-06   990   0.200E-02    0.149E-02
DAV:  14    -0.284551781183E+03   -0.24006E-04   -0.57034E-06   840   0.128E-02    0.243E-02
DAV:  15    -0.284551878542E+03   -0.97359E-04   -0.13965E-05   915   0.176E-02    0.388E-03
DAV:  16    -0.284551872126E+03    0.64154E-05   -0.10588E-05   975   0.160E-02
   1 F= -.28455187E+03 E0= -.28455187E+03  d E =-.443754E-17

 k-point     1 :       0.0000    0.0000    0.0000
  band No.  band energies     occupation 
    102      -2.7451      2.00000
    103      -2.4963      2.00000
    104      -2.1426      2.00000
    105      -0.4071      0.00000
    106       0.1101      0.00000
    107       0.5437      0.00000

−10.61 1.766; −10.11 1.766; −9.61 1.765; −9.11 1.765; −8.61 1.765; −8.11 1.765; −7.61 1.765; −7.11 1.764; −6.61 1.764; −6.11 1.763; −5.61 1.761; −5.11 1.758; −4.61 1.748; −4.11 1.703; −3.61 1.463; −3.11 −0.007; −2.61 −3.776; −2.11 −4.878; −1.61 −5.370; −1.11 −5.163; −0.61 −4.407; −0.11 −4.742; 0.39 −4.526; 0.89 −4.636; 1.39 −5.705; 1.89 −4.862; 2.39 −4.690; 2.89 −1.560; 3.39 1.139; 3.89 1.645; 4.39 1.737; 4.89 1.756; 5.39 1.760; 5.89 1.762; 6.39 1.763; 6.89 1.764; 7.39 1.764; 7.89 1.765; 8.39 1.765; 8.89 1.765; 9.39 1.765; 9.89 1.765; 10.39 1.766
```

The crystal in r²SCAN+rVV10:

```
       N       E                     dE             d eps       ncg     rms          rms(c)
DAV:   1    -0.288937557316E+03   -0.28894E+03   -0.35079E-04  3330   0.299E-01    0.238E-01
DAV:   2    -0.288937526395E+03    0.30921E-04   -0.58570E-04  2565   0.458E-01    0.113E-01
DAV:   3    -0.288937502915E+03    0.23481E-04   -0.26715E-04  2370   0.318E-01    0.613E-02
DAV:   4    -0.288937490929E+03    0.11985E-04   -0.38201E-05  1920   0.119E-01    0.433E-03
DAV:   5    -0.288937491500E+03   -0.57065E-06   -0.92813E-06  1710   0.138E-02    0.146E-02
DAV:   6    -0.288937491036E+03    0.46405E-06   -0.22517E-06  1440   0.943E-03    0.193E-02
DAV:   7    -0.288937491121E+03   -0.85540E-07   -0.11281E-06  1440   0.510E-03    0.223E-02
DAV:   8    -0.288937491205E+03   -0.83506E-07   -0.84804E-07  1440   0.439E-03
   1 F= -.28893749E+03 E0= -.28893749E+03  d E =-.527367E-12

 k-point     1 :       0.0000    0.0000    0.0000
  band No.  band energies     occupation 
    102       1.4714      2.00000
    103       1.5195      2.00000
    104       2.2052      2.00000
    105       4.0485      0.00000
    106       4.8184      0.00000
    107       5.0121      0.00000
```

The thin slab in HSE06, with its cycles, its levels at the two edges and its planar average:

```
       N       E                     dE             d eps       ncg     rms          rms(c)
DAV:   1    -0.195758800955E+03   -0.19576E+03   -0.86109E+00  1800   0.235E+01    0.681E+00
DAV:   2    -0.195328112709E+03    0.43069E+00   -0.26529E+00  1420   0.155E+01    0.400E+00
DAV:   3    -0.195309053501E+03    0.19059E-01   -0.11322E+00  2060   0.612E+00    0.345E+00
DAV:   4    -0.195370553473E+03   -0.61500E-01   -0.49889E-01  1280   0.790E+00    0.208E+00
DAV:   5    -0.195297169052E+03    0.73384E-01   -0.14929E-01  1720   0.268E+00    0.893E-01
DAV:   6    -0.195291345603E+03    0.58234E-02   -0.45285E-02  1680   0.178E+00    0.537E-01
DAV:   7    -0.195299820835E+03   -0.84752E-02   -0.57536E-02  1720   0.120E+00    0.523E-01
DAV:   8    -0.195292413932E+03    0.74069E-02   -0.21315E-02  1560   0.946E-01    0.287E-01
DAV:   9    -0.195293140101E+03   -0.72617E-03   -0.99014E-03  1740   0.845E-01    0.224E-01
DAV:  10    -0.195293534399E+03   -0.39430E-03   -0.24155E-03  1520   0.203E-01    0.146E-01
DAV:  11    -0.195293149070E+03    0.38533E-03   -0.12399E-03  1960   0.325E-01    0.626E-02
DAV:  12    -0.195293224224E+03   -0.75154E-04   -0.34728E-04  1620   0.735E-02    0.696E-02
DAV:  13    -0.195293259129E+03   -0.34905E-04   -0.11173E-04  2060   0.618E-02    0.979E-02
DAV:  14    -0.195293246893E+03    0.12236E-04   -0.17581E-05  1460   0.396E-02    0.122E-01
DAV:  15    -0.195293263646E+03   -0.16753E-04   -0.66626E-05  1840   0.705E-02    0.115E-01
DAV:  16    -0.195293267536E+03   -0.38901E-05   -0.15311E-05  1400   0.158E-02    0.117E-01
DAV:  17    -0.195293413489E+03   -0.14595E-03   -0.36457E-04  1840   0.177E-01    0.136E-01
DAV:  18    -0.195293611724E+03   -0.19824E-03   -0.33045E-04  2060   0.111E-01    0.155E-01
DAV:  19    -0.195298148438E+03   -0.45367E-02   -0.11877E-02  1840   0.935E-01    0.478E-01
DAV:  20    -0.195303896778E+03   -0.57483E-02   -0.10869E-02  2060   0.641E-01    0.765E-01
DAV:  21    -0.195299957573E+03    0.39392E-02   -0.79329E-04  1280   0.329E-01    0.678E-01
DAV:  22    -0.195299092179E+03    0.86539E-03   -0.72127E-04  1940   0.126E-01    0.621E-01
DAV:  23    -0.195299158980E+03   -0.66801E-04   -0.60536E-05  1660   0.324E-02    0.609E-01
DAV:  24    -0.195299862238E+03   -0.70326E-03   -0.45925E-05  1600   0.778E-02    0.634E-01
DAV:  25    -0.195299762773E+03    0.99466E-04   -0.12843E-05  1320   0.164E-02    0.635E-01
DAV:  26    -0.195299582239E+03    0.18053E-03   -0.18283E-06   800   0.176E-02    0.630E-01
DAV:  27    -0.195299147221E+03    0.43502E-03   -0.51227E-05  1780   0.415E-02    0.612E-01
DAV:  28    -0.195299262202E+03   -0.11498E-03   -0.55433E-06  1020   0.179E-02    0.613E-01
DAV:  29    -0.195297162093E+03    0.21001E-02   -0.81616E-04  1880   0.260E-01    0.518E-01
DAV:  30    -0.195294304790E+03    0.28573E-02   -0.45181E-03  2080   0.544E-01    0.307E-01
DAV:  31    -0.195294878574E+03   -0.57378E-03   -0.54232E-04  1260   0.116E-01    0.281E-01
DAV:  32    -0.195294425106E+03    0.45347E-03   -0.46322E-04  2040   0.151E-01    0.220E-01
DAV:  33    -0.195294138182E+03    0.28692E-03   -0.53950E-04  1880   0.167E-01    0.148E-01
DAV:  34    -0.195294084267E+03    0.53915E-04   -0.24532E-04  2020   0.105E-01    0.106E-01
DAV:  35    -0.195294143565E+03   -0.59298E-04   -0.54684E-05  1880   0.558E-02    0.846E-02
DAV:  36    -0.195294100293E+03    0.43272E-04   -0.22548E-04  1960   0.114E-01    0.396E-02
DAV:  37    -0.195294126659E+03   -0.26367E-04   -0.53825E-05  1740   0.308E-02    0.295E-02
DAV:  38    -0.195294134757E+03   -0.80977E-05   -0.16416E-04  1960   0.115E-01    0.234E-02
DAV:  39    -0.195294238725E+03   -0.10397E-03   -0.29637E-04  1900   0.134E-01    0.695E-02
DAV:  40    -0.195294232774E+03    0.59510E-05   -0.37103E-05  1360   0.319E-02    0.697E-02
DAV:  41    -0.195294259229E+03   -0.26455E-04   -0.82592E-06  1160   0.237E-02    0.772E-02
DAV:  42    -0.195294237807E+03    0.21422E-04   -0.34968E-06   960   0.249E-02    0.718E-02
DAV:  43    -0.195294249744E+03   -0.11937E-04   -0.86526E-07   900   0.103E-02    0.739E-02
DAV:  44    -0.195294240771E+03    0.89728E-05   -0.12035E-06   900   0.129E-02    0.705E-02
DAV:  45    -0.195294215331E+03    0.25440E-04   -0.12654E-05  1340   0.284E-02    0.601E-02
DAV:  46    -0.195294210331E+03    0.49999E-05   -0.70008E-06  1080   0.123E-02    0.549E-02
DAV:  47    -0.195294218778E+03   -0.84474E-05   -0.16282E-06   880   0.139E-02    0.572E-02
DAV:  48    -0.195294220476E+03   -0.16971E-05   -0.31090E-07   980   0.351E-03
   1 F= -.19529422E+03 E0= -.19529422E+03  d E =-.437332E-16

 k-point     1 :       0.0000    0.0000    0.0000
  band No.  band energies     occupation 
    102      -3.6385      2.00000
    103      -3.2487      2.00000
    104      -2.8263      2.00000
    105      -0.0163      0.00000
    106       0.4057      0.00000
    107       0.9674      0.00000

−10.61 1.748; −10.11 1.748; −9.61 1.748; −9.11 1.748; −8.61 1.748; −8.11 1.748; −7.61 1.748; −7.11 1.748; −6.61 1.748; −6.11 1.747; −5.61 1.747; −5.11 1.744; −4.61 1.735; −4.11 1.691; −3.61 1.453; −3.11 −0.013; −2.61 −3.772; −2.11 −4.852; −1.61 −5.320; −1.11 −5.096; −0.61 −4.345; −0.11 −4.692; 0.39 −4.470; 0.89 −4.568; 1.39 −5.646; 1.89 −4.825; 2.39 −4.677; 2.89 −1.563; 3.39 1.130; 3.89 1.634; 4.39 1.724; 4.89 1.742; 5.39 1.746; 5.89 1.747; 6.39 1.747; 6.89 1.748; 7.39 1.748; 7.89 1.748; 8.39 1.748; 8.89 1.748; 9.39 1.748; 9.89 1.748; 10.39 1.748
```

The crystal in HSE06:

```
       N       E                     dE             d eps       ncg     rms          rms(c)
DAV:   1    -0.198964347897E+03   -0.19896E+03   -0.72079E+00  3216   0.233E+01    0.685E+00
DAV:   2    -0.198558232080E+03    0.40612E+00   -0.26839E+00  2352   0.168E+01    0.410E+00
DAV:   3    -0.198570280564E+03   -0.12048E-01   -0.98559E-01  3744   0.556E+00    0.354E+00
DAV:   4    -0.198606188637E+03   -0.35908E-01   -0.39680E-01  2376   0.751E+00    0.196E+00
DAV:   5    -0.198551511969E+03    0.54677E-01   -0.12640E-01  3036   0.250E+00    0.594E-01
DAV:   6    -0.198554755463E+03   -0.32435E-02   -0.26299E-02  3432   0.137E+00    0.444E-01
DAV:   7    -0.198555874459E+03   -0.11190E-02   -0.13078E-02  3048   0.630E-01    0.198E-01
DAV:   8    -0.198555577011E+03    0.29745E-03   -0.34635E-03  2880   0.386E-01    0.243E-01
DAV:   9    -0.198555681799E+03   -0.10479E-03   -0.15282E-03  2724   0.455E-01    0.120E-01
DAV:  10    -0.198555628032E+03    0.53767E-04   -0.51099E-04  3276   0.172E-01    0.581E-02
DAV:  11    -0.198555644634E+03   -0.16602E-04   -0.22282E-04  3420   0.674E-02    0.607E-02
DAV:  12    -0.198555630345E+03    0.14288E-04   -0.84067E-05  3600   0.555E-02    0.992E-02
DAV:  13    -0.198555638360E+03   -0.80150E-05   -0.47632E-05  3240   0.467E-02    0.708E-02
DAV:  14    -0.198555593701E+03    0.44659E-04   -0.95739E-05  2916   0.510E-02    0.432E-02
DAV:  15    -0.198555599975E+03   -0.62738E-05   -0.22717E-05  2724   0.234E-02    0.271E-02
DAV:  16    -0.198555601691E+03   -0.17157E-05   -0.17114E-06  1344   0.109E-02
   1 F= -.19855560E+03 E0= -.19855560E+03  d E =-.481839E-24

 k-point     1 :       0.0000    0.0000    0.0000
  band No.  band energies     occupation 
    102       0.5877      2.00000
    103       0.6467      2.00000
    104       1.5284      2.00000
    105       4.5605      0.00000
    106       5.3546      0.00000
    107       5.3996      0.00000
```

| eV | r²SCAN+rVV10 | HSE06 |
| --- | --- | --- |
| Slab (3×2×1): vacuum level | 1.765 | 1.748 |
| Slab: highest filled level | −2.143 | −2.826 |
| Slab: their difference | 3.908 | 4.574 |
| Crystal (3×3×2): highest filled level | 2.205 | 1.528 |
| Crystal: lowest empty level | 4.048 | 4.561 |
| Crystal: gap on that mesh | 1.843 | 3.033 |

HSE06 changes the ionisation energy by 4.574 − 3.908 = +0.666 eV, and the gap by +1.190 eV, to 3.04. The electron affinity therefore changes by −0.524 eV. These changes are applied to every face, which assumes that the thin slab's levels respond as the crystal's do. As a test, the thin slab's own gap goes from 1.736 to 2.810 eV, a change that differs from the crystal's by 0.116 eV. That is taken as the error of the shift, though it tests the gap and not the valence top alone.

### The alignment

| Face | Ionisation energy, r²SCAN+rVV10 (eV) | Electron affinity (eV) | Ionisation energy, shifted by HSE06 (eV) | Electron affinity (eV) |
| --- | --- | --- | --- | --- |
| (100) | 2.38 | 0.54 | 3.05 | 0.02 |
| (001) | 2.25 | 0.40 | 2.91 | −0.12 |

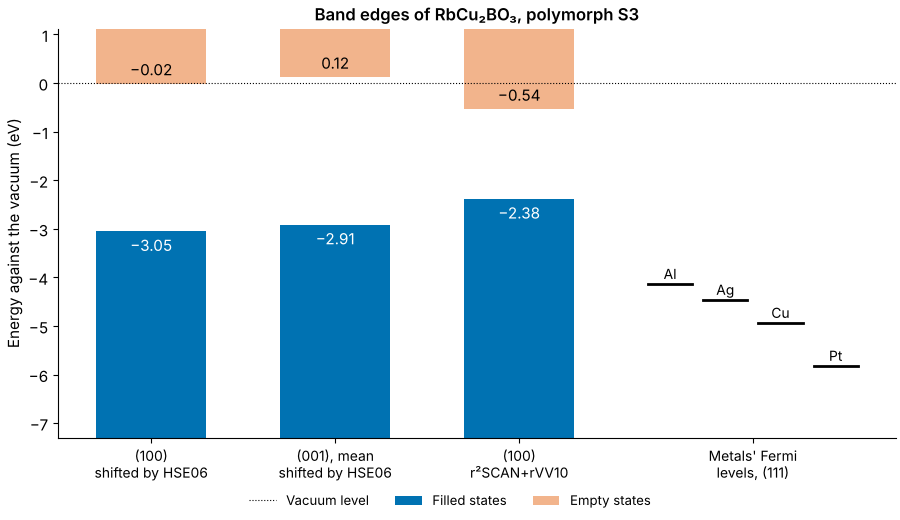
The band edges against the vacuum, face by face, beside the Fermi levels of metals as calculated in r²SCAN+rVV10. A mean is that of a slab's two unlike sides.

In r²SCAN+rVV10 the (100) slab has no state as much as 0.15 eV inside the crystal's gap, on its k-mesh.

By the Schottky–Mott rule a metal of work function Φ has a barrier of Φ less the affinity for electrons, and of the ionisation energy less Φ for holes. A negative barrier means that carriers spill in. Real interfaces have states of their own, which draw the barriers toward a common value. The metals' work functions come from (111) slabs, calculated in r²SCAN+rVV10 by the same method. For each, the Fermi level and the planar average were:

```
Al, 9 layers, 20×20×1 mesh

 E-fermi :   4.0038     XC(G=0):  -7.6679     alpha+bet : -9.9940

−14.64 8.146; −13.14 8.146; −11.64 8.032; −10.14 3.371; −8.64 −3.695; −7.14 −11.490; −5.64 3.044; −4.14 −6.661; −2.64 −9.401; −1.14 3.188; 0.36 −9.142; 1.86 −6.858; 3.36 3.047; 4.86 −11.383; 6.36 −4.547; 7.86 2.814; 9.36 −13.411; 10.86 7.278; 12.36 8.130; 13.86 8.147; 15.36 8.145
```

So Al has 8.146 − (4.004) = 4.14 eV.

```
Ag, 9 layers, 20×20×1 mesh

 E-fermi :   3.0705     XC(G=0):  -8.9833     alpha+bet : -6.3007

−15.12 7.538; −13.62 7.537; −12.12 7.489; −10.62 5.384; −9.12 −10.134; −7.62 −4.396; −6.12 2.654; −4.62 −13.264; −3.12 0.235; −1.62 −0.237; −0.12 −13.071; 1.38 2.918; 2.88 −5.026; 4.38 −9.917; 5.88 3.656; 7.38 −9.875; 8.88 −4.741; 10.38 3.585; 11.88 7.450; 13.38 7.536; 14.88 7.538
```

So Ag has 7.538 − (3.070) = 4.47 eV.

```
Cu, 10 layers, 22×22×1 mesh

 E-fermi :   1.7365     XC(G=0):  -9.4817     alpha+bet : -7.3724

−14.81 6.679; −13.31 6.674; −11.81 6.627; −10.31 4.255; −8.81 −5.879; −7.31 −8.695; −5.81 −1.137; −4.31 0.255; −2.81 −7.567; −1.31 −7.301; 0.19 0.661; 1.69 −1.623; 3.19 −9.003; 4.69 −5.147; 6.19 1.355; 7.69 −3.765; 9.19 −9.046; 10.69 5.743; 12.19 6.656; 13.69 6.675; 15.19 6.680
```

So Cu has 6.679 − (1.736) = 4.94 eV.

```
Pt, 9 layers, 20×20×1 mesh

 E-fermi :   4.3449     XC(G=0): -10.1580     alpha+bet : -9.2344

−14.69 10.172; −13.19 10.170; −11.69 10.127; −10.19 6.765; −8.69 −10.223; −7.19 −10.721; −5.69 3.965; −4.19 −12.144; −2.69 −10.215; −1.19 3.995; 0.31 −12.902; 1.81 −9.117; 3.31 3.831; 4.81 −13.684; 6.31 −8.427; 7.81 4.113; 9.31 −14.334; 10.81 9.616; 12.31 10.164; 13.81 10.171; 15.31 10.172
```

So Pt has 10.172 − (4.345) = 5.83 eV.

The barriers are those on (100) in the HSE06-shifted levels, whose ionisation energy is 3.05 eV and affinity 0.02 eV. Another face's differ as its edges do.

| Metal | Φ on (111) (eV) | Barrier for electrons (eV) | Barrier for holes (eV) |
| --- | --- | --- | --- |
| Al | 4.14 | 4.13 | −1.09 |
| Ag | 4.47 | 4.45 | −1.42 |
| Cu | 4.94 | 4.93 | −1.89 |
| Pt | 5.83 | 5.81 | −2.78 |



### Result

On (100), the lowest of the faces that give band edges in DFT, the ionisation energy is 3.05 ± 0.17 eV and the electron affinity 0.02 ± 0.17 eV in the HSE06-shifted levels, with a gap of 3.04 eV. The error in eV is 0.065 for the inner cores' scatter, 0.097 for the last step of the relaxation, 0.035 for the mesh and 0.116 for the hybrid's shift, which combine as √(0.065² + 0.097² + 0.035² + 0.116²) = 0.168, and leaves out the functional's own. In r²SCAN+rVV10 they are 2.38 and 0.54 eV, which shows how much the functional matters. In the HSE06-shifted levels they are 2.91 and −0.12 eV on (001). A negative affinity puts the conduction bottom above the vacuum.

By the Schottky–Mott rule, which ignores the interface's own states, the barrier for electrons from Al is 4.13 eV, and that for holes from Pt is none. Water's redox levels weren't simulated, so nothing is claimed about splitting it.

### Limits

The faces are clean and in vacuum. Water, adsorbates or another termination add dipoles, which would move these levels. Spin–orbit coupling is left out, and would move an edge that lies on a heavy element. (130) gives no band edges, since the inner cores' shifts scatter by 0.34 eV, so its middle isn't like the crystal.

## Adsorption of small molecules on RbCu₂BO₃, polymorph S3

### Set-up

The slabs are cut from polymorph S3, as DFT relaxed it. Its indices are those of the surface energies.

The adsorption energy is E = E_both − E_slab − E_molecule, which is negative where the molecule binds. It bears on how the crystal takes to air, and on its use as a sensor or a catalyst.

The face is (100), on its best cut. It is in a slab of 84 atoms whose surface cell is 9.94 by 11.32 Å at 90.0°, with one molecule in it. The sites are searched in PET-MAD, an open machine-learned potential trained on r²SCAN, with the D3 dispersion correction added. In each try the molecule is turned at random, lowered at a random place until it touches, and relaxed together with 30 of the slab's atoms. Those over 4 Å under the top are held. Water is also started split, as OH and H. A molecule counts as split if its own bonds have changed. After each try the molecule is taken away and the face relaxed again. If that lies over 0.05 eV under the clean face, the molecule has also set off a change of the face, and E_slab is the changed face's energy. A try doesn't count if it gains over 6 eV, if it only swaps an H with the slab, or if the molecule or a piece of it ends over 4.5 Å from the slab.

### The search

PET-MAD returned −532.2605 eV for the clean slab, and the following for the molecules alone.

| Molecule | Energy (eV) | Bonds (Å) |
| --- | --- | --- |
| H₂O | −15.3019 | O–H 0.96, O–H 0.96 |
| CO₂ | −24.7570 | C–O 1.16, C–O 1.16 |
| CO | −16.0395 | O–C 1.13 |
| NH₃ | −20.7768 | N–H 1.01, N–H 1.01, N–H 1.01 |

#### H₂O

The contacts are the shortest distance from each of the molecule's elements to the slab, and name the molecule's atom first. The height is its mean above the face's outermost atom.

| Started | Ended | Energy (eV) | E_slab (eV) | Adsorption energy (eV) | Its bonds (Å) | Closest contacts (Å) | Height (Å) | Face's largest move (Å) | Counts |
| --- | --- | --- | --- | --- | --- | --- | --- | --- | --- |
| whole | whole | −548.4197 | −532.2605 | −0.857 | O–H 0.96, O–H 0.99 | H–O 1.74, O–O 2.70 | 0.56 | 0.23 | yes |
| whole | whole | −548.3855 | −532.2605 | −0.823 | O–H 0.96, O–H 0.98 | H–O 1.92, O–O 2.89 | 0.01 | 0.19 | yes |
| whole | whole | −548.3633 | −532.2605 | −0.801 | O–H 0.97, O–H 0.97 | H–O 2.02, O–O 2.98 | −0.03 | 0.34 | yes |
| whole | whole | −548.3256 | −532.2605 | −0.763 | O–H 0.97, O–H 0.97 | H–O 2.20, O–O 3.06 | −0.04 | 0.24 | yes |
| split | whole | −548.3246 | −532.2605 | −0.762 | O–H 0.97, O–H 0.97 | H–O 2.24, O–Rb 3.06 | 0.00 | 0.16 | yes |
| split | whole | −548.2933 | −532.2605 | −0.731 | O–H 0.96, O–H 0.98 | H–O 1.83, O–O 2.79 | 0.49 | 0.33 | yes |
| whole | whole | −548.2927 | −532.2605 | −0.730 | O–H 0.96, O–H 0.98 | H–O 1.84, O–O 2.80 | 0.30 | 0.38 | yes |
| whole | whole | −548.2681 | −532.2605 | −0.706 | O–H 0.96, O–H 0.98 | H–Cu 2.28, O–Rb 2.97 | 0.21 | 0.17 | yes |
| split | whole | −548.2632 | −532.2605 | −0.701 | O–H 0.96, O–H 0.98 | H–O 1.82, O–O 2.74 | 1.44 | 0.21 | yes |
| whole | whole | −548.2625 | −532.2605 | −0.700 | O–H 0.96, O–H 0.98 | H–O 1.82, O–O 2.74 | 1.41 | 0.33 | yes |
| split | whole | −548.2595 | −532.2605 | −0.697 | O–H 0.96, O–H 0.98 | H–O 1.82, O–O 2.74 | 1.42 | 0.23 | yes |
| whole | whole | −548.2580 | −532.2605 | −0.696 | O–H 0.96, O–H 0.98 | H–O 1.82, O–O 2.73 | 1.43 | 0.28 | yes |
| whole | whole | −548.1374 | −532.2605 | −0.575 | O–H 0.96, O–H 0.97 | H–Cu 2.32, O–Rb 2.82 | 1.29 | 0.18 | yes |
| whole | whole | −548.1296 | −532.2605 | −0.567 | O–H 0.97, O–H 0.97 | H–O 2.20, O–Rb 3.05 | 0.88 | 0.37 | yes |
| split | whole | −548.1234 | −532.2605 | −0.561 | O–H 0.96, O–H 0.97 | H–Cu 2.52, O–Rb 2.92 | 1.27 | 0.14 | yes |
| whole | whole | −548.1032 | −532.2605 | −0.541 | O–H 0.96, O–H 0.97 | H–O 2.04, O–Cu 2.84 | 0.00 | 0.35 | yes |
| whole | whole | −548.0172 | −532.2605 | −0.455 | O–H 0.96, O–H 0.96 | O–Rb 2.93, H–Rb 3.50 | 2.88 | 0.16 | yes |
| whole | whole | −547.9965 | −532.2605 | −0.434 | O–H 0.96, O–H 0.96 | O–Rb 3.00, H–Rb 3.61 | 3.23 | 0.08 | yes |
| whole | whole | −547.9765 | −532.2605 | −0.414 | O–H 0.96, O–H 0.96 | O–Rb 3.00, H–Rb 3.54 | 3.33 | 0.09 | yes |
| split | split | −547.2157 | −532.2605 | 0.347 | O–H 0.96 | H–O 0.97, O–Cu 2.28 | −0.41 | 1.67 | yes |
| split | split | −547.1076 | −532.2605 | 0.455 | O–H 0.96 | H–O 0.97, O–Cu 2.27 | −0.79 | 0.70 | yes |
| split | split | −546.9356 | −532.2605 | 0.627 | O–H 0.96 | H–Cu 1.54, O–Cu 2.00 | −1.07 | 1.10 | yes |
| split | split | −546.5695 | −532.2605 | 0.993 | O–H 0.96 | H–Cu 1.52, O–Cu 1.87 | 0.71 | 0.80 | yes |
| split | split | −546.5035 | −532.2605 | 1.059 | O–H 0.96 | H–Cu 1.60, O–Cu 1.81 | −1.00 | 1.81 | yes |
| split | split | −546.3668 | −532.2605 | 1.196 | O–H 0.96 | O–B 1.54, H–Cu 1.61 | −1.03 | 0.53 | yes |
| split | split | −545.8842 | −532.2605 | 1.678 | O–H 0.96 | H–Cu 1.54, O–Cu 1.86 | 0.84 | 0.74 | yes |
| split | split | −545.2436 | −532.2605 | 2.319 | O–H 0.96 | H–Cu 1.59, O–Rb 2.45 | 0.95 | 0.58 | yes, though still falling |
| split | split | −544.7992 | −532.2605 | 2.763 | O–H 0.97 | O–Cu 1.84, H–Cu 2.32 | −0.12 | 1.41 | yes, though still falling |

#### CO₂

| Started | Ended | Energy (eV) | E_slab (eV) | Adsorption energy (eV) | Its bonds (Å) | Closest contacts (Å) | Height (Å) | Face's largest move (Å) | Counts |
| --- | --- | --- | --- | --- | --- | --- | --- | --- | --- |
| whole | whole | −557.7280 | −532.2605 | −0.710 | C–O 1.16, C–O 1.16 | C–O 2.92, O–O 3.05 | 0.94 | 0.18 | yes |
| whole | whole | −557.7159 | −532.2605 | −0.698 | C–O 1.16, C–O 1.16 | C–O 3.01, O–O 3.10 | 1.59 | 0.16 | yes, though still falling |
| whole | whole | −557.7149 | −532.2605 | −0.697 | C–O 1.16, C–O 1.16 | O–O 3.08, C–O 3.15 | 1.54 | 0.14 | yes |
| whole | whole | −557.7000 | −532.2605 | −0.683 | C–O 1.16, C–O 1.16 | C–O 2.83, O–O 2.97 | 0.67 | 0.23 | yes |
| whole | whole | −557.6985 | −532.2605 | −0.681 | C–O 1.16, C–O 1.16 | O–O 3.07, C–O 3.08 | 1.60 | 0.23 | yes |
| whole | whole | −557.6831 | −532.2605 | −0.666 | C–O 1.16, C–O 1.17 | O–Rb 3.05, C–Cu 3.27 | 0.86 | 0.14 | yes |
| whole | whole | −557.6824 | −532.2605 | −0.665 | C–O 1.16, C–O 1.16 | O–Rb 3.04, C–O 3.05 | 0.88 | 0.10 | yes |
| whole | whole | −557.6523 | −532.2605 | −0.635 | C–O 1.16, C–O 1.16 | O–Rb 2.96, C–Cu 3.51 | 1.47 | 0.40 | yes |
| whole | whole | −557.6088 | −532.2605 | −0.591 | C–O 1.16, C–O 1.16 | O–Rb 3.01, C–O 3.76 | 1.53 | 0.31 | yes |
| whole | whole | −557.5885 | −532.2605 | −0.571 | C–O 1.16, C–O 1.16 | O–Cu 3.08, C–O 3.22 | 1.35 | 0.23 | yes |
| whole | whole | −557.4686 | −532.2605 | −0.451 | C–O 1.16, C–O 1.17 | O–Rb 3.03, C–Rb 4.07 | 3.42 | 0.11 | yes |
| whole | whole | −557.4006 | −532.2605 | −0.383 | C–O 1.16, C–O 1.17 | O–Rb 3.21, C–Rb 4.37 | 3.61 | 0.15 | yes |
| whole | whole | −557.3985 | −532.2605 | −0.381 | C–O 1.16, C–O 1.17 | O–Rb 3.21, C–Rb 4.36 | 4.27 | 0.21 | yes |
| whole | whole | −557.3624 | −532.2605 | −0.345 | C–O 1.16, C–O 1.16 | C–Rb 3.36, O–Rb 3.43 | 2.85 | 0.21 | yes |

#### CO

| Started | Ended | Energy (eV) | E_slab (eV) | Adsorption energy (eV) | Its bonds (Å) | Closest contacts (Å) | Height (Å) | Face's largest move (Å) | Counts |
| --- | --- | --- | --- | --- | --- | --- | --- | --- | --- |
| whole | whole | −549.1941 | −532.2605 | −0.894 | O–C 1.15 | C–Cu 1.76, O–Cu 2.91 | 1.16 | 0.61 | yes |
| whole | whole | −549.1175 | −532.2605 | −0.818 | O–C 1.15 | C–Cu 1.75, O–Cu 2.90 | 1.22 | 0.88 | yes |
| whole | whole | −549.0313 | −532.2605 | −0.731 | O–C 1.15 | C–Cu 1.77, O–Cu 2.91 | 1.44 | 0.61 | yes |
| whole | whole | −548.9864 | −532.2605 | −0.686 | O–C 1.15 | C–Cu 1.75, O–Cu 2.90 | 1.64 | 0.81 | yes |
| whole | whole | −548.7367 | −532.2605 | −0.437 | O–C 1.15 | C–Cu 2.03, O–Cu 2.87 | 0.47 | 0.41 | yes |
| whole | whole | −548.6331 | −532.2605 | −0.333 | O–C 1.13 | O–Cu 3.26, C–O 3.27 | 0.92 | 0.31 | yes |
| whole | whole | −548.6256 | −532.2605 | −0.326 | O–C 1.13 | C–O 2.88, O–O 3.28 | 0.85 | 0.09 | yes |
| whole | whole | −548.6175 | −532.2605 | −0.318 | O–C 1.12 | C–O 3.14, O–O 3.34 | 0.90 | 0.10 | yes |
| whole | whole | −548.6167 | −532.2605 | −0.317 | O–C 1.12 | C–O 3.14, O–O 3.35 | 0.94 | 0.17 | yes |
| whole | whole | −548.5441 | −532.2605 | −0.244 | O–C 1.12 | C–Rb 3.22, O–O 3.81 | 2.24 | 0.15 | yes |
| whole | whole | −548.4405 | −532.2605 | −0.141 | O–C 1.12 | C–Rb 3.28, O–Rb 4.37 | 3.30 | 0.18 | yes |
| whole | whole | −548.4274 | −532.2605 | −0.127 | O–C 1.13 | C–Rb 3.25, O–Rb 4.34 | 3.33 | 0.11 | yes |
| whole | whole | −548.3751 | −532.2605 | −0.075 | O–C 1.13 | O–Rb 3.53, C–Rb 4.66 | 3.70 | 0.14 | yes |
| whole | whole | −548.3672 | −532.2605 | −0.067 | O–C 1.13 | O–Rb 3.60, C–Rb 4.73 | 2.59 | 0.19 | yes |

#### NH₃

| Started | Ended | Energy (eV) | E_slab (eV) | Adsorption energy (eV) | Its bonds (Å) | Closest contacts (Å) | Height (Å) | Face's largest move (Å) | Counts |
| --- | --- | --- | --- | --- | --- | --- | --- | --- | --- |
| whole | whole | −553.7694 | −532.2605 | −0.732 | N–H 1.01, N–H 1.02, N–H 1.02 | H–O 2.15, N–Rb 3.09 | 0.27 | 0.18 | yes |
| whole | whole | −553.6567 | −532.2605 | −0.619 | N–H 1.01, N–H 1.02, N–H 1.02 | H–O 2.55, N–Rb 3.00 | 1.42 | 0.20 | yes |
| whole | whole | −553.6389 | −532.2605 | −0.602 | N–H 1.01, N–H 1.01, N–H 1.02 | H–O 2.06, N–O 3.03 | 0.90 | 0.17 | yes |
| whole | whole | −553.6290 | −532.2605 | −0.592 | N–H 1.01, N–H 1.02, N–H 1.02 | H–B 2.46, N–O 3.11 | 0.37 | 0.43 | yes |
| whole | whole | −553.6256 | −532.2605 | −0.588 | N–H 1.01, N–H 1.02, N–H 1.02 | H–O 2.42, N–Rb 3.07 | 0.61 | 0.15 | yes |
| whole | whole | −553.6058 | −532.2605 | −0.569 | N–H 1.01, N–H 1.01, N–H 1.02 | H–Cu 2.59, N–Rb 2.99 | 1.44 | 0.12 | yes |
| whole | whole | −553.5852 | −532.2605 | −0.548 | N–H 1.01, N–H 1.02, N–H 1.02 | H–O 2.52, N–Rb 2.97 | 1.72 | 0.14 | yes |
| whole | whole | −553.5633 | −532.2605 | −0.526 | N–H 1.01, N–H 1.01, N–H 1.02 | H–O 2.30, N–Rb 3.07 | 0.93 | 0.11 | yes |
| whole | whole | −553.5409 | −532.2605 | −0.504 | N–H 1.01, N–H 1.01, N–H 1.03 | H–O 2.02, N–Cu 2.36 | −0.08 | 0.61 | yes |
| whole | whole | −553.4750 | −532.2605 | −0.438 | N–H 1.01, N–H 1.01, N–H 1.01 | N–Rb 3.03, H–Rb 3.31 | 2.93 | 0.09 | yes |
| whole | whole | −553.4682 | −532.2605 | −0.431 | N–H 1.01, N–H 1.01, N–H 1.01 | N–Rb 3.02, H–Rb 3.42 | 2.57 | 0.19 | yes |
| whole | whole | −553.4520 | −532.2605 | −0.415 | N–H 1.01, N–H 1.01, N–H 1.01 | N–Rb 3.06, H–Rb 3.48 | 3.21 | 0.12 | yes |
| whole | whole | −553.4378 | −532.2605 | −0.401 | N–H 1.01, N–H 1.01, N–H 1.01 | N–Rb 3.12, H–Rb 3.52 | 3.36 | 0.10 | yes |
| whole | whole | −553.4358 | −532.2605 | −0.399 | N–H 1.01, N–H 1.01, N–H 1.01 | N–Rb 3.07, H–Rb 3.52 | 3.06 | 0.14 | yes |

For the most strongly bound try, CO, E = −549.1941 − (−532.2605) − (−16.0395) = −0.894 eV.

### The check in DFT

These lowest tries are run as they are in r²SCAN+rVV10, with a dipole correction, a 600 eV cutoff and a 2×2×1 mesh. Forces remain, since DFT relaxes nothing here and the held atoms never moved. For the clean slab VASP printed:

```
       N       E                     dE             d eps       ncg     rms          rms(c)
DAV:   1    -0.861721698363E+03   -0.86172E+03   -0.18850E+01  4160   0.169E+01    0.469E+01
DAV:   2    -0.861408947659E+03    0.31275E+00   -0.56359E+00  3912   0.167E+01    0.107E+01
DAV:   3    -0.861417608731E+03   -0.86611E-02   -0.27363E+00  3872   0.147E+01    0.151E+01
DAV:   4    -0.861288896001E+03    0.12871E+00   -0.64971E-01  3752   0.811E+00    0.114E+01
DAV:   5    -0.861314391341E+03   -0.25495E-01   -0.25040E-01  5456   0.142E+00    0.109E+01
DAV:   6    -0.861317910233E+03   -0.35189E-02   -0.24034E-02  5344   0.426E-01    0.130E+01
DAV:   7    -0.861319693339E+03   -0.17831E-02   -0.27114E-02  4584   0.848E-01    0.595E+00
DAV:   8    -0.861320030777E+03   -0.33744E-03   -0.16745E-02  4920   0.686E-01    0.182E+00
DAV:   9    -0.861319642209E+03    0.38857E-03   -0.65101E-03  4688   0.312E-01    0.211E+00
DAV:  10    -0.861319034986E+03    0.60722E-03   -0.15835E-03  3816   0.237E-01    0.142E+00
DAV:  11    -0.861318213002E+03    0.82198E-03   -0.32572E-03  4480   0.259E-01    0.679E-01
DAV:  12    -0.861318355250E+03   -0.14225E-03   -0.12570E-03  4144   0.164E-01    0.981E-01
DAV:  13    -0.861318601526E+03   -0.24628E-03   -0.28304E-04  2632   0.135E-01    0.610E-01
DAV:  14    -0.861318844440E+03   -0.24291E-03   -0.50401E-04  3456   0.955E-02    0.336E-01
DAV:  15    -0.861318911979E+03   -0.67539E-04   -0.20452E-04  2720   0.624E-02
   1 F= -.86131891E+03 E0= -.86131891E+03  d E =-.450491E-22

  FREE ENERGIE OF THE ION-ELECTRON SYSTEM (eV)
  ---------------------------------------------------
  free  energy   TOTEN  =      -861.31891198 eV

  energy  without entropy=     -861.31891198  energy(sigma->0) =     -861.31891198

 dipolmoment           0.000000      0.000000      0.020514 electrons x Angstroem
```

With CO:

```
       N       E                     dE             d eps       ncg     rms          rms(c)
DAV:   1    -0.879105941346E+03   -0.87911E+03   -0.21082E+01  4056   0.179E+01    0.486E+01
DAV:   2    -0.878735487504E+03    0.37045E+00   -0.11887E+01  4016   0.233E+01    0.128E+01
DAV:   3    -0.878914900712E+03   -0.17941E+00   -0.61657E+00  3760   0.222E+01    0.169E+01
DAV:   4    -0.878279881490E+03    0.63502E+00   -0.15643E+00  3648   0.112E+01    0.118E+01
DAV:   5    -0.878296058609E+03   -0.16177E-01   -0.27797E-01  5008   0.168E+00    0.991E+00
DAV:   6    -0.878301818511E+03   -0.57599E-02   -0.48681E-02  5120   0.712E-01    0.102E+01
DAV:   7    -0.878302181865E+03   -0.36335E-03   -0.59168E-03  5440   0.209E-01    0.118E+01
DAV:   8    -0.878307161240E+03   -0.49794E-02   -0.53171E-02  4760   0.161E+00    0.391E+00
DAV:   9    -0.878304387146E+03    0.27741E-02   -0.17548E-02  4200   0.905E-01    0.480E+00
DAV:  10    -0.878304674436E+03   -0.28729E-03   -0.61393E-03  3976   0.425E-01    0.402E+00
DAV:  11    -0.878303100529E+03    0.15739E-02   -0.54518E-03  4416   0.458E-01    0.133E+00
DAV:  12    -0.878303165531E+03   -0.65002E-04   -0.19077E-03  4944   0.216E-01    0.914E-01
DAV:  13    -0.878303366711E+03   -0.20118E-03   -0.44583E-04  3256   0.137E-01    0.556E-01
DAV:  14    -0.878303493496E+03   -0.12679E-03   -0.30727E-04  2952   0.123E-01    0.656E-02
DAV:  15    -0.878303570450E+03   -0.76954E-04   -0.15128E-04  2792   0.444E-02
   1 F= -.87830357E+03 E0= -.87830357E+03  d E =-.230109E-28

  FREE ENERGIE OF THE ION-ELECTRON SYSTEM (eV)
  ---------------------------------------------------
  free  energy   TOTEN  =      -878.30357045 eV

  energy  without entropy=     -878.30357045  energy(sigma->0) =     -878.30357045

 dipolmoment           0.000000      0.000000      0.051263 electrons x Angstroem

 POSITION                                       TOTAL-FORCE (eV/Angst)
 -----------------------------------------------------------------------------------
      2.49936      1.45161      9.82102        -0.095727      0.091185      0.126872
      7.34510      9.78896      9.87906         0.003751     -0.071842      0.142590
      7.49754      4.14131     10.51068         0.069542      0.186330      0.049157
      2.39841      7.12631     10.49678        -0.078052     -0.119240      0.025259
      2.54679      7.14008     13.88019         0.002790      0.061918      0.041686
      7.39633      4.18442     13.88019        -0.134914      0.027326      0.011597
      7.51835      9.84667     14.49884         0.127645     -0.124300     -0.018708
      2.42477      1.47783     14.49884         0.054729      0.045487      0.039354
      2.45098      1.50095     17.92537         0.020175     -0.241016     -0.077419
      7.25596      9.74219     17.79639        -0.014478      0.414976     -0.055556
      7.52592      4.19410     18.35018        -0.087423     -0.188627     -0.126009
      2.42705      7.11956     18.53350         0.157658      0.061361     -0.098390
      8.08260      7.15270     20.73045        -0.221734     -0.063561     -0.241259
      3.83890      1.38897      9.78289         0.064066     -0.019613     -0.051932
      6.01420      9.84070      9.58250        -0.049069      0.035102     -0.069594
      8.11478     10.96615      9.73222        -0.013105      0.047028     -0.048645
      1.72214      0.28157      9.59609         0.018523     -0.031540     -0.085927
      6.83770      2.99402     10.21609        -0.008338     -0.134664     -0.065641
      3.08496      8.29092     10.25579         0.042744      0.104278     -0.101227
      1.79315      2.59337     10.08692        -0.021783     -0.093138     -0.100462
      7.97127      8.68799     10.34353        -0.047219      0.085380     -0.045154
      3.17540      5.94377     10.46261        -0.008210      0.049028     -0.021456
      6.74073      5.30102     10.72054         0.047674     -0.044316      0.006863
      8.86083      4.20487     10.57408        -0.050978     -0.068377     -0.061589
      1.07305      7.08971     10.71126         0.053669      0.049536     -0.008638
      3.89155      7.10459     13.71578         0.068827      0.016208      0.038249
      6.05157      4.21991     13.71578         0.033477     -0.019770      0.060327
      8.15783      5.35670     13.74172         0.038858     -0.037038     -0.004054
      1.78530      5.96780     13.74172         0.026841     -0.033557     -0.007964
      6.84562      8.70899     14.16151        -0.010582      0.085778     -0.021166
      3.09750      2.61551     14.16151        -0.051152     -0.023742     -0.045098
      1.87406      8.27776     14.21752        -0.020479      0.024402      0.031875
      8.06906      3.04674     14.21752         0.059864     -0.045167     -0.058759
      3.18626      0.30555     14.63731        -0.009050     -0.017827      0.034306
      6.75686     11.01895     14.63731        -0.082840      0.003686      0.089611
      8.86311      9.88216     14.66325         0.023969      0.009847     -0.031733
      1.08001      1.44234     14.66325        -0.070777      0.070225      0.076391
      3.77419      1.49753     17.70446         0.053629      0.077696      0.026847
      5.91041      9.94684     17.93949        -0.009504     -0.103463      0.096275
      8.08618     10.87667     17.67533        -0.042105     -0.166734      0.012597
      1.69616      0.30070     17.88638        -0.041804      0.058068      0.060793
      7.00673      3.03668     17.86853         0.052414      0.159822      0.097937
      3.09086      8.25339     18.15657         0.015732     -0.142049      0.123911
      1.75575      2.64453     18.22847        -0.076925      0.201730      0.115609
      7.75143      8.48509     17.75764        -0.076561     -0.363352      0.180922
      3.22436      5.95772     18.76644         0.014338     -0.011719      0.063409
      6.77491      5.38589     18.25693        -0.007528      0.169542      0.088704
      8.79938      4.24739     18.85757         0.149147      0.220747      0.046441
      1.09470      7.06986     18.70025        -0.227422     -0.099938      0.075191
      8.37488      7.25961     21.83426         0.150090      0.002292      0.213822
      4.92651     11.29423      9.59802         0.009101     -0.027509      0.011199
      9.89457     11.25961      9.66013        -0.014444      0.018698      0.020435
      2.43139      9.93804      9.88921         0.009695     -0.087615      0.071426
      7.41612      1.32092      9.93129         0.010885      0.029809      0.033204
      7.41534      7.00137     10.63861        -0.017086     -0.026858     -0.012151
      2.45993      4.25659     10.38615         0.009468      0.030476      0.017571
      4.94132      5.58749     10.78153        -0.021024      0.019345     -0.013891
      9.93200      5.65504     10.78358        -0.002276     -0.008403     -0.019094
      4.97156      5.66225     13.52704        -0.006217      0.004448     -0.005342
      0.00000      5.66225     13.55762        -0.001112      0.008366     -0.030128
      2.48054      4.27838     13.81731        -0.018842      0.014897      0.053037
      7.46258      7.04612     13.81731         0.023174      0.004343     -0.040061
      7.45210      1.38387     14.56172         0.000518      0.023344      0.012883
      2.49102      9.94063     14.56172         0.005045     -0.053240     -0.027774
      4.97156      0.00000     14.82141        -0.009840      0.012207      0.032097
      0.00000      0.00000     14.85200        -0.022298     -0.030913      0.014285
      4.87464      0.07652     17.68235        -0.012083     -0.012547      0.005164
      9.88100     11.20719     17.55383         0.016100      0.021310      0.017518
      2.41336      9.92890     17.90437         0.034599      0.068174     -0.031498
      7.48292      1.30042     17.67868        -0.007509     -0.052805     -0.017234
      7.63989      7.05969     19.02539         0.187665      0.039079     -0.143084
      2.47758      4.28324     18.53975        -0.045943     -0.073923     -0.061947
      5.00730      5.63403     18.57717         0.009187      0.024703     -0.058778
      9.92784      5.66539     18.88237         0.001865     -0.036217      0.003361
      4.86195      7.82661      8.29901         0.019952     -0.072853      0.121457
      9.75229      3.12221      8.29991         0.046384      0.014490      0.134322
      4.94171      9.10872     12.18082         0.086769     -0.018383      0.063101
      5.00141      2.21578     12.18082        -0.069459      0.062888     -0.050506
      9.91327      2.21578     12.21284         0.026646      0.138894      0.057552
      0.02985      9.10872     12.21284        -0.028237     -0.145964     -0.029978
      4.90818      3.43428     16.17277         0.026792     -0.075077     -0.106087
      5.12315      7.87525     16.20660        -0.023662      0.066075     -0.102377
      9.91651      7.85506     16.23264         0.040200      0.075911     -0.117097
      9.91506      3.47455     16.21560        -0.024182     -0.073204     -0.101053
      4.88802      8.80582     20.12082        -0.043058      0.038522     -0.151806
      9.78489      2.06048     20.02516         0.010835     -0.014854     -0.078941
 -----------------------------------------------------------------------------------
    total drift:                               -0.045640     -0.022828      0.013350
```

For CO alone:

```
  FREE ENERGIE OF THE ION-ELECTRON SYSTEM (eV)
  ---------------------------------------------------
  free  energy   TOTEN  =       -16.20059487 eV

  energy  without entropy=      -16.20059487  energy(sigma->0) =      -16.20059487
```

So E = −878.3036 − (−861.3189) − (−16.2006) = −0.784 eV, against PET-MAD's −0.894. The largest force on the molecule's atoms is 0.33 eV/Å.

With H₂O:

```
       N       E                     dE             d eps       ncg     rms          rms(c)
DAV:   1    -0.877848349101E+03   -0.87785E+03   -0.20604E+01  4120   0.182E+01    0.498E+01
DAV:   2    -0.877440867004E+03    0.40748E+00   -0.10051E+01  3992   0.198E+01    0.118E+01
DAV:   3    -0.877371789520E+03    0.69077E-01   -0.43013E+00  3888   0.147E+01    0.162E+01
DAV:   4    -0.877180221828E+03    0.19157E+00   -0.94141E-01  3968   0.769E+00    0.124E+01
DAV:   5    -0.877201036790E+03   -0.20815E-01   -0.21340E-01  5336   0.153E+00    0.112E+01
DAV:   6    -0.877204523598E+03   -0.34868E-02   -0.25961E-02  5456   0.418E-01    0.135E+01
DAV:   7    -0.877207828074E+03   -0.33045E-02   -0.36189E-02  4520   0.112E+00    0.227E+00
DAV:   8    -0.877205696621E+03    0.21315E-02   -0.15251E-02  5088   0.673E-01    0.188E+00
DAV:   9    -0.877205285241E+03    0.41138E-03   -0.53688E-03  4592   0.300E-01    0.178E+00
DAV:  10    -0.877204574111E+03    0.71113E-03   -0.23389E-03  4512   0.271E-01    0.706E-01
DAV:  11    -0.877204539864E+03    0.34246E-04   -0.18772E-03  4752   0.175E-01    0.815E-01
DAV:  12    -0.877204709573E+03   -0.16971E-03   -0.34310E-04  2872   0.120E-01    0.625E-01
DAV:  13    -0.877204853959E+03   -0.14439E-03   -0.29607E-04  2776   0.101E-01    0.402E-01
DAV:  14    -0.877204969854E+03   -0.11589E-03   -0.43022E-04  3424   0.655E-02    0.303E-01
DAV:  15    -0.877205049332E+03   -0.79478E-04   -0.87318E-05  2344   0.475E-02
   1 F= -.87720505E+03 E0= -.87720505E+03  d E =-.324791E-19

  FREE ENERGIE OF THE ION-ELECTRON SYSTEM (eV)
  ---------------------------------------------------
  free  energy   TOTEN  =      -877.20504933 eV

  energy  without entropy=     -877.20504933  energy(sigma->0) =     -877.20504933

 dipolmoment           0.000000      0.000000      0.223877 electrons x Angstroem

 POSITION                                       TOTAL-FORCE (eV/Angst)
 -----------------------------------------------------------------------------------
      8.73661      8.29676     21.27977         0.043408     -0.013100     -0.035950
      8.26184      8.80297     19.90857         0.045775     -0.001675     -0.047789
      2.49936      1.45161      9.82102        -0.095048      0.091558      0.127406
      7.34510      9.78896      9.87906         0.007089     -0.068574      0.142303
      7.49754      4.14131     10.51068         0.071242      0.178161      0.050219
      2.39841      7.12631     10.49678        -0.081713     -0.121040      0.021264
      2.54679      7.14008     13.88019        -0.061959     -0.015517     -0.056330
      7.39633      4.18442     13.88019        -0.100543     -0.017385      0.037671
      7.51835      9.84667     14.49884         0.078814     -0.023970     -0.002994
      2.42477      1.47783     14.49884         0.046187      0.025341      0.024691
      2.57322      1.47648     17.92029         0.007674     -0.125443     -0.093447
      7.41187      9.80866     17.81825        -0.016170      0.183055     -0.026497
      7.56841      4.13195     18.35973         0.000260      0.010062     -0.084995
      2.45260      7.13234     18.62686         0.044092      0.006547     -0.057604
      3.83890      1.38897      9.78289         0.064269     -0.021771     -0.056231
      6.01420      9.84070      9.58250        -0.052987      0.030476     -0.072423
      8.11478     10.96615      9.73222        -0.014192      0.044001     -0.051111
      1.72214      0.28157      9.59609         0.017944     -0.034953     -0.088548
      6.83770      2.99402     10.21609        -0.008936     -0.135503     -0.071439
      3.08496      8.29092     10.25579         0.046057      0.105490     -0.102034
      1.79315      2.59337     10.08692        -0.021689     -0.092914     -0.104214
      7.97127      8.68799     10.34353        -0.046595      0.081406     -0.047500
      3.17540      5.94377     10.46261        -0.004990      0.049858     -0.018492
      6.74073      5.30102     10.72054         0.042762     -0.039850      0.006514
      8.86083      4.20487     10.57408        -0.050057     -0.068378     -0.067599
      1.07305      7.08971     10.71126         0.057651      0.051901     -0.008669
      3.89155      7.10459     13.71578        -0.013145      0.006843     -0.055155
      6.05157      4.21991     13.71578         0.006584      0.000463      0.047288
      8.15783      5.35670     13.74172         0.043797     -0.016220     -0.024338
      1.78530      5.96780     13.74172         0.057739      0.003680      0.004325
      6.84562      8.70899     14.16151        -0.056763      0.004298      0.041637
      3.09750      2.61551     14.16151        -0.060021     -0.016997     -0.048343
      1.87406      8.27776     14.21752         0.043113      0.010467      0.057123
      8.06906      3.04674     14.21752         0.065731     -0.009075     -0.078197
      3.18626      0.30555     14.63731        -0.039019     -0.011503      0.027055
      6.75686     11.01895     14.63731        -0.033052     -0.027237     -0.007418
      8.86311      9.88216     14.66325         0.007916     -0.060129     -0.020709
      1.08001      1.44234     14.66325        -0.043871      0.029244      0.034994
      3.89947      1.44255     17.71871         0.053878      0.052302      0.025457
      6.05992      9.87704     17.74738        -0.048630     -0.025419      0.032612
      8.20042     10.93185     17.58621        -0.014524     -0.070202     -0.008844
      1.80677      0.28630     17.92552        -0.057405      0.025022      0.047564
      7.03396      3.01246     17.83940        -0.014197      0.021826      0.034836
      3.16453      8.25711     18.32112         0.070968     -0.059974      0.079857
      1.87311      2.63212     18.15732        -0.032092      0.141395      0.091206
      8.05418      8.65576     18.18279         0.057668     -0.172565      0.035325
      3.21559      5.95183     18.85133         0.011209     -0.012567      0.065409
      6.74423      5.28167     18.39147        -0.093408      0.052874      0.027243
      8.85619      4.22694     18.79211         0.144791      0.032145      0.063814
      1.11044      7.09444     18.71182        -0.128660     -0.067327      0.054316
      8.08011      8.87025     20.87820        -0.060286      0.039131      0.052080
      4.92651     11.29423      9.59802         0.008452     -0.027553      0.009786
      9.89457     11.25961      9.66013        -0.015150      0.018459      0.021623
      2.43139      9.93804      9.88921         0.009534     -0.085196      0.070260
      7.41612      1.32092      9.93129         0.011395      0.029247      0.033001
      7.41534      7.00137     10.63861        -0.017589     -0.028365     -0.012227
      2.45993      4.25659     10.38615         0.008026      0.026470      0.017406
      4.94132      5.58749     10.78153        -0.018657      0.016533     -0.016865
      9.93200      5.65504     10.78358        -0.004550     -0.012884     -0.017557
      4.97156      5.66225     13.52704         0.026601     -0.039979     -0.018150
      0.00000      5.66225     13.55762        -0.023767      0.021818     -0.027706
      2.48054      4.27838     13.81731         0.000048      0.004511      0.035647
      7.46258      7.04612     13.81731         0.019407      0.006416      0.031205
      7.45210      1.38387     14.56172         0.006822      0.028249      0.038249
      2.49102      9.94063     14.56172        -0.006312      0.022748     -0.069360
      4.97156      0.00000     14.82141         0.009678      0.008531      0.034875
      0.00000      0.00000     14.85200        -0.002894     -0.004369      0.005946
      4.98323      0.00906     17.58545        -0.002848     -0.005329      0.006556
      0.05986     11.22576     17.54296         0.014992      0.032988      0.037670
      2.50530      9.92061     18.02648         0.020412      0.043660     -0.035616
      7.56259      1.31916     17.59007        -0.020556     -0.034472     -0.007953
      7.43338      6.96289     18.30665         0.042459      0.055333      0.033462
      2.52581      4.27840     18.53722        -0.048637     -0.057620     -0.072969
      4.98067      5.60489     18.65404         0.041081      0.005285     -0.045454
      0.01156      5.67048     18.82759        -0.005845      0.010156     -0.010152
      4.86195      7.82661      8.29901         0.019915     -0.071610      0.113376
      9.75229      3.12221      8.29991         0.045949      0.013278      0.125215
      4.94171      9.10872     12.18082         0.096045     -0.003642      0.032280
      5.00141      2.21578     12.18082        -0.065054      0.058247     -0.050477
      9.91327      2.21578     12.21284         0.019892      0.134099      0.054910
      0.02985      9.10872     12.21284        -0.037118     -0.141652     -0.039371
      4.90934      3.43028     16.17405         0.045070     -0.062294     -0.038134
      4.95187      7.91200     16.13833        -0.028952      0.106892      0.008879
      0.03140      7.89634     16.25414         0.026065      0.087993     -0.040277
      0.02870      3.48804     16.18580        -0.031941     -0.048660     -0.026818
      5.22530      8.84897     20.12879        -0.017512     -0.010213     -0.048129
      9.91266      2.07909     19.99216        -0.011125     -0.045329     -0.028471
 -----------------------------------------------------------------------------------
    total drift:                               -0.036941      0.070347     -0.003563
```

For H₂O alone:

```
  FREE ENERGIE OF THE ION-ELECTRON SYSTEM (eV)
  ---------------------------------------------------
  free  energy   TOTEN  =       -15.06444121 eV

  energy  without entropy=      -15.06444121  energy(sigma->0) =      -15.06444121
```

So E = −877.2050 − (−861.3189) − (−15.0644) = −0.822 eV, against PET-MAD's −0.857. The largest force on the molecule's atoms is 0.09 eV/Å.

With CO₂:

```
       N       E                     dE             d eps       ncg     rms          rms(c)
DAV:   1    -0.886983700665E+03   -0.88698E+03   -0.53319E-03  4472   0.537E-01    0.442E-01
DAV:   2    -0.886983136742E+03    0.56392E-03   -0.45101E-03  3920   0.681E-01    0.420E-01
DAV:   3    -0.886983012650E+03    0.12409E-03   -0.12322E-03  3568   0.271E-01    0.293E-01
DAV:   4    -0.886983086482E+03   -0.73832E-04   -0.59675E-04  3128   0.175E-01    0.228E-01
DAV:   5    -0.886983027534E+03    0.58948E-04   -0.34813E-04  3136   0.169E-01    0.120E-01
DAV:   6    -0.886983041427E+03   -0.13893E-04   -0.66213E-05  2184   0.253E-02    0.886E-02
DAV:   7    -0.886983040893E+03    0.53362E-06   -0.30500E-05  2176   0.264E-02    0.388E-02
DAV:   8    -0.886983043971E+03   -0.30776E-05   -0.15493E-05  2136   0.149E-02
   1 F= -.88698304E+03 E0= -.88698304E+03  d E =-.879116E-17

  FREE ENERGIE OF THE ION-ELECTRON SYSTEM (eV)
  ---------------------------------------------------
  free  energy   TOTEN  =      -886.98304397 eV

  energy  without entropy=     -886.98304397  energy(sigma->0) =     -886.98304397

 dipolmoment           0.000000      0.000000      0.090942 electrons x Angstroem

 POSITION                                       TOTAL-FORCE (eV/Angst)
 -----------------------------------------------------------------------------------
      2.49936      1.45161      9.82102        -0.096674      0.092442      0.127845
      7.34510      9.78896      9.87906         0.003498     -0.064583      0.140587
      7.49754      4.14131     10.51068         0.072715      0.177155      0.048492
      2.39841      7.12631     10.49678        -0.081476     -0.119621      0.024129
      2.54679      7.14008     13.88019        -0.072155      0.022110     -0.003064
      7.39633      4.18442     13.88019        -0.111252     -0.002938      0.012786
      7.51835      9.84667     14.49884         0.099680     -0.010141     -0.003394
      2.42477      1.47783     14.49884         0.040655      0.036660      0.020544
      2.57165      1.45679     17.84800         0.029156     -0.200780     -0.077695
      7.40616      9.78343     17.90536        -0.070773      0.179044     -0.011921
      7.57504      4.10772     18.47173        -0.012604     -0.007186     -0.112788
      2.42656      7.09351     18.51113         0.065230      0.025753     -0.035548
      8.68082      9.45716     20.96522        -0.061223      0.069844     -0.227019
      3.83890      1.38897      9.78289         0.066136     -0.020990     -0.052776
      6.01420      9.84070      9.58250        -0.051139      0.031649     -0.067435
      8.11478     10.96615      9.73222        -0.014680      0.044027     -0.047417
      1.72214      0.28157      9.59609         0.017270     -0.034005     -0.085282
      6.83770      2.99402     10.21609        -0.008728     -0.131216     -0.066073
      3.08496      8.29092     10.25579         0.045582      0.104350     -0.097670
      1.79315      2.59337     10.08692        -0.022580     -0.091985     -0.101693
      7.97127      8.68799     10.34353        -0.046943      0.077959     -0.041604
      3.17540      5.94377     10.46261        -0.003893      0.048835     -0.018033
      6.74073      5.30102     10.72054         0.042858     -0.036379      0.009265
      8.86083      4.20487     10.57408        -0.052525     -0.065368     -0.062251
      1.07305      7.08971     10.71126         0.055034      0.050592     -0.008512
      3.89155      7.10459     13.71578         0.028073      0.008040     -0.039333
      6.05157      4.21991     13.71578         0.021914     -0.000797      0.053303
      8.15783      5.35670     13.74172         0.035157     -0.018948     -0.012777
      1.78530      5.96780     13.74172         0.049892     -0.013679     -0.008326
      6.84562      8.70899     14.16151        -0.017841      0.028940      0.016706
      3.09750      2.61551     14.16151        -0.046714     -0.016862     -0.049446
      1.87406      8.27776     14.21752         0.008516      0.006100      0.044634
      8.06906      3.04674     14.21752         0.040889     -0.022869     -0.071133
      3.18626      0.30555     14.63731        -0.030988     -0.005867      0.009862
      6.75686     11.01895     14.63731        -0.045855     -0.025676      0.033911
      8.86311      9.88216     14.66325        -0.010120     -0.040070     -0.011207
      1.08001      1.44234     14.66325        -0.056313      0.044590      0.027066
      3.89961      1.40401     17.66549         0.033753      0.047356      0.026367
      6.04523      9.83943     17.86335        -0.054885     -0.013995      0.020162
      8.16113     10.93519     17.66615        -0.002599     -0.015751     -0.023089
      1.78156      0.28291     17.84866        -0.039050      0.045441      0.036421
      6.99256      3.02509     17.91898        -0.010450      0.032167      0.059383
      3.09121      8.22178     18.12277         0.026933     -0.057154      0.076710
      1.89239      2.62375     18.08400        -0.019510      0.174909      0.088116
      8.07427      8.64588     18.22646         0.079902     -0.158786      0.065393
      3.23301      5.94688     18.76209         0.045474     -0.024692      0.053132
      6.78752      5.27752     18.60681        -0.048213      0.041201      0.010313
      8.88088      4.14807     18.85831         0.122600      0.026284      0.060020
      1.09723      7.03302     18.67607        -0.156945     -0.068555      0.043836
      9.57211     10.16007     20.73332         0.207981      0.094322     -0.020001
      7.77180      8.79726     21.26024        -0.129900     -0.152483      0.118259
      4.92651     11.29423      9.59802         0.007561     -0.025636      0.010387
      9.89457     11.25961      9.66013        -0.014427      0.019032      0.020250
      2.43139      9.93804      9.88921         0.008864     -0.085748      0.071422
      7.41612      1.32092      9.93129         0.010540      0.030118      0.033101
      7.41534      7.00137     10.63861        -0.016644     -0.027177     -0.013203
      2.45993      4.25659     10.38615         0.007991      0.027593      0.018780
      4.94132      5.58749     10.78153        -0.021848      0.018782     -0.014859
      9.93200      5.65504     10.78358        -0.002948     -0.009959     -0.017735
      4.97156      5.66225     13.52704         0.009160     -0.031846     -0.014853
      0.00000      5.66225     13.55762        -0.002761      0.017468     -0.024306
      2.48054      4.27838     13.81731        -0.009663      0.003920      0.054849
      7.46258      7.04612     13.81731         0.025544     -0.008651     -0.002730
      7.45210      1.38387     14.56172         0.005471      0.016366      0.009227
      2.49102      9.94063     14.56172        -0.005777     -0.014814     -0.024669
      4.97156      0.00000     14.82141         0.002746     -0.001561      0.038306
      0.00000      0.00000     14.85200        -0.003413     -0.009827      0.004266
      4.98160     11.29285     17.61322         0.014281     -0.034063      0.023206
      0.01658     11.23532     17.51421         0.016374      0.016933      0.067857
      2.44827      9.90198     17.87692         0.042688      0.048024     -0.042001
      7.51796      1.32178     17.69255        -0.007070     -0.032761     -0.016694
      7.46775      6.96717     18.44456         0.031387      0.010484      0.042560
      2.55327      4.26385     18.46964        -0.070709     -0.038898     -0.061053
      5.00636      5.58899     18.67458         0.034377     -0.001592     -0.039943
      0.02324      5.60082     18.85327        -0.008998      0.020500     -0.015681
      4.86195      7.82661      8.29901         0.018915     -0.072912      0.119466
      9.75229      3.12221      8.29991         0.045934      0.014618      0.130561
      4.94171      9.10872     12.18082         0.086936     -0.004230      0.042141
      5.00141      2.21578     12.18082        -0.071612      0.058322     -0.045187
      9.91327      2.21578     12.21284         0.026386      0.135415      0.064874
      0.02985      9.10872     12.21284        -0.027710     -0.143140     -0.027252
      4.92631      3.40994     16.17091         0.044252     -0.049974     -0.059965
      5.01902      7.90445     16.13587        -0.035799      0.073196     -0.044624
      9.93521      7.87976     16.25191         0.039514      0.082150     -0.048605
      9.93589      3.47435     16.20102        -0.033109     -0.047136     -0.042586
      4.94165      8.72082     20.04633         0.043606      0.017711     -0.040388
      0.12053      2.02906     20.00338        -0.052906     -0.059102     -0.026670
 -----------------------------------------------------------------------------------
    total drift:                               -0.011117     -0.005105      0.006523
```

For CO₂ alone:

```
  FREE ENERGIE OF THE ION-ELECTRON SYSTEM (eV)
  ---------------------------------------------------
  free  energy   TOTEN  =       -25.19075556 eV

  energy  without entropy=      -25.19075556  energy(sigma->0) =      -25.19075556
```

So E = −886.9830 − (−861.3189) − (−25.1908) = −0.473 eV, against PET-MAD's −0.710. The largest force on the molecule's atoms is 0.25 eV/Å.

### Result

| Molecule | PET-MAD (eV) | DFT at that geometry, where checked (eV) | Closest contacts (Å) |
| --- | --- | --- | --- |
| CO | −0.89 | −0.78 | C–Cu 1.76, O–Cu 2.91 |
| H₂O | −0.86 | −0.82 | H–O 1.74, O–O 2.70 |
| NH₃ | −0.73 |  | H–O 2.15, N–Rb 3.09 |
| CO₂ | −0.71 | −0.47 | C–O 2.92, O–O 3.05 |
| H₂O, split | 0.35 |  | H–O 0.97, O–Cu 2.28 |

DFT differs from PET-MAD by +0.11, +0.04 and +0.24 eV. The largest in size, 0.24 eV, is taken as PET-MAD's error bar for the molecules that were checked.

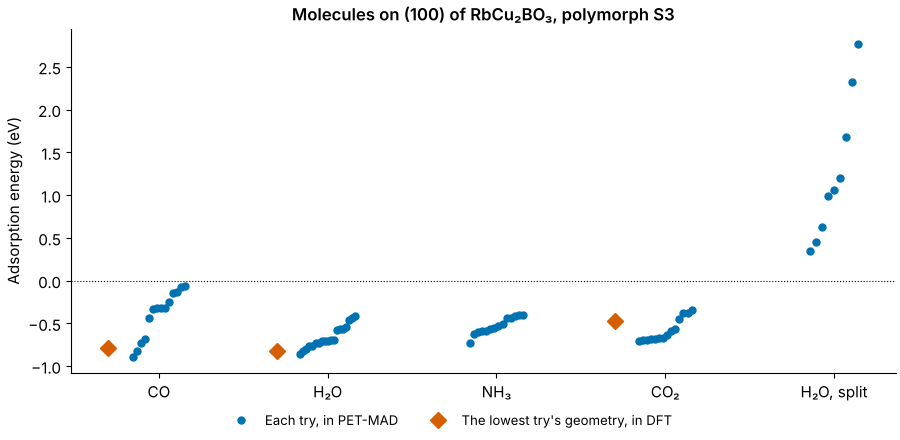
The adsorption energy at the end of each try that counts. Below zero the molecule is bound.

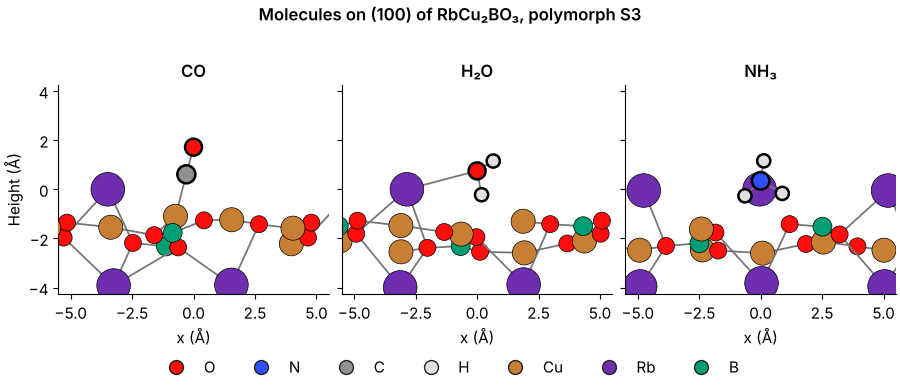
The geometries of the most strongly bound molecules in PET-MAD, seen along y, with a slice of the slab 7.2 Å deep. The molecule's atoms have heavy outlines and are drawn in front, and heights are from the face's outermost atom, which can lie outside the slice.

### Limits

These are static energies at 0 K for one molecule in each cell, with no zero-point energy or entropy. No barrier to splitting was calculated, and a search from random starts can miss the lowest site. Molecules with a spin, such as O₂, were left out, as PET-MAD has none. CO₂ was only started straight, and its lowest try stayed nearly so. Bent and bonded to the face, it might bind far more strongly. Under H₂O, split, an atom of the face moves 1.7 Å.
